# Simulated properties of Dy3Au4F13, polymorph S1

The nominal charges in Dy3Au4F13 are Dy +3, Au +1 and F -1. A structure search gave the polymorphs and their orderings their names. “The learned potential” is the interatomic potential of that search. PET-MAD and PET-OMat are open learned potentials, and are named wherever they're used. Our DFT code, like VASP, is a plane-wave DFT code. These logs supplement a report on the compound, whose other calculations supply the inputs that aren't derived here.

S1, an ordered state, as relaxed in r²SCAN+rVV10 with no U, in fractional coordinates:
Pm; a 4.304, b 6.674, c 18.778, α 90.0, β 96.6, γ 90.0
Dy 1a 0.164 0.000 0.208
Dy 1b 0.452 0.500 0.786
Dy 1a 0.459 0.000 0.038
Dy 1b 0.918 0.500 0.956
Dy 1a 0.022 0.000 0.864
Dy 1b 0.655 0.500 0.129
Au 1a 0.400 0.000 0.677
Au 1b 0.222 0.500 0.317
Au 1b 0.848 0.500 0.611
Au 1a 0.277 0.000 0.472
Au 2c 0.785 0.250 0.497
Au 1a 0.734 0.000 0.383
Au 1b 0.302 0.500 0.522
F 2c 0.817 0.314 0.853
F 2c 0.461 0.186 0.141
F 2c 0.985 0.696 0.197
F 2c 0.284 0.804 0.797
F 2c 0.110 0.812 0.967
F 2c 0.640 0.312 0.027
F 1b 0.137 0.500 0.076
F 1a 0.558 0.000 0.918
F 1a 0.022 0.000 0.610
F 1a 0.783 0.000 0.741
F 2c 0.233 0.206 0.322
F 1b 0.918 0.500 0.729
F 2c 0.406 0.294 0.672
F 1b 0.912 0.500 0.384
F 1b 0.377 0.500 0.904
F 1a 0.970 0.000 0.090
F 1b 0.539 0.500 0.252
F 1a 0.687 0.000 0.265
Dy has 9 F at 2.17–2.53 Å; Au has 1 to 4 F at 1.93–3.11 Å (uncounted ones from 2.69).
By those neighbours, the Dy polyhedra share corners, edges and faces with one another and form sheets; the Au polyhedra share corners with one another and form isolated groups and chains. All the bonds between cations and anions together form a three-dimensional network.

A calculation below may use another cell or other axes, or relax the structure again.

## Magnetism of Dy3Au4F13, polymorph S1

The report has this polymorph's magnetic study, which fixed its Hubbard U as follows.

Our DFT code, linear response in r²SCAN+U, polymorph S1, in a first state, with U in = Dy 4.0 eV, cell repeated 2×1×1
Crystal: 80 atoms, lattice volume = 1071.614 Å³
The response gave no U.

Our DFT code, linear response in r²SCAN+U, polymorph S1, in the lowest state of that study, with U in = Dy 2.69 eV, cell repeated 2×1×1
Crystal: 80 atoms, lattice volume = 1071.614 Å³
The response gave no U.

U by element, polymorph S1. The U used comes from the state before the last search, as the mean over that element's sites, and the last column is how far it moves when recalculated in that search's lowest state
element  U used (eV)  from              change (eV)
Dy       2.69         matched to HSE06  0.02

## Vibrations at the zone centre, in DFT: polymorph S1 of Dy3Au4F13

### The relaxed cell

Frequencies are curvatures of the energy at its minimum, and a low one moves a lot with a small error in the structure. So the cell and the atoms were relaxed again with the settings that give the forces: r²SCAN+rVV10 in our DFT code, with projector-augmented waves up to 500 eV and a mesh of 8×5×2 k-points through Γ. All the runs here are without spin polarisation or spin–orbit coupling, so what follows holds for the unpolarised crystal only. Our DFT code's steps follow, between which the energy can also shift slightly as the basis follows the cell. The aim was forces under 0.004 eV/Å and stresses under 0.01 GPa.

| Step | Energy above the lowest (meV/atom) | Largest force component (eV/Å) | Pressure (GPa) |
| --- | --- | --- | --- |
| 1 | 0.299 | 0.0986 | -0.613 |
| 2 | 0.079 | 0.1239 | -0.198 |
| 3 | 0.019 | 0.0324 | -0.004 |
| 4 | 0.001 | 0.0066 | -0.004 |
| 5 | 0.000 | 0.0020 | 0.002 |

The volume went from 13.395 to 13.337 Å³ per atom. The total energy at rest is -4359.0955 eV per atom, which compares only with runs of the same build and settings. The space group is Pm and the point group m. The primitive cell that it returned, averaged over that symmetry, has these vectors, as rows in Å. They fix the Cartesian axes x, y and z of every tensor below:

```
 4.2978   0.0000   0.0004
 0.0000   6.6622   0.0000
 2.1417   0.0000  18.6321
```

The conventional cell, to whose axes a, b and c the modes' labels refer, is:

```
-4.2978   0.0000  -0.0004
 0.0000  -6.6622   0.0000
 2.1417   0.0000  18.6321
```

| Atom | Fractional coordinates in the primitive cell |
| --- | --- |
| F1 | 0.96404 0.31402 0.85293 |
| F2 | 0.32044 0.18598 0.14085 |
| F3 | 0.78815 0.69632 0.19650 |
| F4 | 0.48725 0.80367 0.79728 |
| F5 | 0.14164 0.81222 0.96727 |
| F6 | 0.14164 0.18778 0.96727 |
| F7 | 0.61211 0.31222 0.02651 |
| F8 | 0.61211 0.68778 0.02651 |
| F9 | 0.05972 0.50000 0.07547 |
| F10 | 0.63810 0.00000 0.91831 |
| F11 | 0.78815 0.30368 0.19650 |
| F12 | 0.48725 0.19633 0.79728 |
| F13 | 0.41253 0.00000 0.61088 |
| F14 | 0.04138 0.00000 0.74238 |
| F15 | 0.91270 0.20558 0.32128 |
| F16 | 0.91270 0.79442 0.32128 |
| F17 | 0.19055 0.50000 0.72863 |
| F18 | 0.32044 0.81402 0.14085 |
| F19 | 0.73617 0.29442 0.67249 |
| F20 | 0.52773 0.50000 0.38296 |
| F21 | 0.47283 0.50000 0.90405 |
| F22 | 0.88022 0.00000 0.08973 |
| F23 | 0.28756 0.50000 0.25139 |
| F24 | 0.96404 0.68598 0.85293 |
| F25 | 0.73617 0.70558 0.67249 |
| F26 | 0.42294 0.00000 0.26515 |
| Dy1 | 0.95694 0.00000 0.20823 |
| Dy2 | 0.66777 0.50000 0.78555 |
| Dy3 | 0.42017 0.00000 0.03803 |
| Dy4 | 0.96120 0.50000 0.95575 |
| Dy5 | 0.15786 0.00000 0.86485 |
| Dy6 | 0.52616 0.50000 0.12893 |
| Au1 | 0.72439 0.00000 0.67736 |
| Au2 | 0.90575 0.50000 0.31643 |
| Au3 | 0.23641 0.50000 0.61109 |
| Au4 | 0.80331 0.00000 0.47325 |
| Au5 | 0.28710 0.24999 0.49688 |
| Au6 | 0.28710 0.75001 0.49688 |
| Au7 | 0.35077 0.00000 0.38268 |
| Au8 | 0.77976 0.50000 0.52052 |

Within 0.02 Å the structure has the symmetry Ama2, so a line or a tensor's entry that only Pm allows may be a remnant of the relaxation.

The PAW data set of Dy is a trivalent one, with the 4f shell in the core. That fixes the shell's number of electrons, and leaves it with no bands and no magnetic moment in this calculation. So transitions from or to 4f levels are in none of the results, and nor is any coupling of those transitions to the vibrations.

On the 8×5×2 k-mesh, r²SCAN+rVV10 gives this structure no gap. The levels are filled as a metal's, with a Gaussian smearing of 0.05 eV, and the frequencies can depend on both that width and the mesh. The response to an electric field wasn't calculated, as that is done here only for gaps above 0.3 eV.

### Displaced cells and force constants

Each atom that symmetry doesn't relate to an earlier one was moved by 0.015 Å, in as many directions as its site's symmetry needs, and in both senses unless symmetry turns one into the other. That takes 142 cells, where there would be 240 without symmetry. Our DFT code returned these energies in eV (at zero smearing) and forces along x, y and z in eV/Å, with the shifts in Å:

```
at rest; energy -174363.819578
F1 0.00016 0.00022 0.00001
F2 0.00018 -0.00036 -0.00010
F3 0.00010 -0.00059 0.00016
F4 0.00023 0.00045 0.00004
F5 -0.00011 0.00020 -0.00008
F6 -0.00011 -0.00020 -0.00008
F7 -0.00019 0.00023 -0.00009
F8 -0.00019 -0.00023 -0.00009
F9 -0.00075 0.00000 0.00087
F10 -0.00079 0.00000 -0.00090
F11 0.00010 0.00059 0.00016
F12 0.00023 -0.00045 0.00004
F13 -0.00106 0.00000 -0.00077
F14 -0.00164 0.00000 -0.00123
F15 0.00026 0.00024 -0.00007
F16 0.00026 -0.00024 -0.00007
F17 -0.00037 0.00000 -0.00007
F18 0.00018 0.00036 -0.00010
F19 0.00083 -0.00017 0.00041
F20 -0.00165 0.00000 0.00057
F21 0.00019 0.00000 0.00004
F22 0.00027 0.00000 -0.00052
F23 -0.00138 0.00000 0.00172
F24 0.00016 -0.00022 0.00001
F25 0.00083 0.00017 0.00041
F26 -0.00004 0.00000 -0.00034
Dy1 0.00000 0.00000 0.00046
Dy2 0.00005 0.00000 -0.00110
Dy3 -0.00101 0.00000 0.00179
Dy4 -0.00063 0.00000 -0.00114
Dy5 0.00163 0.00000 0.00149
Dy6 0.00165 0.00000 -0.00200
Au1 0.00117 0.00000 0.00052
Au2 0.00192 0.00000 -0.00095
Au3 -0.00013 0.00000 0.00093
Au4 0.00071 0.00000 0.00025
Au5 0.00001 0.00009 0.00012
Au6 0.00001 -0.00009 0.00012
Au7 -0.00051 0.00000 0.00010
Au8 -0.00056 0.00000 -0.00053

F1 moved by 0.01500 0.00000 0.00000; energy -174363.818714
F1 -0.11515 0.04584 -0.02586
F2 0.00014 -0.00033 0.00047
F3 0.00019 -0.00057 0.00069
F4 0.00356 -0.00627 -0.00438
F5 0.00023 -0.00136 0.00084
F6 0.00391 -0.00633 0.01518
F7 -0.00021 0.00068 -0.00022
F8 -0.00140 0.00039 0.00065
F9 -0.00053 0.00009 0.00132
F10 0.00177 0.00549 -0.00459
F11 0.00020 0.00057 0.00069
F12 0.05005 0.00111 -0.00613
F13 -0.00107 -0.00002 -0.00065
F14 -0.00205 -0.00002 -0.00238
F15 0.00029 0.00023 0.00022
F16 0.00029 -0.00023 0.00022
F17 0.00091 0.00205 -0.00244
F18 0.00006 0.00032 0.00055
F19 0.00092 0.00075 0.00087
F20 -0.00182 0.00000 0.00089
F21 0.03186 -0.00810 -0.00842
F22 0.00034 -0.00013 0.00046
F23 -0.00166 0.00000 0.00232
F24 -0.00643 -0.00428 -0.00252
F25 0.00056 -0.00160 0.00208
F26 -0.00002 0.00000 0.00045
Dy1 0.00006 0.00000 -0.00142
Dy2 0.01688 -0.01576 0.02159
Dy3 -0.00272 0.00115 0.00070
Dy4 0.00526 -0.00176 0.00372
Dy5 0.01086 -0.01246 0.01011
Dy6 0.00154 0.00007 -0.00372
Au1 0.00135 0.00051 0.00130
Au2 0.00226 0.00000 -0.00173
Au3 -0.00010 -0.00002 0.00027
Au4 0.00070 0.00000 0.00011
Au5 0.00000 0.00009 -0.00003
Au6 0.00001 -0.00007 -0.00004
Au7 -0.00051 -0.00001 -0.00040
Au8 -0.00055 -0.00001 -0.00077

F1 moved by -0.01500 0.00000 0.00000; energy -174363.818702
F1 0.11689 -0.04548 0.02774
F2 0.00022 -0.00039 -0.00069
F3 0.00001 -0.00061 -0.00038
F4 -0.00316 0.00726 0.00456
F5 -0.00046 0.00173 -0.00097
F6 -0.00425 0.00589 -0.01518
F7 -0.00016 -0.00023 0.00003
F8 0.00103 -0.00085 -0.00083
F9 -0.00099 -0.00009 0.00037
F10 -0.00333 -0.00553 0.00283
F11 0.00000 0.00061 -0.00038
F12 -0.04950 -0.00291 0.00515
F13 -0.00106 0.00002 -0.00090
F14 -0.00123 0.00005 -0.00004
F15 0.00023 0.00025 -0.00037
F16 0.00023 -0.00025 -0.00037
F17 -0.00169 -0.00207 0.00232
F18 0.00030 0.00041 -0.00077
F19 0.00075 -0.00108 -0.00008
F20 -0.00147 0.00000 0.00024
F21 -0.03177 0.00879 0.00913
F22 0.00020 0.00013 -0.00152
F23 -0.00109 0.00000 0.00111
F24 0.00676 0.00353 0.00259
F25 0.00112 0.00198 -0.00132
F26 -0.00007 0.00000 -0.00114
Dy1 -0.00007 0.00000 0.00239
Dy2 -0.01796 0.01696 -0.02521
Dy3 0.00070 -0.00116 0.00293
Dy4 -0.00655 0.00173 -0.00618
Dy5 -0.00743 0.01186 -0.00728
Dy6 0.00176 -0.00007 -0.00022
Au1 0.00098 -0.00051 -0.00024
Au2 0.00158 0.00000 -0.00015
Au3 -0.00016 0.00003 0.00158
Au4 0.00073 0.00000 0.00039
Au5 0.00001 0.00008 0.00028
Au6 0.00001 -0.00010 0.00029
Au7 -0.00051 0.00001 0.00062
Au8 -0.00058 0.00001 -0.00029

F1 moved by 0.00000 0.01500 0.00000; energy -174363.818411
F1 0.04548 -0.15556 -0.00098
F2 0.00015 -0.00120 -0.00059
F3 0.00016 -0.00021 0.00040
F4 -0.00505 0.01205 0.00703
F5 0.00165 0.00850 -0.00540
F6 -0.00618 -0.00290 -0.01613
F7 -0.00164 -0.00335 0.00065
F8 -0.00269 0.00377 0.00166
F9 0.00085 -0.00082 0.00572
F10 0.00494 0.00997 -0.01089
F11 0.00017 0.00018 0.00040
F12 -0.00305 -0.00747 0.01316
F13 -0.00007 -0.00004 0.00048
F14 0.00043 0.00384 0.00614
F15 0.00028 0.00019 -0.00005
F16 0.00028 -0.00019 -0.00005
F17 -0.00107 0.00059 -0.01049
F18 0.00013 0.00127 -0.00046
F19 0.00057 -0.00229 0.00039
F20 -0.00169 0.00000 0.00064
F21 -0.00946 0.00598 0.00977
F22 0.00033 0.00019 -0.00165
F23 -0.00144 0.00000 0.00189
F24 0.00404 0.05243 0.00139
F25 0.00094 0.00289 -0.00073
F26 -0.00008 0.00001 -0.00031
Dy1 -0.00001 -0.00006 0.00102
Dy2 -0.01494 0.02583 -0.01004
Dy3 -0.00025 -0.00220 0.00983
Dy4 0.00081 0.02384 0.01031
Dy5 -0.01535 0.02525 -0.00694
Dy6 0.00169 0.00046 -0.00375
Au1 -0.00152 -0.00122 -0.00442
Au2 0.00199 0.00001 -0.00111
Au3 -0.00014 0.00026 0.00354
Au4 0.00062 0.00001 0.00006
Au5 -0.00001 0.00018 -0.00001
Au6 -0.00001 -0.00017 -0.00003
Au7 -0.00042 -0.00002 0.00007
Au8 -0.00042 0.00000 -0.00052

F1 moved by 0.00000 -0.01500 0.00000; energy -174363.818400
F1 -0.04587 0.15719 -0.00025
F2 0.00021 0.00048 0.00038
F3 0.00005 -0.00097 -0.00007
F4 0.00566 -0.01138 -0.00718
F5 -0.00191 -0.00824 0.00543
F6 0.00593 0.00274 0.01601
F7 0.00127 0.00383 -0.00087
F8 0.00233 -0.00427 -0.00186
F9 -0.00234 0.00081 -0.00394
F10 -0.00670 -0.01013 0.00940
F11 0.00004 0.00100 -0.00007
F12 0.00361 0.00701 -0.01307
F13 -0.00207 0.00004 -0.00204
F14 -0.00375 -0.00388 -0.00878
F15 0.00024 0.00029 -0.00009
F16 0.00024 -0.00029 -0.00009
F17 0.00027 -0.00066 0.01034
F18 0.00023 -0.00055 0.00026
F19 0.00110 0.00196 0.00044
F20 -0.00161 0.00000 0.00051
F21 0.00971 -0.00617 -0.00962
F22 0.00021 -0.00019 0.00062
F23 -0.00131 0.00000 0.00155
F24 -0.00377 -0.05127 -0.00135
F25 0.00073 -0.00257 0.00153
F26 -0.00001 -0.00001 -0.00036
Dy1 0.00000 0.00006 -0.00011
Dy2 0.01382 -0.02461 0.00659
Dy3 -0.00177 0.00213 -0.00633
Dy4 -0.00195 -0.02282 -0.01088
Dy5 0.02060 -0.03000 0.01061
Dy6 0.00161 -0.00045 -0.00024
Au1 0.00391 0.00118 0.00549
Au2 0.00185 -0.00001 -0.00079
Au3 -0.00012 -0.00026 -0.00172
Au4 0.00081 -0.00001 0.00043
Au5 0.00003 0.00000 0.00026
Au6 0.00003 -0.00001 0.00028
Au7 -0.00060 0.00002 0.00013
Au8 -0.00070 0.00000 -0.00054

F1 moved by 0.00171 0.00000 0.01490; energy -174363.818617
F1 -0.03941 0.00350 -0.12501
F2 -0.00040 -0.00085 0.00355
F3 0.00081 0.00002 0.00368
F4 0.00451 -0.00869 -0.00875
F5 0.00121 0.00623 -0.00498
F6 0.01585 -0.01720 0.02420
F7 -0.00164 -0.00058 0.00389
F8 -0.00414 0.00264 0.00373
F9 0.00100 -0.00059 0.00836
F10 -0.00342 -0.00611 -0.00578
F11 0.00079 -0.00001 0.00371
F12 0.00794 0.01339 -0.00058
F13 -0.00045 -0.00007 0.00071
F14 -0.00154 0.00452 0.00090
F15 0.00048 0.00015 0.00175
F16 0.00048 -0.00014 0.00175
F17 -0.00215 -0.00650 0.01537
F18 -0.00049 0.00072 0.00354
F19 0.00104 0.00053 0.00207
F20 -0.00275 0.00000 0.00264
F21 -0.00076 0.00789 -0.01110
F22 0.00089 -0.00029 0.00339
F23 -0.00324 0.00000 0.00566
F24 -0.00310 -0.00215 -0.01417
F25 0.00066 -0.00106 0.00178
F26 0.00005 -0.00001 0.00451
Dy1 0.00051 0.00007 -0.01040
Dy2 0.01861 -0.00211 0.04018
Dy3 -0.00296 0.00332 -0.00447
Dy4 0.00606 0.01281 0.04414
Dy5 0.00189 -0.00785 0.03969
Dy6 0.00095 -0.00033 -0.01489
Au1 -0.00078 -0.00130 -0.00218
Au2 0.00411 -0.00001 -0.00600
Au3 -0.00024 0.00008 -0.00408
Au4 0.00064 0.00000 -0.00068
Au5 0.00004 -0.00006 -0.00080
Au6 0.00001 0.00000 -0.00078
Au7 -0.00050 0.00002 -0.00302
Au8 -0.00054 0.00003 -0.00154

F1 moved by -0.00171 0.00000 -0.01490; energy -174363.818628
F1 0.04033 -0.00615 0.12226
F2 0.00076 0.00011 -0.00376
F3 -0.00060 -0.00119 -0.00335
F4 -0.00411 0.00979 0.00897
F5 -0.00137 -0.00566 0.00467
F6 -0.01547 0.01623 -0.02346
F7 0.00123 0.00101 -0.00407
F8 0.00366 -0.00302 -0.00388
F9 -0.00247 0.00056 -0.00655
F10 0.00185 0.00611 0.00380
F11 -0.00058 0.00119 -0.00337
F12 -0.00785 -0.01443 0.00099
F13 -0.00167 0.00007 -0.00224
F14 -0.00172 -0.00462 -0.00338
F15 0.00005 0.00032 -0.00189
F16 0.00005 -0.00033 -0.00189
F17 0.00154 0.00672 -0.01587
F18 0.00085 0.00002 -0.00374
F19 0.00061 -0.00089 -0.00124
F20 -0.00055 0.00000 -0.00149
F21 0.00126 -0.00795 0.01093
F22 -0.00035 0.00029 -0.00444
F23 0.00048 0.00000 -0.00222
F24 0.00348 0.00147 0.01418
F25 0.00101 0.00142 -0.00096
F26 -0.00013 0.00001 -0.00518
Dy1 -0.00051 -0.00007 0.01131
Dy2 -0.01999 0.00350 -0.04362
Dy3 0.00091 -0.00330 0.00818
Dy4 -0.00693 -0.01044 -0.04289
Dy5 0.00140 0.00767 -0.03678
Dy6 0.00235 0.00033 0.01085
Au1 0.00312 0.00129 0.00315
Au2 -0.00026 0.00001 0.00408
Au3 -0.00002 -0.00007 0.00596
Au4 0.00078 0.00000 0.00117
Au5 -0.00002 0.00023 0.00105
Au6 0.00001 -0.00017 0.00102
Au7 -0.00052 -0.00002 0.00321
Au8 -0.00059 -0.00003 0.00048

F2 moved by 0.01500 0.00000 0.00000; energy -174363.818714
F1 0.00013 0.00019 -0.00056
F2 -0.11514 -0.04597 0.02575
F3 0.00344 0.00613 0.00458
F4 0.00032 0.00043 -0.00049
F5 -0.00131 -0.00041 -0.00081
F6 -0.00013 -0.00065 0.00005
F7 0.00384 0.00637 -0.01535
F8 0.00014 0.00133 -0.00101
F9 0.00182 -0.00549 0.00456
F10 -0.00057 -0.00010 -0.00135
F11 0.04991 -0.00097 0.00634
F12 0.00033 -0.00043 -0.00049
F13 -0.00123 0.00000 -0.00109
F14 -0.00192 0.00000 -0.00183
F15 0.00035 -0.00068 -0.00053
F16 -0.00001 0.00153 -0.00174
F17 -0.00035 0.00000 -0.00086
F18 -0.00642 0.00442 0.00243
F19 0.00087 -0.00016 0.00011
F20 -0.00166 0.00002 0.00045
F21 0.00026 0.00013 -0.00093
F22 0.03194 0.00810 0.00795
F23 -0.00178 0.00002 0.00287
F24 0.00004 -0.00017 -0.00064
F25 0.00087 0.00016 0.00012
F26 0.00124 -0.00205 0.00203
Dy1 0.01683 0.01576 -0.02223
Dy2 0.00011 0.00000 0.00078
Dy3 0.00489 0.00176 -0.00306
Dy4 -0.00234 -0.00115 -0.00005
Dy5 0.00153 -0.00007 0.00320
Dy6 0.01088 0.01245 -0.01062
Au1 0.00151 0.00000 0.00131
Au2 0.00209 -0.00051 -0.00173
Au3 -0.00013 0.00001 0.00143
Au4 0.00073 0.00001 0.00048
Au5 0.00000 0.00008 0.00028
Au6 0.00001 -0.00010 0.00029
Au7 -0.00048 0.00002 0.00075
Au8 -0.00058 0.00000 -0.00039

F2 moved by -0.01500 0.00000 0.00000; energy -174363.818702
F1 0.00020 0.00025 0.00060
F2 0.11690 0.04533 -0.02780
F3 -0.00329 -0.00740 -0.00435
F4 0.00014 0.00047 0.00059
F5 0.00111 0.00082 0.00067
F6 -0.00008 0.00026 -0.00019
F7 -0.00434 -0.00586 0.01502
F8 -0.00054 -0.00176 0.00081
F9 -0.00329 0.00553 -0.00286
F10 -0.00103 0.00009 -0.00040
F11 -0.04962 0.00305 -0.00495
F12 0.00013 -0.00047 0.00059
F13 -0.00089 0.00000 -0.00044
F14 -0.00135 0.00000 -0.00062
F15 0.00018 0.00115 0.00042
F16 0.00054 -0.00204 0.00166
F17 -0.00039 0.00000 0.00073
F18 0.00677 -0.00339 -0.00268
F19 0.00080 -0.00018 0.00071
F20 -0.00165 -0.00002 0.00071
F21 0.00012 -0.00013 0.00104
F22 -0.03169 -0.00879 -0.00961
F23 -0.00096 -0.00005 0.00053
F24 0.00029 -0.00027 0.00068
F25 0.00080 0.00018 0.00071
F26 -0.00136 0.00207 -0.00273
Dy1 -0.01801 -0.01696 0.02457
Dy2 -0.00001 0.00000 -0.00303
Dy3 -0.00692 -0.00173 0.00683
Dy4 0.00107 0.00117 -0.00228
Dy5 0.00175 0.00007 -0.00029
Dy6 -0.00741 -0.01187 0.00676
Au1 0.00083 0.00000 -0.00028
Au2 0.00172 0.00051 -0.00018
Au3 -0.00013 -0.00001 0.00040
Au4 0.00069 -0.00001 0.00001
Au5 0.00001 0.00009 -0.00003
Au6 0.00001 -0.00007 -0.00004
Au7 -0.00054 -0.00003 -0.00056
Au8 -0.00055 0.00000 -0.00068

F2 moved by 0.00000 0.01500 0.00000; energy -174363.818398
F1 0.00020 -0.00063 -0.00047
F2 -0.04585 -0.15732 0.00016
F3 0.00553 0.01124 0.00739
F4 0.00017 0.00083 0.00028
F5 0.00241 0.00424 0.00169
F6 0.00135 -0.00380 0.00070
F7 0.00585 -0.00271 -0.01618
F8 -0.00199 0.00821 -0.00559
F9 -0.00666 0.01013 -0.00943
F10 -0.00238 -0.00081 0.00392
F11 0.00348 -0.00687 0.01328
F12 0.00016 -0.00086 0.00027
F13 -0.00102 0.00000 -0.00071
F14 -0.00158 0.00000 -0.00107
F15 0.00053 -0.00189 -0.00010
F16 0.00016 0.00249 -0.00119
F17 -0.00034 0.00001 -0.00005
F18 -0.00376 0.05141 0.00126
F19 0.00081 -0.00022 0.00043
F20 -0.00266 -0.00004 0.00184
F21 0.00013 0.00019 -0.00110
F22 0.00979 0.00617 0.00914
F23 -0.00349 0.00388 0.00926
F24 0.00021 0.00069 -0.00035
F25 0.00081 0.00022 0.00043
F26 0.00060 0.00066 -0.01075
Dy1 0.01377 0.02460 -0.00722
Dy2 0.00005 -0.00006 -0.00052
Dy3 -0.00232 0.02282 0.01152
Dy4 -0.00139 -0.00213 0.00699
Dy5 0.00160 0.00045 -0.00027
Dy6 0.02061 0.03000 -0.01113
Au1 0.00111 0.00001 0.00036
Au2 0.00465 -0.00117 -0.00591
Au3 -0.00022 -0.00002 0.00089
Au4 0.00057 0.00000 0.00025
Au5 0.00003 0.00018 -0.00001
Au6 0.00003 -0.00017 -0.00003
Au7 -0.00051 0.00026 0.00274
Au8 -0.00047 0.00001 -0.00072

F2 moved by 0.00000 -0.01500 0.00000; energy -174363.818413
F1 0.00013 0.00106 0.00050
F2 0.04549 0.15541 0.00088
F3 -0.00517 -0.01219 -0.00683
F4 0.00029 0.00007 -0.00020
F5 -0.00261 -0.00380 -0.00183
F6 -0.00156 0.00338 -0.00082
F7 -0.00627 0.00293 0.01597
F8 0.00157 -0.00852 0.00524
F9 0.00498 -0.00997 0.01086
F10 0.00081 0.00082 -0.00575
F11 -0.00318 0.00761 -0.01295
F12 0.00029 -0.00004 -0.00019
F13 -0.00110 0.00000 -0.00084
F14 -0.00171 0.00000 -0.00140
F15 -0.00001 0.00235 -0.00005
F16 0.00037 -0.00296 0.00106
F17 -0.00041 -0.00001 -0.00010
F18 0.00405 -0.05228 -0.00148
F19 0.00086 -0.00012 0.00038
F20 -0.00066 0.00004 -0.00068
F21 0.00025 -0.00019 0.00117
F22 -0.00938 -0.00598 -0.01025
F23 0.00070 -0.00384 -0.00565
F24 0.00012 -0.00113 0.00037
F25 0.00085 0.00012 0.00038
F26 -0.00075 -0.00059 0.01008
Dy1 -0.01500 -0.02582 0.00940
Dy2 0.00005 0.00006 -0.00166
Dy3 0.00044 -0.02383 -0.00964
Dy4 0.00013 0.00220 -0.00918
Dy5 0.00167 -0.00047 0.00324
Dy6 -0.01533 -0.02525 0.00642
Au1 0.00125 -0.00001 0.00069
Au2 -0.00077 0.00122 0.00400
Au3 -0.00004 0.00002 0.00096
Au4 0.00085 0.00000 0.00024
Au5 -0.00001 0.00000 0.00026
Au6 -0.00001 -0.00001 0.00028
Au7 -0.00051 -0.00026 -0.00252
Au8 -0.00066 -0.00001 -0.00034

F2 moved by 0.00171 0.00000 0.01490; energy -174363.818719
F1 0.00074 -0.00026 0.00353
F2 0.01342 -0.00464 -0.11616
F3 -0.00346 -0.00835 -0.00773
F4 -0.00045 0.00104 0.00343
F5 0.00347 0.00286 0.00355
F6 0.00131 -0.00109 0.00392
F7 -0.01466 -0.01486 0.01995
F8 -0.00138 0.00598 -0.00505
F9 0.00246 -0.00734 -0.00300
F10 -0.00246 -0.00059 0.00640
F11 0.00369 0.01411 0.00053
F12 -0.00043 -0.00104 0.00346
F13 0.00000 0.00000 0.00121
F14 0.00015 0.00000 0.00256
F15 0.00006 0.00075 0.00147
F16 0.00037 -0.00107 0.00090
F17 -0.00046 -0.00001 0.00458
F18 0.00198 -0.00044 -0.01367
F19 0.00063 -0.00026 0.00216
F20 -0.00225 -0.00007 0.00201
F21 -0.00041 -0.00026 0.00373
F22 0.00848 0.00983 -0.00941
F23 -0.00155 0.00463 0.00414
F24 0.00081 0.00014 0.00350
F25 0.00063 0.00026 0.00216
F26 0.00217 -0.00722 0.01604
Dy1 -0.01576 0.00056 0.03732
Dy2 -0.00045 0.00007 -0.01151
Dy3 -0.00592 0.01090 0.04251
Dy4 0.00090 0.00304 -0.00726
Dy5 0.00231 -0.00035 -0.01096
Dy6 0.00347 -0.00499 0.03425
Au1 -0.00093 -0.00001 -0.00432
Au2 0.00391 -0.00141 -0.00376
Au3 -0.00014 0.00002 -0.00207
Au4 0.00069 0.00003 -0.00071
Au5 -0.00002 -0.00006 -0.00076
Au6 0.00001 0.00000 -0.00073
Au7 -0.00040 0.00008 -0.00478
Au8 -0.00051 0.00000 -0.00142

F2 moved by -0.00171 0.00000 -0.01490; energy -174363.818709
F1 -0.00041 0.00071 -0.00351
F2 -0.01332 0.00655 0.11880
F3 0.00362 0.00704 0.00795
F4 0.00092 -0.00015 -0.00335
F5 -0.00377 -0.00252 -0.00372
F6 -0.00155 0.00072 -0.00409
F7 0.01480 0.01577 -0.02076
F8 0.00104 -0.00662 0.00501
F9 -0.00398 0.00741 0.00489
F10 0.00090 0.00061 -0.00828
F11 -0.00327 -0.01279 -0.00048
F12 0.00090 0.00015 -0.00338
F13 -0.00213 0.00000 -0.00277
F14 -0.00344 0.00000 -0.00504
F15 0.00045 -0.00025 -0.00162
F16 0.00015 0.00059 -0.00106
F17 -0.00028 0.00001 -0.00474
F18 -0.00159 0.00139 0.01351
F19 0.00104 -0.00008 -0.00135
F20 -0.00104 0.00007 -0.00088
F21 0.00079 0.00026 -0.00365
F22 -0.00808 -0.00987 0.00861
F23 -0.00118 -0.00452 -0.00068
F24 -0.00048 -0.00059 -0.00348
F25 0.00104 0.00008 -0.00135
F26 -0.00211 0.00695 -0.01629
Dy1 0.01487 -0.00133 -0.03578
Dy2 0.00055 -0.00007 0.00934
Dy3 0.00438 -0.01312 -0.04221
Dy4 -0.00219 -0.00305 0.00488
Dy5 0.00096 0.00034 0.01398
Dy6 -0.00021 0.00497 -0.03825
Au1 0.00329 0.00001 0.00539
Au2 -0.00007 0.00142 0.00192
Au3 -0.00012 -0.00002 0.00393
Au4 0.00074 -0.00003 0.00121
Au5 0.00004 0.00023 0.00102
Au6 0.00001 -0.00017 0.00099
Au7 -0.00062 -0.00009 0.00495
Au8 -0.00063 0.00000 0.00036

F3 moved by 0.01500 0.00000 0.00000; energy -174363.818786
F1 0.00026 0.00028 0.00071
F2 0.00351 0.00496 -0.00401
F3 -0.10550 -0.05622 -0.03197
F4 0.00012 0.00049 0.00062
F5 -0.00008 -0.00017 0.00026
F6 -0.00020 0.00027 0.00031
F7 -0.00150 0.00370 0.00472
F8 -0.00017 -0.00201 0.00146
F9 0.00121 -0.00280 -0.00270
F10 -0.00079 0.00008 -0.00035
F11 -0.00820 0.01000 -0.00426
F12 0.00012 -0.00048 0.00063
F13 -0.00088 0.00000 -0.00042
F14 -0.00133 0.00000 -0.00058
F15 0.00034 0.00037 0.00108
F16 0.00049 0.00132 0.01061
F17 -0.00039 -0.00001 0.00077
F18 0.04990 -0.00250 -0.00289
F19 0.00080 -0.00018 0.00072
F20 -0.00091 -0.00039 0.00011
F21 0.00010 -0.00004 0.00096
F22 -0.00015 0.00006 -0.00352
F23 0.01582 0.00030 -0.00344
F24 0.00026 -0.00029 0.00069
F25 0.00080 0.00018 0.00072
F26 0.00287 -0.00461 -0.00331
Dy1 0.01564 0.02386 0.01161
Dy2 -0.00003 0.00001 -0.00311
Dy3 -0.00148 -0.00079 0.00313
Dy4 0.00031 0.00042 -0.00382
Dy5 0.00177 -0.00006 -0.00045
Dy6 0.02518 0.02114 0.02513
Au1 0.00081 0.00000 -0.00033
Au2 0.00200 0.00338 0.00087
Au3 -0.00014 0.00003 0.00038
Au4 0.00067 -0.00001 -0.00012
Au5 0.00003 0.00008 -0.00004
Au6 0.00000 -0.00007 -0.00002
Au7 -0.00070 -0.00027 0.00052
Au8 -0.00052 -0.00001 -0.00070

F3 moved by -0.01500 0.00000 0.00000; energy -174363.818776
F1 0.00007 0.00017 -0.00069
F2 -0.00322 -0.00574 0.00389
F3 0.10705 0.05523 0.03425
F4 0.00034 0.00041 -0.00054
F5 -0.00014 0.00057 -0.00041
F6 -0.00002 -0.00067 -0.00047
F7 0.00114 -0.00331 -0.00501
F8 -0.00020 0.00156 -0.00166
F9 -0.00274 0.00282 0.00447
F10 -0.00079 -0.00008 -0.00146
F11 0.00840 -0.00864 0.00460
F12 0.00034 -0.00041 -0.00055
F13 -0.00125 0.00000 -0.00113
F14 -0.00196 0.00000 -0.00190
F15 0.00018 0.00010 -0.00122
F16 -0.00007 -0.00176 -0.01072
F17 -0.00035 0.00001 -0.00092
F18 -0.04963 0.00415 0.00155
F19 0.00087 -0.00016 0.00009
F20 -0.00243 0.00040 0.00108
F21 0.00027 0.00004 -0.00089
F22 0.00067 -0.00012 0.00256
F23 -0.01870 -0.00069 0.00731
F24 0.00007 -0.00016 -0.00067
F25 0.00087 0.00016 0.00008
F26 -0.00296 0.00466 0.00266
Dy1 -0.01563 -0.02322 -0.01071
Dy2 0.00013 -0.00001 0.00093
Dy3 -0.00055 0.00078 0.00048
Dy4 -0.00160 -0.00044 0.00155
Dy5 0.00150 0.00006 0.00343
Dy6 -0.02287 -0.02253 -0.03050
Au1 0.00155 0.00001 0.00139
Au2 0.00194 -0.00346 -0.00283
Au3 -0.00012 -0.00003 0.00147
Au4 0.00075 0.00001 0.00062
Au5 -0.00001 0.00009 0.00029
Au6 0.00002 -0.00010 0.00027
Au7 -0.00032 0.00028 -0.00030
Au8 -0.00060 0.00001 -0.00036

F3 moved by 0.00000 0.01500 0.00000; energy -174363.818337
F1 0.00018 0.00061 0.00062
F2 0.00703 0.01142 -0.00875
F3 -0.05647 -0.16546 -0.02891
F4 0.00019 0.00036 0.00033
F5 -0.00043 -0.00130 -0.00060
F6 -0.00049 0.00154 -0.00050
F7 -0.00109 0.00601 0.00415
F8 0.00037 -0.00470 0.00147
F9 0.00070 0.00165 0.01204
F10 -0.00068 0.00007 -0.00137
F11 -0.00929 0.04427 -0.00486
F12 0.00019 -0.00035 0.00034
F13 -0.00097 0.00000 -0.00058
F14 -0.00146 0.00000 -0.00087
F15 -0.00068 0.00601 0.00267
F16 0.00271 -0.00801 0.01012
F17 -0.00040 0.00000 0.00042
F18 0.00225 -0.00711 -0.01382
F19 0.00083 -0.00015 0.00060
F20 0.00020 -0.00021 -0.00202
F21 0.00020 -0.00004 0.00089
F22 -0.00023 0.00600 -0.01268
F23 0.00378 0.00324 -0.00826
F24 0.00019 -0.00063 0.00062
F25 0.00083 0.00015 0.00060
F26 -0.00347 0.00606 0.01192
Dy1 0.03638 0.07247 0.01959
Dy2 -0.00002 0.00001 -0.00252
Dy3 -0.00112 -0.00238 0.01114
Dy4 -0.00070 0.00062 -0.00650
Dy5 0.00173 -0.00008 0.00101
Dy6 0.02059 0.02351 0.01540
Au1 0.00096 0.00000 0.00003
Au2 -0.00129 0.00677 0.00312
Au3 0.00000 0.00000 0.00062
Au4 0.00089 -0.00004 -0.00012
Au5 -0.00001 -0.00007 0.00024
Au6 -0.00001 0.00011 0.00020
Au7 -0.00069 -0.00031 -0.00555
Au8 -0.00068 0.00000 -0.00021

F3 moved by 0.00000 -0.01500 0.00000; energy -174363.818383
F1 0.00014 -0.00016 -0.00059
F2 -0.00650 -0.01202 0.00830
F3 0.05506 0.15934 0.02959
F4 0.00027 0.00054 -0.00025
F5 0.00020 0.00169 0.00045
F6 0.00028 -0.00194 0.00034
F7 0.00072 -0.00555 -0.00437
F8 -0.00075 0.00427 -0.00163
F9 -0.00229 -0.00156 -0.01036
F10 -0.00091 -0.00007 -0.00043
F11 0.00935 -0.04385 0.00512
F12 0.00027 -0.00054 -0.00025
F13 -0.00116 0.00000 -0.00096
F14 -0.00182 0.00000 -0.00160
F15 0.00120 -0.00545 -0.00269
F16 -0.00223 0.00740 -0.01035
F17 -0.00034 0.00000 -0.00056
F18 -0.00178 0.00737 0.01371
F19 0.00083 -0.00019 0.00022
F20 -0.00351 0.00022 0.00316
F21 0.00018 0.00005 -0.00080
F22 0.00077 -0.00600 0.01138
F23 -0.00652 -0.00312 0.01173
F24 0.00014 0.00019 -0.00059
F25 0.00084 0.00019 0.00022
F26 0.00332 -0.00603 -0.01230
Dy1 -0.03321 -0.06477 -0.01739
Dy2 0.00012 -0.00001 0.00033
Dy3 -0.00090 0.00254 -0.00756
Dy4 -0.00058 -0.00064 0.00420
Dy5 0.00154 0.00008 0.00196
Dy6 -0.01885 -0.02526 -0.02110
Au1 0.00140 0.00000 0.00103
Au2 0.00518 -0.00707 -0.00466
Au3 -0.00026 0.00000 0.00123
Au4 0.00054 0.00004 0.00061
Au5 0.00003 0.00024 0.00001
Au6 0.00002 -0.00028 0.00005
Au7 -0.00034 0.00035 0.00567
Au8 -0.00045 0.00000 -0.00085

F3 moved by 0.00171 0.00000 0.01490; energy -174363.818838
F1 0.00071 0.00046 0.00355
F2 0.00497 0.00722 -0.00885
F3 -0.04423 -0.03500 -0.09457
F4 -0.00036 0.00074 0.00302
F5 0.00022 -0.00062 0.00310
F6 0.00022 0.00051 0.00310
F7 -0.00106 0.00265 0.00402
F8 0.00011 -0.00147 0.00385
F9 -0.00195 0.00593 0.01231
F10 -0.00109 -0.00002 0.00237
F11 -0.00520 0.00663 -0.01090
F12 -0.00037 -0.00075 0.00302
F13 -0.00011 0.00000 0.00106
F14 -0.00004 0.00000 0.00216
F15 0.00046 -0.00336 -0.00127
F16 0.01007 0.00961 0.02446
F17 -0.00047 -0.00001 0.00422
F18 0.01129 -0.01298 -0.00036
F19 0.00063 -0.00023 0.00200
F20 -0.00181 -0.00018 0.00197
F21 -0.00028 0.00005 0.00410
F22 -0.00118 -0.00761 0.00022
F23 -0.00002 -0.00506 -0.00349
F24 0.00071 -0.00046 0.00357
F25 0.00063 0.00024 0.00201
F26 -0.00355 0.00545 -0.00342
Dy1 0.00314 0.00928 0.03442
Dy2 -0.00043 -0.00001 -0.01103
Dy3 -0.00200 0.00313 -0.00318
Dy4 -0.00020 -0.00043 -0.01406
Dy5 0.00232 0.00006 -0.00897
Dy6 0.02840 0.01657 0.04384
Au1 -0.00073 -0.00001 -0.00384
Au2 0.00202 0.00117 0.00713
Au3 -0.00027 0.00007 -0.00183
Au4 0.00039 -0.00003 -0.00088
Au5 0.00007 0.00013 -0.00086
Au6 0.00002 -0.00005 -0.00078
Au7 -0.00071 -0.00155 0.00033
Au8 -0.00030 -0.00006 -0.00154

F3 moved by -0.00171 0.00000 -0.01490; energy -174363.818829
F1 -0.00038 -0.00002 -0.00352
F2 -0.00468 -0.00813 0.00875
F3 0.04583 0.03581 0.09490
F4 0.00082 0.00015 -0.00293
F5 -0.00043 0.00104 -0.00324
F6 -0.00044 -0.00092 -0.00324
F7 0.00067 -0.00222 -0.00421
F8 -0.00052 0.00105 -0.00406
F9 0.00057 -0.00611 -0.01081
F10 -0.00049 0.00001 -0.00415
F11 0.00549 -0.00541 0.01127
F12 0.00082 -0.00015 -0.00293
F13 -0.00202 0.00000 -0.00260
F14 -0.00324 0.00000 -0.00462
F15 0.00009 0.00375 0.00111
F16 -0.00906 -0.00957 -0.02350
F17 -0.00027 0.00001 -0.00436
F18 -0.01130 0.01384 0.00043
F19 0.00103 -0.00011 -0.00118
F20 -0.00148 0.00017 -0.00083
F21 0.00066 -0.00005 -0.00402
F22 0.00175 0.00775 -0.00127
F23 -0.00265 0.00504 0.00679
F24 -0.00038 0.00002 -0.00354
F25 0.00103 0.00009 -0.00120
F26 0.00343 -0.00541 0.00258
Dy1 -0.00328 -0.00944 -0.03369
Dy2 0.00052 0.00001 0.00882
Dy3 -0.00002 -0.00309 0.00664
Dy4 -0.00106 0.00043 0.01180
Dy5 0.00095 -0.00007 0.01192
Dy6 -0.02681 -0.01845 -0.04913
Au1 0.00308 0.00001 0.00488
Au2 0.00193 -0.00151 -0.00844
Au3 0.00000 -0.00007 0.00368
Au4 0.00103 0.00003 0.00136
Au5 -0.00005 0.00005 0.00110
Au6 0.00000 -0.00012 0.00103
Au7 -0.00032 0.00152 -0.00006
Au8 -0.00082 0.00006 0.00047

F4 moved by 0.01500 0.00000 0.00000; energy -174363.818788
F1 0.00350 -0.00510 0.00392
F2 0.00027 -0.00042 -0.00080
F3 -0.00001 -0.00063 -0.00042
F4 -0.10538 0.05607 0.03216
F5 -0.00009 0.00198 -0.00163
F6 -0.00142 -0.00367 -0.00489
F7 -0.00029 -0.00024 -0.00048
F8 -0.00017 0.00014 -0.00043
F9 -0.00075 -0.00008 0.00032
F10 0.00117 0.00280 0.00268
F11 -0.00001 0.00062 -0.00042
F12 -0.00807 -0.00985 0.00447
F13 -0.00032 0.00039 -0.00031
F14 0.01555 -0.00030 0.00393
F15 0.00022 0.00025 -0.00038
F16 0.00022 -0.00025 -0.00039
F17 0.00254 0.00461 0.00291
F18 0.00028 0.00043 -0.00078
F19 0.00091 -0.00030 -0.00074
F20 -0.00147 0.00000 0.00022
F21 -0.00023 -0.00006 0.00304
F22 0.00018 0.00004 -0.00144
F23 -0.00107 0.00000 0.00106
F24 0.04990 0.00265 0.00281
F25 0.00105 -0.00139 -0.01027
F26 -0.00007 0.00001 -0.00118
Dy1 -0.00008 -0.00001 0.00247
Dy2 0.01570 -0.02386 -0.01225
Dy3 -0.00006 -0.00042 0.00448
Dy4 -0.00110 0.00079 -0.00248
Dy5 0.02517 -0.02115 -0.02565
Dy6 0.00178 0.00006 -0.00007
Au1 0.00125 -0.00338 -0.00130
Au2 0.00155 0.00000 -0.00010
Au3 -0.00031 0.00027 0.00050
Au4 0.00075 0.00001 0.00042
Au5 0.00002 0.00009 0.00029
Au6 0.00000 -0.00010 0.00027
Au7 -0.00051 -0.00003 0.00064
Au8 -0.00060 0.00001 -0.00017

F4 moved by -0.01500 0.00000 0.00000; energy -174363.818774
F1 -0.00323 0.00560 -0.00398
F2 0.00009 -0.00031 0.00060
F3 0.00021 -0.00055 0.00075
F4 0.10719 -0.05536 -0.03404
F5 -0.00012 -0.00159 0.00150
F6 0.00122 0.00334 0.00484
F7 -0.00011 0.00070 0.00030
F8 -0.00022 -0.00060 0.00025
F9 -0.00074 0.00008 0.00143
F10 -0.00278 -0.00282 -0.00450
F11 0.00021 0.00055 0.00075
F12 0.00852 0.00878 -0.00439
F13 -0.00184 -0.00040 -0.00127
F14 -0.01896 0.00068 -0.00682
F15 0.00030 0.00023 0.00025
F16 0.00030 -0.00023 0.00025
F17 -0.00328 -0.00467 -0.00307
F18 0.00008 0.00030 0.00058
F19 0.00075 -0.00003 0.00156
F20 -0.00183 0.00000 0.00093
F21 0.00059 0.00012 -0.00304
F22 0.00035 -0.00004 0.00041
F23 -0.00169 0.00000 0.00239
F24 -0.04966 -0.00401 -0.00164
F25 0.00051 0.00169 0.01105
F26 -0.00002 -0.00001 0.00052
Dy1 0.00008 0.00001 -0.00157
Dy2 -0.01558 0.02321 0.01008
Dy3 -0.00197 0.00044 -0.00090
Dy4 -0.00017 -0.00077 0.00018
Dy5 -0.02290 0.02253 0.02999
Dy6 0.00151 -0.00006 -0.00395
Au1 0.00119 0.00346 0.00240
Au2 0.00229 0.00000 -0.00182
Au3 0.00005 -0.00028 0.00132
Au4 0.00067 -0.00001 0.00008
Au5 -0.00001 0.00008 -0.00004
Au6 0.00002 -0.00007 -0.00002
Au7 -0.00051 0.00003 -0.00045
Au8 -0.00053 -0.00001 -0.00090

F4 moved by 0.00000 0.01500 0.00000; energy -174363.818381
F1 -0.00652 0.01188 -0.00839
F2 0.00016 0.00002 0.00050
F3 0.00014 -0.00068 0.00046
F4 0.05519 -0.15946 -0.02938
F5 -0.00067 -0.00430 0.00146
F6 0.00080 0.00558 0.00420
F7 0.00019 0.00197 -0.00051
F8 0.00012 -0.00172 -0.00062
F9 -0.00086 0.00007 0.00040
F10 -0.00234 0.00155 0.01033
F11 0.00014 0.00068 0.00046
F12 0.00947 0.04398 -0.00491
F13 -0.00292 -0.00022 -0.00335
F14 -0.00679 0.00312 -0.01124
F15 0.00026 0.00026 0.00012
F16 0.00027 -0.00026 0.00012
F17 0.00298 0.00603 0.01189
F18 0.00015 -0.00005 0.00050
F19 0.00177 0.00552 0.00303
F20 -0.00175 0.00000 0.00076
F21 0.00069 0.00600 -0.01186
F22 0.00026 -0.00005 0.00033
F23 -0.00156 0.00000 0.00209
F24 -0.00179 -0.00722 -0.01380
F25 -0.00166 -0.00748 0.01069
F26 -0.00001 0.00000 0.00015
Dy1 0.00006 0.00001 -0.00097
Dy2 -0.03315 0.06475 0.01675
Dy3 -0.00095 0.00064 -0.00356
Dy4 -0.00053 -0.00254 0.00822
Dy5 -0.01887 0.02526 0.02059
Dy6 0.00155 -0.00009 -0.00248
Au1 0.00443 0.00707 0.00422
Au2 0.00214 0.00000 -0.00145
Au3 0.00005 -0.00034 -0.00464
Au4 0.00083 0.00000 0.00056
Au5 0.00003 -0.00007 0.00024
Au6 0.00003 0.00011 0.00020
Au7 -0.00064 0.00000 -0.00021
Au8 -0.00074 -0.00004 -0.00090

F4 moved by 0.00000 -0.01500 0.00000; energy -174363.818340
F1 0.00701 -0.01156 0.00866
F2 0.00020 -0.00075 -0.00071
F3 0.00006 -0.00050 -0.00013
F4 -0.05634 0.16530 0.02910
F5 0.00045 0.00468 -0.00164
F6 -0.00101 -0.00598 -0.00432
F7 -0.00058 -0.00151 0.00033
F8 -0.00051 0.00127 0.00043
F9 -0.00064 -0.00007 0.00134
F10 0.00066 -0.00165 -0.01207
F11 0.00007 0.00049 -0.00013
F12 -0.00916 -0.04412 0.00506
F13 0.00079 0.00021 0.00182
F14 0.00350 -0.00324 0.00875
F15 0.00026 0.00022 -0.00026
F16 0.00026 -0.00022 -0.00026
F17 -0.00379 -0.00606 -0.01233
F18 0.00020 0.00077 -0.00071
F19 -0.00011 -0.00594 -0.00233
F20 -0.00156 0.00000 0.00039
F21 -0.00032 -0.00600 0.01220
F22 0.00028 0.00005 -0.00137
F23 -0.00120 0.00000 0.00135
F24 0.00223 0.00725 0.01373
F25 0.00328 0.00795 -0.00979
F26 -0.00007 0.00000 -0.00082
Dy1 -0.00007 -0.00001 0.00189
Dy2 0.03643 -0.07245 -0.02022
Dy3 -0.00107 -0.00061 0.00716
Dy4 -0.00074 0.00238 -0.01049
Dy5 0.02058 -0.02352 -0.01592
Dy6 0.00174 0.00008 -0.00152
Au1 -0.00203 -0.00677 -0.00353
Au2 0.00170 0.00000 -0.00045
Au3 -0.00032 0.00031 0.00657
Au4 0.00059 0.00000 -0.00007
Au5 -0.00001 0.00024 0.00001
Au6 -0.00001 -0.00028 0.00004
Au7 -0.00038 0.00000 0.00040
Au8 -0.00039 0.00004 -0.00017

F4 moved by 0.00171 0.00000 0.01490; energy -174363.818948
F1 -0.00391 0.00673 -0.00792
F2 -0.00035 -0.00013 0.00326
F3 0.00067 -0.00031 0.00300
F4 0.02123 -0.02293 -0.08692
F5 -0.00044 -0.00067 0.00353
F6 0.00045 0.00144 0.00291
F7 -0.00054 0.00085 0.00298
F8 -0.00051 -0.00098 0.00299
F9 -0.00045 -0.00003 0.00400
F10 0.00099 0.00678 0.01164
F11 0.00067 0.00030 0.00300
F12 0.00372 0.00343 -0.01004
F13 -0.00072 -0.00009 0.00074
F14 0.00094 -0.00513 -0.00508
F15 0.00045 0.00018 0.00145
F16 0.00045 -0.00017 0.00146
F17 0.00376 0.00644 -0.00232
F18 -0.00034 0.00014 0.00330
F19 0.00068 -0.00372 -0.00103
F20 -0.00256 0.00000 0.00232
F21 0.00157 -0.00778 0.00150
F22 0.00072 0.00006 0.00332
F23 -0.00291 0.00000 0.00495
F24 0.00033 -0.01292 0.00000
F25 -0.00842 0.00918 0.02150
F26 0.00005 -0.00001 0.00376
Dy1 0.00045 -0.00001 -0.00899
Dy2 0.00028 0.00419 0.03045
Dy3 -0.00121 -0.00053 -0.01053
Dy4 0.00025 0.00328 -0.00629
Dy5 -0.02100 0.01304 0.04190
Dy6 0.00099 0.00008 -0.01199
Au1 0.00118 0.00071 0.00766
Au2 0.00374 -0.00001 -0.00511
Au3 0.00000 -0.00145 0.00099
Au4 0.00046 -0.00006 -0.00072
Au5 -0.00004 0.00012 -0.00081
Au6 0.00000 -0.00006 -0.00074
Au7 -0.00039 0.00006 -0.00252
Au8 -0.00026 -0.00003 -0.00156

F4 moved by -0.00171 0.00000 -0.01490; energy -174363.818945
F1 0.00419 -0.00617 0.00787
F2 0.00070 -0.00059 -0.00348
F3 -0.00047 -0.00087 -0.00268
F4 -0.02027 0.02241 0.08743
F5 0.00019 0.00104 -0.00367
F6 -0.00068 -0.00183 -0.00309
F7 0.00016 -0.00037 -0.00318
F8 0.00013 0.00051 -0.00319
F9 -0.00105 0.00003 -0.00227
F10 -0.00243 -0.00654 -0.01312
F11 -0.00047 0.00088 -0.00268
F12 -0.00319 -0.00435 0.01010
F13 -0.00140 0.00009 -0.00228
F14 -0.00431 0.00519 0.00274
F15 0.00007 0.00030 -0.00159
F16 0.00007 -0.00031 -0.00160
F17 -0.00457 -0.00655 0.00230
F18 0.00070 0.00059 -0.00351
F19 0.00101 0.00346 0.00187
F20 -0.00074 0.00000 -0.00118
F21 -0.00117 0.00762 -0.00138
F22 -0.00018 -0.00005 -0.00438
F23 0.00016 0.00000 -0.00152
F24 0.00017 0.01237 -0.00022
F25 0.01056 -0.00929 -0.02158
F26 -0.00014 0.00001 -0.00444
Dy1 -0.00046 0.00001 0.00993
Dy2 -0.00042 -0.00377 -0.03256
Dy3 -0.00080 0.00053 0.01410
Dy4 -0.00152 -0.00330 0.00413
Dy5 0.02323 -0.01199 -0.03833
Dy6 0.00230 -0.00008 0.00802
Au1 0.00126 -0.00041 -0.00710
Au2 0.00009 0.00001 0.00322
Au3 -0.00027 0.00148 0.00080
Au4 0.00097 0.00006 0.00122
Au5 0.00006 0.00005 0.00107
Au6 0.00002 -0.00012 0.00099
Au7 -0.00064 -0.00006 0.00272
Au8 -0.00087 0.00003 0.00050

F5 moved by 0.01500 0.00000 0.00000; energy -174363.818753
F1 0.00051 0.00200 0.00126
F2 -0.00105 0.00217 0.00373
F3 0.00013 -0.00091 0.00049
F4 0.00024 -0.00011 -0.00027
F5 -0.11008 -0.04830 -0.03117
F6 -0.00664 0.00491 -0.00276
F7 0.00250 0.00496 -0.00334
F8 0.03815 -0.00236 -0.00274
F9 -0.00099 0.00002 -0.00124
F10 0.03161 0.00783 -0.00858
F11 0.00002 0.00097 0.00051
F12 -0.00111 -0.00136 0.00077
F13 -0.00089 0.00000 -0.00044
F14 -0.00138 -0.00009 -0.00084
F15 0.00029 0.00025 0.00026
F16 0.00029 -0.00025 0.00024
F17 -0.00040 0.00013 0.00116
F18 0.00015 -0.00110 0.00135
F19 0.00079 -0.00013 0.00074
F20 -0.00183 0.00000 0.00093
F21 0.00283 -0.00610 -0.00383
F22 0.00262 -0.00271 -0.00391
F23 -0.00164 0.00004 0.00232
F24 0.00430 0.00581 0.01523
F25 0.00083 0.00014 0.00067
F26 -0.00002 -0.00003 0.00067
Dy1 0.00080 0.00035 -0.00195
Dy2 -0.00179 -0.00112 -0.00209
Dy3 0.01862 0.01865 0.02395
Dy4 0.01104 0.01570 0.00701
Dy5 0.00812 0.00139 0.00629
Dy6 0.00133 -0.00074 -0.00142
Au1 0.00082 -0.00002 -0.00025
Au2 0.00230 -0.00002 -0.00178
Au3 -0.00014 0.00001 0.00026
Au4 0.00069 0.00000 0.00007
Au5 0.00001 0.00007 -0.00004
Au6 0.00001 -0.00007 -0.00004
Au7 -0.00050 0.00000 -0.00051
Au8 -0.00055 0.00000 -0.00071

F5 moved by -0.01500 0.00000 0.00000; energy -174363.818763
F1 -0.00017 -0.00157 -0.00125
F2 0.00138 -0.00285 -0.00384
F3 0.00008 -0.00027 -0.00016
F4 0.00021 0.00101 0.00037
F5 0.10848 0.04845 0.02934
F6 0.00642 -0.00559 0.00257
F7 -0.00284 -0.00445 0.00308
F8 -0.03855 0.00114 0.00349
F9 -0.00050 0.00001 0.00293
F10 -0.03294 -0.00712 0.00618
F11 0.00020 0.00020 -0.00018
F12 0.00153 0.00045 -0.00067
F13 -0.00122 0.00000 -0.00110
F14 -0.00189 0.00010 -0.00159
F15 0.00023 0.00022 -0.00038
F16 0.00023 -0.00023 -0.00037
F17 -0.00034 -0.00013 -0.00129
F18 0.00020 0.00182 -0.00153
F19 0.00087 -0.00021 0.00008
F20 -0.00148 0.00000 0.00023
F21 -0.00247 0.00604 0.00386
F22 -0.00205 0.00270 0.00286
F23 -0.00112 -0.00004 0.00114
F24 -0.00386 -0.00630 -0.01535
F25 0.00083 0.00020 0.00015
F26 -0.00007 0.00003 -0.00132
Dy1 -0.00079 -0.00034 0.00283
Dy2 0.00189 0.00111 -0.00014
Dy3 -0.01964 -0.01752 -0.01907
Dy4 -0.01237 -0.01622 -0.00917
Dy5 -0.00480 -0.00143 -0.00311
Dy6 0.00196 0.00076 -0.00262
Au1 0.00152 0.00002 0.00128
Au2 0.00156 0.00002 -0.00014
Au3 -0.00012 -0.00001 0.00157
Au4 0.00073 0.00000 0.00042
Au5 0.00001 0.00010 0.00029
Au6 0.00001 -0.00010 0.00029
Au7 -0.00052 0.00000 0.00069
Au8 -0.00058 0.00000 -0.00036

F5 moved by 0.00000 0.01500 0.00000; energy -174363.818320
F1 -0.00137 0.00852 0.00609
F2 -0.00044 0.00364 0.00267
F3 -0.00027 -0.00208 -0.00063
F4 0.00201 -0.00402 -0.00100
F5 -0.04802 -0.16761 -0.00393
F6 -0.00532 0.05116 -0.00155
F7 0.00445 0.00973 -0.00589
F8 0.00152 -0.00434 -0.01274
F9 -0.00102 0.00555 -0.00824
F10 0.00800 0.00648 -0.01060
F11 -0.00036 0.00232 -0.00050
F12 0.00372 0.00531 -0.00200
F13 -0.00141 0.00002 -0.00109
F14 -0.00350 -0.00034 -0.00431
F15 0.00023 0.00042 -0.00001
F16 0.00023 -0.00044 -0.00003
F17 -0.00065 0.00018 0.00125
F18 0.00063 -0.00322 0.00074
F19 0.00090 0.00038 0.00056
F20 -0.00157 0.00000 0.00049
F21 -0.00616 0.01011 0.01083
F22 0.00200 0.00058 0.00912
F23 -0.00114 0.00004 0.00120
F24 0.00629 -0.00292 0.01612
F25 0.00087 -0.00036 0.00066
F26 0.00010 -0.00005 -0.00004
Dy1 -0.00023 0.00069 -0.00286
Dy2 -0.00086 -0.00243 -0.00963
Dy3 0.01510 0.02625 0.01153
Dy4 0.02226 0.03819 0.00659
Dy5 -0.00103 0.02125 -0.01026
Dy6 0.00165 -0.00308 0.00632
Au1 0.00215 0.00010 0.00137
Au2 0.00175 -0.00004 -0.00062
Au3 -0.00011 -0.00002 0.00037
Au4 0.00074 0.00000 0.00029
Au5 0.00001 0.00006 0.00016
Au6 0.00001 -0.00006 0.00016
Au7 -0.00053 0.00000 -0.00004
Au8 -0.00059 0.00000 -0.00053

F5 moved by 0.00000 -0.01500 0.00000; energy -174363.818302
F1 0.00172 -0.00821 -0.00625
F2 0.00079 -0.00440 -0.00288
F3 0.00048 0.00092 0.00095
F4 -0.00156 0.00495 0.00113
F5 0.04878 0.17035 0.00496
F6 0.00518 -0.05016 0.00140
F7 -0.00497 -0.00943 0.00593
F8 -0.00199 0.00426 0.01255
F9 -0.00048 -0.00559 0.01021
F10 -0.00946 -0.00668 0.00874
F11 0.00057 -0.00115 0.00083
F12 -0.00329 -0.00625 0.00210
F13 -0.00072 -0.00002 -0.00046
F14 0.00020 0.00034 0.00181
F15 0.00029 0.00005 -0.00013
F16 0.00029 -0.00004 -0.00011
F17 -0.00008 -0.00018 -0.00140
F18 -0.00028 0.00396 -0.00098
F19 0.00077 -0.00072 0.00025
F20 -0.00173 0.00000 0.00066
F21 0.00673 -0.01027 -0.01106
F22 -0.00139 -0.00066 -0.01016
F23 -0.00161 -0.00004 0.00224
F24 -0.00593 0.00272 -0.01612
F25 0.00079 0.00070 0.00015
F26 -0.00019 0.00004 -0.00064
Dy1 0.00023 -0.00067 0.00382
Dy2 0.00096 0.00234 0.00754
Dy3 -0.01591 -0.02504 -0.00657
Dy4 -0.02588 -0.04386 -0.00964
Dy5 0.00420 -0.02021 0.01148
Dy6 0.00165 0.00297 -0.01035
Au1 0.00021 -0.00010 -0.00032
Au2 0.00210 0.00004 -0.00129
Au3 -0.00015 0.00002 0.00149
Au4 0.00069 0.00000 0.00021
Au5 0.00001 0.00011 0.00009
Au6 0.00001 -0.00011 0.00009
Au7 -0.00049 0.00000 0.00024
Au8 -0.00053 0.00000 -0.00053

F5 moved by 0.00171 0.00000 0.01490; energy -174363.818587
F1 0.00108 -0.00488 -0.00469
F2 -0.00070 0.00169 0.00405
F3 0.00044 -0.00116 0.00332
F4 -0.00131 0.00191 0.00378
F5 -0.04302 -0.01140 -0.12759
F6 -0.00354 0.00178 -0.01397
F7 0.00333 0.00673 -0.00784
F8 0.00744 -0.01305 0.00150
F9 -0.00195 -0.00681 0.00196
F10 -0.00096 -0.00771 -0.01159
F11 0.00047 0.00106 0.00332
F12 -0.00469 -0.00473 0.00367
F13 0.00022 -0.00002 0.00146
F14 0.00143 0.00013 0.00444
F15 0.00047 0.00026 0.00180
F16 0.00047 -0.00027 0.00182
F17 -0.00029 0.00027 0.00440
F18 0.00031 -0.00058 0.00406
F19 0.00058 -0.00048 0.00209
F20 -0.00271 0.00000 0.00261
F21 -0.00228 0.00601 -0.00489
F22 -0.00067 0.00631 0.01303
F23 -0.00305 -0.00001 0.00528
F24 0.01541 0.01616 0.02341
F25 0.00062 0.00052 0.00213
F26 0.00015 0.00004 0.00477
Dy1 0.00014 -0.00046 -0.01301
Dy2 -0.00169 -0.00348 -0.00624
Dy3 0.02048 0.00914 0.04307
Dy4 0.00159 0.00966 0.03745
Dy5 0.00945 -0.01020 0.04535
Dy6 0.00086 0.00334 -0.00902
Au1 -0.00161 0.00022 -0.00483
Au2 0.00398 0.00003 -0.00582
Au3 -0.00021 -0.00001 -0.00202
Au4 0.00057 0.00000 -0.00081
Au5 0.00001 0.00003 -0.00087
Au6 0.00001 -0.00003 -0.00087
Au7 -0.00044 0.00000 -0.00315
Au8 -0.00042 0.00000 -0.00155

F5 moved by -0.00171 0.00000 -0.01490; energy -174363.818577
F1 -0.00080 0.00548 0.00488
F2 0.00105 -0.00239 -0.00426
F3 -0.00024 -0.00004 -0.00301
F4 0.00179 -0.00105 -0.00370
F5 0.04205 0.00844 0.13001
F6 0.00325 -0.00235 0.01382
F7 -0.00365 -0.00609 0.00754
F8 -0.00751 0.01247 -0.00194
F9 0.00043 0.00669 -0.00022
F10 -0.00074 0.00763 0.01003
F11 -0.00028 0.00014 -0.00301
F12 0.00527 0.00394 -0.00361
F13 -0.00236 0.00002 -0.00301
F14 -0.00474 -0.00013 -0.00695
F15 0.00005 0.00021 -0.00194
F16 0.00005 -0.00020 -0.00196
F17 -0.00046 -0.00028 -0.00454
F18 0.00007 0.00127 -0.00426
F19 0.00109 0.00015 -0.00128
F20 -0.00059 0.00000 -0.00146
F21 0.00263 -0.00600 0.00516
F22 0.00109 -0.00611 -0.01379
F23 0.00031 0.00001 -0.00186
F24 -0.01569 -0.01718 -0.02427
F25 0.00105 -0.00019 -0.00132
F26 -0.00023 -0.00004 -0.00546
Dy1 -0.00015 0.00046 0.01392
Dy2 0.00181 0.00350 0.00390
Dy3 -0.02097 -0.00758 -0.03811
Dy4 -0.00283 -0.00976 -0.03963
Dy5 -0.00653 0.01261 -0.04594
Dy6 0.00243 -0.00338 0.00517
Au1 0.00398 -0.00022 0.00590
Au2 -0.00015 -0.00003 0.00393
Au3 -0.00006 0.00001 0.00387
Au4 0.00085 0.00000 0.00131
Au5 0.00001 0.00014 0.00112
Au6 0.00001 -0.00015 0.00112
Au7 -0.00058 0.00000 0.00336
Au8 -0.00071 0.00000 0.00049

F7 moved by 0.01500 0.00000 0.00000; energy -174363.818752
F1 0.00013 -0.00124 -0.00144
F2 0.00432 0.00567 -0.01532
F3 -0.00123 -0.00150 -0.00056
F4 0.00014 0.00083 -0.00031
F5 0.00258 0.00493 0.00317
F6 0.03824 -0.00233 0.00258
F7 -0.11016 -0.04827 0.03098
F8 -0.00672 0.00488 0.00259
F9 0.03165 0.00783 0.00856
F10 -0.00103 0.00002 0.00121
F11 0.00011 0.00003 0.00047
F12 0.00026 -0.00076 -0.00029
F13 -0.00124 0.00000 -0.00112
F14 -0.00191 0.00004 -0.00183
F15 0.00026 0.00021 -0.00033
F16 0.00022 -0.00019 -0.00040
F17 -0.00034 -0.00003 -0.00108
F18 0.00053 0.00214 -0.00135
F19 0.00086 -0.00018 0.00009
F20 -0.00148 0.00000 0.00024
F21 0.00254 -0.00271 0.00343
F22 0.00291 -0.00610 0.00335
F23 -0.00111 -0.00009 0.00133
F24 -0.00106 0.00231 -0.00382
F25 0.00086 0.00018 0.00008
F26 -0.00008 0.00013 -0.00157
Dy1 -0.00184 -0.00112 0.00145
Dy2 0.00085 0.00035 0.00131
Dy3 0.01067 0.01570 -0.00635
Dy4 0.01899 0.01865 -0.02329
Dy5 0.00132 -0.00074 0.00091
Dy6 0.00813 0.00139 -0.00680
Au1 0.00155 -0.00002 0.00136
Au2 0.00156 -0.00002 -0.00018
Au3 -0.00012 0.00000 0.00153
Au4 0.00073 0.00000 0.00042
Au5 0.00001 0.00010 0.00029
Au6 0.00001 -0.00010 0.00029
Au7 -0.00052 0.00001 0.00076
Au8 -0.00058 0.00000 -0.00036

F7 moved by -0.01500 0.00000 0.00000; energy -174363.818765
F1 0.00018 0.00167 0.00144
F2 -0.00385 -0.00645 0.01526
F3 0.00140 0.00031 0.00088
F4 0.00032 0.00006 0.00038
F5 -0.00276 -0.00448 -0.00325
F6 -0.03846 0.00117 -0.00366
F7 0.10840 0.04848 -0.02949
F8 0.00634 -0.00562 -0.00274
F9 -0.03290 -0.00712 -0.00622
F10 -0.00054 0.00001 -0.00296
F11 0.00008 0.00115 -0.00016
F12 0.00020 -0.00013 0.00036
F13 -0.00089 0.00000 -0.00043
F14 -0.00139 -0.00004 -0.00065
F15 0.00026 0.00027 0.00019
F16 0.00030 -0.00028 0.00026
F17 -0.00040 0.00003 0.00091
F18 -0.00016 -0.00143 0.00116
F19 0.00080 -0.00016 0.00071
F20 -0.00181 0.00000 0.00090
F21 -0.00213 0.00270 -0.00334
F22 -0.00239 0.00604 -0.00434
F23 -0.00162 0.00010 0.00207
F24 0.00136 -0.00270 0.00375
F25 0.00081 0.00015 0.00072
F26 -0.00001 -0.00013 0.00088
Dy1 0.00183 0.00111 -0.00050
Dy2 -0.00073 -0.00034 -0.00347
Dy3 -0.01275 -0.01622 0.00982
Dy4 -0.01927 -0.01752 0.01971
Dy5 0.00194 0.00076 0.00210
Dy6 -0.00478 -0.00143 0.00259
Au1 0.00081 0.00002 -0.00028
Au2 0.00226 0.00002 -0.00170
Au3 -0.00014 0.00000 0.00033
Au4 0.00070 0.00000 0.00007
Au5 0.00001 0.00007 -0.00004
Au6 0.00001 -0.00007 -0.00004
Au7 -0.00050 -0.00001 -0.00055
Au8 -0.00055 0.00000 -0.00070

F7 moved by 0.00000 0.01500 0.00000; energy -174363.818320
F1 0.00062 -0.00336 -0.00083
F2 0.00630 -0.00306 -0.01621
F3 0.00359 0.00517 0.00220
F4 -0.00024 0.00218 0.00071
F5 0.00453 0.00970 0.00573
F6 0.00159 -0.00431 0.01258
F7 -0.04811 -0.16759 0.00375
F8 -0.00540 0.05113 0.00138
F9 0.00804 0.00648 0.01057
F10 -0.00106 0.00555 0.00821
F11 0.00188 -0.00388 0.00121
F12 -0.00014 -0.00194 0.00083
F13 -0.00099 0.00000 -0.00068
F14 -0.00141 0.00004 -0.00071
F15 0.00030 -0.00029 -0.00033
F16 0.00032 0.00031 -0.00022
F17 -0.00023 -0.00005 -0.00037
F18 -0.00135 0.00866 -0.00617
F19 0.00081 -0.00037 0.00036
F20 -0.00200 0.00002 0.00089
F21 0.00192 0.00058 -0.00960
F22 -0.00608 0.01011 -0.01131
F23 -0.00323 -0.00034 0.00479
F24 -0.00046 0.00379 -0.00276
F25 0.00081 0.00036 0.00035
F26 -0.00033 0.00018 -0.00166
Dy1 -0.00092 -0.00243 0.00899
Dy2 -0.00018 0.00069 0.00222
Dy3 0.02189 0.03819 -0.00594
Dy4 0.01547 0.02625 -0.01087
Dy5 0.00163 -0.00308 -0.00683
Dy6 -0.00102 0.02126 0.00974
Au1 0.00100 -0.00004 0.00018
Au2 0.00289 0.00010 -0.00179
Au3 -0.00015 0.00000 0.00106
Au4 0.00068 0.00000 0.00025
Au5 0.00001 0.00011 0.00009
Au6 0.00001 -0.00011 0.00009
Au7 -0.00049 -0.00002 0.00065
Au8 -0.00054 0.00000 -0.00057

F7 moved by 0.00000 -0.01500 0.00000; energy -174363.818301
F1 -0.00029 0.00382 0.00089
F2 -0.00592 0.00258 0.01603
F3 -0.00341 -0.00639 -0.00190
F4 0.00070 -0.00130 -0.00063
F5 -0.00489 -0.00946 -0.00609
F6 -0.00191 0.00428 -0.01271
F7 0.04870 0.17039 -0.00511
F8 0.00510 -0.05018 -0.00156
F9 -0.00942 -0.00668 -0.00877
F10 -0.00052 -0.00559 -0.01024
F11 -0.00169 0.00509 -0.00092
F12 0.00060 0.00106 -0.00075
F13 -0.00114 0.00000 -0.00086
F14 -0.00188 -0.00004 -0.00176
F15 0.00022 0.00077 0.00019
F16 0.00020 -0.00079 0.00008
F17 -0.00051 0.00004 0.00023
F18 0.00174 -0.00807 0.00616
F19 0.00086 0.00003 0.00045
F20 -0.00131 -0.00002 0.00026
F21 -0.00147 -0.00066 0.00968
F22 0.00681 -0.01027 0.01059
F23 0.00046 0.00034 -0.00133
F24 0.00078 -0.00426 0.00279
F25 0.00086 -0.00002 0.00046
F26 0.00024 -0.00018 0.00099
Dy1 0.00091 0.00234 -0.00817
Dy2 0.00028 -0.00067 -0.00446
Dy3 -0.02626 -0.04387 0.01029
Dy4 -0.01553 -0.02503 0.00722
Dy5 0.00164 0.00297 0.00983
Dy6 0.00421 -0.02021 -0.01201
Au1 0.00135 0.00004 0.00086
Au2 0.00096 -0.00010 -0.00011
Au3 -0.00011 0.00000 0.00078
Au4 0.00074 0.00000 0.00024
Au5 0.00001 0.00006 0.00016
Au6 0.00001 -0.00006 0.00016
Au7 -0.00053 0.00002 -0.00046
Au8 -0.00059 0.00000 -0.00049

F7 moved by 0.00171 0.00000 0.01490; energy -174363.818677
F1 0.00005 0.00080 0.00384
F2 -0.01471 -0.01587 0.02055
F3 0.00483 0.00358 0.00365
F4 -0.00017 0.00008 0.00314
F5 -0.00297 -0.00507 -0.00698
F6 0.00110 0.01210 0.00246
F7 0.01739 -0.00238 -0.12335
F8 0.00169 -0.00117 -0.01339
F9 0.00681 0.00939 -0.00837
F10 0.00033 0.00669 0.00066
F11 0.00167 -0.00104 0.00399
F12 -0.00011 0.00003 0.00314
F13 -0.00004 0.00000 0.00119
F14 -0.00002 0.00002 0.00221
F15 0.00048 -0.00013 0.00160
F16 0.00051 0.00009 0.00154
F17 -0.00055 -0.00005 0.00482
F18 -0.00071 0.00603 -0.00525
F19 0.00063 -0.00014 0.00223
F20 -0.00290 0.00002 0.00274
F21 0.00152 -0.00671 0.01404
F22 0.00334 -0.00743 -0.00475
F23 -0.00441 -0.00016 0.00736
F24 0.00077 -0.00168 0.00332
F25 0.00063 0.00015 0.00221
F26 -0.00014 -0.00025 0.00385
Dy1 0.00133 0.00324 -0.00433
Dy2 0.00008 0.00054 -0.01402
Dy3 -0.00050 -0.00601 0.03847
Dy4 -0.01651 -0.00377 0.03416
Dy5 0.00235 -0.00355 -0.00582
Dy6 -0.00509 0.01287 0.04426
Au1 -0.00081 -0.00004 -0.00418
Au2 0.00464 -0.00023 -0.00616
Au3 -0.00020 0.00000 -0.00220
Au4 0.00057 0.00000 -0.00074
Au5 0.00001 0.00003 -0.00083
Au6 0.00001 -0.00003 -0.00083
Au7 -0.00044 0.00001 -0.00269
Au8 -0.00043 0.00000 -0.00155

F7 moved by -0.00171 0.00000 -0.01490; energy -174363.818693
F1 0.00030 -0.00038 -0.00381
F2 0.01454 0.01469 -0.02013
F3 -0.00452 -0.00467 -0.00330
F4 0.00062 0.00083 -0.00303
F5 0.00280 0.00559 0.00693
F6 -0.00147 -0.01262 -0.00240
F7 -0.01776 -0.00008 0.12042
F8 -0.00212 0.00055 0.01318
F9 -0.00817 -0.00937 0.00988
F10 -0.00193 -0.00682 -0.00247
F11 -0.00144 0.00218 -0.00364
F12 0.00056 -0.00094 -0.00304
F13 -0.00208 0.00000 -0.00273
F14 -0.00326 -0.00002 -0.00466
F15 0.00005 0.00060 -0.00173
F16 0.00002 -0.00056 -0.00168
F17 -0.00018 0.00005 -0.00495
F18 0.00102 -0.00514 0.00489
F19 0.00104 -0.00020 -0.00141
F20 -0.00041 -0.00002 -0.00158
F21 -0.00130 0.00695 -0.01433
F22 -0.00279 0.00736 0.00355
F23 0.00163 0.00015 -0.00387
F24 -0.00043 0.00125 -0.00326
F25 0.00104 0.00019 -0.00139
F26 0.00005 0.00025 -0.00452
Dy1 -0.00133 -0.00323 0.00536
Dy2 0.00000 -0.00054 0.01182
Dy3 -0.00142 0.00612 -0.03491
Dy4 0.01619 0.00468 -0.03717
Dy5 0.00092 0.00352 0.00865
Dy6 0.00795 -0.01060 -0.04490
Au1 0.00315 0.00004 0.00521
Au2 -0.00078 0.00023 0.00423
Au3 -0.00006 0.00000 0.00404
Au4 0.00085 0.00000 0.00123
Au5 0.00001 0.00014 0.00108
Au6 0.00001 -0.00014 0.00108
Au7 -0.00058 -0.00001 0.00288
Au8 -0.00070 0.00000 0.00048

F9 moved by 0.00813 0.01260 0.00000; energy -174363.818998
F1 0.00037 0.00043 0.00048
F2 -0.00306 0.00495 -0.00421
F3 -0.00118 0.00154 0.00468
F4 0.00016 0.00044 0.00019
F5 -0.00025 0.00475 -0.00648
F6 -0.00026 0.00463 0.00496
F7 0.02314 0.01033 0.00898
F8 0.01132 0.00058 -0.00530
F9 -0.05989 -0.05293 -0.01324
F10 -0.00073 0.00114 -0.00108
F11 0.00355 0.00108 -0.00590
F12 0.00029 -0.00033 0.00023
F13 -0.00099 0.00000 -0.00063
F14 -0.00154 -0.00003 -0.00099
F15 0.00017 0.00035 -0.00017
F16 0.00035 -0.00022 0.00029
F17 -0.00038 0.00000 0.00030
F18 0.00631 0.01218 0.00734
F19 0.00082 -0.00017 0.00053
F20 -0.00168 0.00000 0.00068
F21 -0.00003 -0.00071 -0.00011
F22 0.00003 0.00391 -0.00118
F23 -0.00140 -0.00037 0.00135
F24 0.00021 -0.00178 0.00146
F25 0.00082 0.00017 0.00053
F26 -0.00001 0.00066 0.00028
Dy1 0.00096 -0.00791 -0.00018
Dy2 -0.00023 0.00003 -0.00191
Dy3 -0.00189 -0.01805 0.00473
Dy4 0.00500 0.01430 0.00269
Dy5 0.00181 -0.00229 0.00151
Dy6 0.01567 0.02275 0.00114
Au1 0.00103 -0.00001 0.00019
Au2 0.00199 0.00068 -0.00133
Au3 -0.00013 0.00000 0.00069
Au4 0.00071 -0.00001 0.00018
Au5 0.00001 0.00008 0.00006
Au6 0.00001 -0.00008 0.00006
Au7 -0.00051 -0.00010 -0.00020
Au8 -0.00056 0.00000 -0.00060

F9 moved by -0.00813 -0.01260 0.00000; energy -174363.819010
F1 -0.00004 0.00006 -0.00039
F2 0.00343 -0.00564 0.00400
F3 0.00140 -0.00278 -0.00441
F4 0.00030 0.00045 -0.00010
F5 0.00001 -0.00432 0.00621
F6 0.00002 -0.00503 -0.00520
F7 -0.02442 -0.01020 -0.00961
F8 -0.01111 -0.00102 0.00497
F9 0.05834 0.05292 0.01454
F10 -0.00085 -0.00114 -0.00074
F11 -0.00331 0.00001 0.00644
F12 0.00016 -0.00056 -0.00014
F13 -0.00113 0.00000 -0.00090
F14 -0.00175 0.00003 -0.00147
F15 0.00036 0.00012 0.00004
F16 0.00018 -0.00025 -0.00042
F17 -0.00036 0.00000 -0.00043
F18 -0.00572 -0.01102 -0.00727
F19 0.00085 -0.00017 0.00029
F20 -0.00163 0.00000 0.00047
F21 0.00042 0.00071 0.00022
F22 0.00050 -0.00392 0.00012
F23 -0.00137 0.00037 0.00212
F24 0.00012 0.00131 -0.00140
F25 0.00084 0.00017 0.00029
F26 -0.00007 -0.00066 -0.00093
Dy1 -0.00095 0.00792 0.00107
Dy2 0.00032 -0.00003 -0.00035
Dy3 -0.00013 0.01803 -0.00103
Dy4 -0.00627 -0.01425 -0.00499
Dy5 0.00147 0.00228 0.00146
Dy6 -0.01230 -0.02280 -0.00447
Au1 0.00132 0.00001 0.00085
Au2 0.00186 -0.00069 -0.00059
Au3 -0.00013 0.00000 0.00114
Au4 0.00072 0.00000 0.00031
Au5 0.00001 0.00009 0.00019
Au6 0.00001 -0.00010 0.00018
Au7 -0.00051 0.00010 0.00039
Au8 -0.00057 0.00000 -0.00047

F9 moved by 0.00171 0.00000 0.01490; energy -174363.818786
F1 0.00066 0.00513 0.00754
F2 0.00418 -0.01111 -0.00416
F3 -0.00332 0.01079 0.01203
F4 -0.00032 -0.00002 0.00326
F5 -0.00218 -0.00890 0.00114
F6 -0.00218 0.00890 0.00114
F7 0.01074 0.01080 -0.00947
F8 0.01074 -0.01080 -0.00947
F9 -0.03801 0.00000 -0.10215
F10 -0.00047 0.00000 -0.00234
F11 -0.00332 -0.01079 0.01203
F12 -0.00032 0.00002 0.00326
F13 0.00011 0.00000 0.00146
F14 0.00026 0.00000 0.00281
F15 0.00065 -0.00050 0.00183
F16 0.00065 0.00050 0.00183
F17 -0.00054 0.00000 0.00556
F18 0.00418 0.01111 -0.00416
F19 0.00061 -0.00017 0.00242
F20 -0.00297 0.00000 0.00308
F21 0.00062 0.00000 0.00478
F22 -0.00117 0.00000 -0.00944
F23 -0.00305 0.00000 0.00638
F24 0.00066 -0.00513 0.00754
F25 0.00061 0.00017 0.00242
F26 -0.00057 0.00000 0.00366
Dy1 -0.00088 0.00000 0.00103
Dy2 -0.00138 0.00000 -0.01486
Dy3 0.00078 0.00000 0.02874
Dy4 0.00662 0.00000 0.02958
Dy5 0.00293 0.00000 -0.00591
Dy6 0.01292 0.00000 0.04131
Au1 -0.00117 0.00000 -0.00481
Au2 0.00443 0.00000 -0.00810
Au3 -0.00022 0.00000 -0.00263
Au4 0.00053 0.00000 -0.00087
Au5 0.00002 0.00003 -0.00097
Au6 0.00002 -0.00003 -0.00097
Au7 -0.00044 0.00000 -0.00281
Au8 -0.00040 0.00000 -0.00170

F9 moved by -0.00171 0.00000 -0.01490; energy -174363.818744
F1 -0.00033 -0.00484 -0.00765
F2 -0.00378 0.01036 0.00390
F3 0.00336 -0.01181 -0.01156
F4 0.00078 0.00094 -0.00320
F5 0.00202 0.00949 -0.00125
F6 0.00202 -0.00949 -0.00125
F7 -0.01131 -0.01041 0.00959
F8 -0.01131 0.01041 0.00959
F9 0.03783 0.00000 0.10726
F10 -0.00112 0.00000 0.00061
F11 0.00336 0.01181 -0.01156
F12 0.00078 -0.00094 -0.00320
F13 -0.00225 0.00000 -0.00303
F14 -0.00356 0.00000 -0.00531
F15 -0.00013 0.00097 -0.00198
F16 -0.00013 -0.00097 -0.00198
F17 -0.00020 0.00000 -0.00576
F18 -0.00378 -0.01036 0.00390
F19 0.00106 -0.00017 -0.00163
F20 -0.00032 0.00000 -0.00195
F21 -0.00029 0.00000 -0.00472
F22 0.00172 0.00000 0.00842
F23 0.00034 0.00000 -0.00301
F24 -0.00033 0.00484 -0.00765
F25 0.00106 0.00017 -0.00163
F26 0.00048 0.00000 -0.00439
Dy1 0.00084 0.00000 0.00004
Dy2 0.00151 0.00000 0.01282
Dy3 -0.00283 0.00000 -0.02543
Dy4 -0.00926 0.00000 -0.03644
Dy5 0.00032 0.00000 0.00883
Dy6 -0.00902 0.00000 -0.04457
Au1 0.00354 0.00000 0.00591
Au2 -0.00062 0.00000 0.00625
Au3 -0.00004 0.00000 0.00452
Au4 0.00089 0.00000 0.00138
Au5 0.00000 0.00014 0.00123
Au6 0.00000 -0.00014 0.00123
Au7 -0.00058 0.00000 0.00304
Au8 -0.00073 0.00000 0.00065

F10 moved by 0.00813 0.01260 0.00000; energy -174363.818997
F1 0.00630 0.01204 -0.00743
F2 0.00022 -0.00193 -0.00155
F3 0.00017 -0.00047 -0.00002
F4 0.00368 0.00094 0.00610
F5 0.02322 0.01030 -0.00914
F6 0.01140 0.00061 0.00514
F7 -0.00033 0.00478 0.00631
F8 -0.00034 0.00460 -0.00512
F9 -0.00069 0.00114 0.00105
F10 -0.05994 -0.05293 0.01321
F11 0.00003 0.00058 0.00002
F12 -0.00105 0.00168 -0.00448
F13 -0.00109 0.00000 -0.00088
F14 -0.00166 -0.00037 -0.00086
F15 0.00025 0.00024 -0.00019
F16 0.00025 -0.00024 -0.00019
F17 -0.00034 0.00066 -0.00069
F18 0.00038 0.00057 -0.00057
F19 0.00092 -0.00016 0.00005
F20 -0.00158 0.00000 0.00044
F21 -0.00005 0.00391 0.00070
F22 0.00005 -0.00071 -0.00037
F23 -0.00127 -0.00003 0.00148
F24 -0.00307 0.00509 0.00412
F25 0.00074 0.00028 0.00051
F26 -0.00005 0.00000 -0.00071
Dy1 -0.00028 0.00003 0.00127
Dy2 0.00102 -0.00791 -0.00045
Dy3 0.00462 0.01430 -0.00204
Dy4 -0.00151 -0.01805 -0.00408
Dy5 0.01565 0.02275 -0.00166
Dy6 0.00182 -0.00229 -0.00202
Au1 0.00125 0.00068 0.00091
Au2 0.00177 -0.00001 -0.00062
Au3 -0.00013 -0.00010 0.00123
Au4 0.00072 0.00000 0.00031
Au5 0.00001 0.00010 0.00019
Au6 0.00001 -0.00009 0.00019
Au7 -0.00051 0.00000 0.00033
Au8 -0.00057 -0.00001 -0.00046

F10 moved by -0.00813 -0.01260 0.00000; energy -174363.819011
F1 -0.00574 -0.01116 0.00717
F2 0.00013 0.00117 0.00131
F3 0.00004 -0.00070 0.00034
F4 -0.00319 -0.00014 -0.00624
F5 -0.02433 -0.01023 0.00943
F6 -0.01102 -0.00099 -0.00514
F7 -0.00007 -0.00429 -0.00637
F8 -0.00006 -0.00506 0.00504
F9 -0.00081 -0.00114 0.00071
F10 0.05831 0.05292 -0.01457
F11 0.00017 0.00059 0.00030
F12 0.00153 -0.00264 0.00462
F13 -0.00104 0.00000 -0.00067
F14 -0.00164 0.00037 -0.00163
F15 0.00027 0.00024 0.00005
F16 0.00027 -0.00024 0.00005
F17 -0.00040 -0.00066 0.00052
F18 -0.00002 0.00021 0.00030
F19 0.00075 -0.00018 0.00076
F20 -0.00172 0.00000 0.00071
F21 0.00041 -0.00392 -0.00060
F22 0.00050 0.00071 -0.00070
F23 -0.00148 0.00003 0.00195
F24 0.00342 -0.00549 -0.00409
F25 0.00093 0.00006 0.00029
F26 -0.00004 0.00000 0.00002
Dy1 0.00027 -0.00002 -0.00029
Dy2 -0.00090 0.00792 -0.00171
Dy3 -0.00664 -0.01425 0.00565
Dy4 0.00024 0.01803 0.00169
Dy5 -0.01231 -0.02280 0.00396
Dy6 0.00148 0.00228 -0.00198
Au1 0.00111 -0.00069 0.00016
Au2 0.00206 0.00001 -0.00127
Au3 -0.00013 0.00010 0.00064
Au4 0.00071 0.00000 0.00019
Au5 0.00001 0.00008 0.00007
Au6 0.00001 -0.00008 0.00006
Au7 -0.00051 0.00000 -0.00012
Au8 -0.00056 0.00000 -0.00060

F10 moved by 0.00171 0.00000 0.01490; energy -174363.818832
F1 -0.00322 -0.00921 -0.00465
F2 -0.00027 0.00432 0.00716
F3 0.00065 -0.00105 0.00333
F4 0.00392 0.01132 0.01208
F5 -0.00372 -0.00841 -0.01064
F6 -0.00372 0.00841 -0.01064
F7 0.00187 0.00946 0.00136
F8 0.00187 -0.00946 0.00136
F9 -0.00105 0.00000 -0.00057
F10 0.01317 0.00000 -0.10108
F11 0.00065 0.00105 0.00333
F12 0.00392 -0.01132 0.01208
F13 0.00026 0.00000 0.00171
F14 0.00006 0.00000 0.00366
F15 0.00048 0.00024 0.00191
F16 0.00048 -0.00024 0.00191
F17 0.00017 0.00000 0.00373
F18 -0.00027 -0.00432 0.00716
F19 0.00045 -0.00092 0.00227
F20 -0.00281 0.00000 0.00278
F21 0.00154 0.00000 -0.00863
F22 -0.00031 0.00000 0.00432
F23 -0.00325 0.00000 0.00569
F24 -0.00322 0.00921 -0.00465
F25 0.00045 0.00092 0.00227
F26 0.00013 0.00000 0.00519
Dy1 0.00134 0.00000 -0.01312
Dy2 0.00129 0.00000 -0.00042
Dy3 -0.00721 0.00000 0.03516
Dy4 -0.00283 0.00000 0.02486
Dy5 -0.00367 0.00000 0.04287
Dy6 0.00041 0.00000 -0.00936
Au1 -0.00133 0.00000 -0.00651
Au2 0.00423 0.00000 -0.00620
Au3 -0.00021 0.00000 -0.00190
Au4 0.00054 0.00000 -0.00090
Au5 0.00000 0.00003 -0.00095
Au6 0.00000 -0.00003 -0.00095
Au7 -0.00043 0.00000 -0.00339
Au8 -0.00039 0.00000 -0.00163

F10 moved by -0.00171 0.00000 -0.01490; energy -174363.818873
F1 0.00356 0.00961 0.00476
F2 0.00063 -0.00492 -0.00725
F3 -0.00045 -0.00014 -0.00299
F4 -0.00365 -0.01061 -0.01220
F5 0.00357 0.00881 0.01017
F6 0.00357 -0.00881 0.01017
F7 -0.00222 -0.00881 -0.00156
F8 -0.00222 0.00881 -0.00156
F9 -0.00045 0.00000 0.00224
F10 -0.01287 0.00000 0.09664
F11 -0.00045 0.00014 -0.00299
F12 -0.00365 0.01061 -0.01220
F13 -0.00238 0.00000 -0.00324
F14 -0.00331 0.00000 -0.00607
F15 0.00004 0.00023 -0.00203
F16 0.00004 -0.00023 -0.00203
F17 -0.00092 0.00000 -0.00382
F18 0.00063 0.00492 -0.00725
F19 0.00122 0.00059 -0.00144
F20 -0.00051 0.00000 -0.00161
F21 -0.00115 0.00000 0.00869
F22 0.00079 0.00000 -0.00532
F23 0.00049 0.00000 -0.00223
F24 0.00356 -0.00961 0.00476
F25 0.00122 -0.00059 -0.00144
F26 -0.00021 0.00000 -0.00582
Dy1 -0.00132 0.00000 0.01389
Dy2 -0.00124 0.00000 -0.00193
Dy3 0.00395 0.00000 -0.02765
Dy4 0.00153 0.00000 -0.02687
Dy5 0.00649 0.00000 -0.04062
Dy6 0.00287 0.00000 0.00540
Au1 0.00366 0.00000 0.00752
Au2 -0.00037 0.00000 0.00425
Au3 -0.00005 0.00000 0.00372
Au4 0.00088 0.00000 0.00139
Au5 0.00002 0.00014 0.00120
Au6 0.00002 -0.00014 0.00120
Au7 -0.00060 0.00000 0.00356
Au8 -0.00074 0.00000 0.00056

F13 moved by 0.00813 0.01260 0.00000; energy -174363.818939
F1 0.00014 0.00073 0.00029
F2 0.00008 -0.00034 0.00049
F3 0.00020 -0.00053 0.00067
F4 0.00098 -0.00073 0.00007
F5 -0.00002 0.00003 0.00060
F6 -0.00002 0.00000 0.00063
F7 -0.00029 0.00027 0.00048
F8 -0.00029 -0.00027 0.00048
F9 -0.00068 0.00000 0.00151
F10 -0.00082 0.00000 -0.00018
F11 0.00020 0.00054 0.00067
F12 0.00030 0.00037 0.00029
F13 -0.10368 -0.03206 -0.07355
F14 -0.00144 -0.01322 0.00515
F15 0.00031 0.00029 0.00015
F16 0.00024 -0.00035 0.00013
F17 -0.00037 0.00061 -0.00184
F18 0.00008 0.00034 0.00049
F19 0.00707 0.00131 0.00441
F20 -0.00205 -0.00001 0.00105
F21 0.00016 -0.00001 0.00035
F22 0.00035 0.00000 0.00015
F23 -0.00172 -0.00001 0.00238
F24 0.00018 -0.00080 0.00041
F25 -0.00560 -0.00215 -0.00526
F26 0.00001 -0.00003 0.00040
Dy1 0.00008 0.00001 -0.00121
Dy2 0.00011 -0.00049 0.00011
Dy3 -0.00115 0.00001 -0.00013
Dy4 -0.00051 0.00001 -0.00268
Dy5 0.00098 -0.00026 -0.00247
Dy6 0.00154 0.00000 -0.00385
Au1 0.10357 0.04343 0.07188
Au2 0.00233 0.00001 -0.00179
Au3 -0.00018 -0.00066 0.00212
Au4 0.00172 -0.00097 -0.00118
Au5 -0.00158 0.00227 -0.00294
Au6 0.00128 0.00191 0.00159
Au7 -0.00089 0.00016 -0.00022
Au8 -0.00062 0.00061 0.00035

F13 moved by -0.00813 -0.01260 0.00000; energy -174363.818984
F1 0.00018 -0.00028 -0.00026
F2 0.00027 -0.00039 -0.00070
F3 0.00000 -0.00064 -0.00034
F4 -0.00052 0.00164 0.00001
F5 -0.00020 0.00037 -0.00075
F6 -0.00020 -0.00040 -0.00078
F7 -0.00010 0.00019 -0.00066
F8 -0.00010 -0.00019 -0.00066
F9 -0.00082 0.00000 0.00024
F10 -0.00076 0.00000 -0.00162
F11 0.00000 0.00064 -0.00035
F12 0.00015 -0.00128 -0.00021
F13 0.09904 0.03273 0.06940
F14 -0.00159 0.01296 -0.00727
F15 0.00021 0.00019 -0.00028
F16 0.00029 -0.00013 -0.00027
F17 -0.00036 -0.00061 0.00171
F18 0.00027 0.00039 -0.00069
F19 -0.00511 -0.00148 -0.00330
F20 -0.00126 0.00001 0.00011
F21 0.00022 0.00001 -0.00026
F22 0.00019 0.00000 -0.00119
F23 -0.00103 0.00001 0.00107
F24 0.00015 0.00036 -0.00038
F25 0.00728 0.00240 0.00604
F26 -0.00010 0.00003 -0.00108
Dy1 -0.00008 -0.00001 0.00213
Dy2 -0.00001 0.00050 -0.00234
Dy3 -0.00087 0.00000 0.00372
Dy4 -0.00076 -0.00001 0.00039
Dy5 0.00229 0.00025 0.00545
Dy6 0.00176 0.00000 -0.00015
Au1 -0.09923 -0.04394 -0.06872
Au2 0.00152 -0.00001 -0.00012
Au3 -0.00013 0.00067 -0.00029
Au4 -0.00035 0.00098 0.00165
Au5 0.00157 -0.00209 0.00312
Au6 -0.00126 -0.00206 -0.00137
Au7 -0.00010 -0.00017 0.00041
Au8 -0.00047 -0.00062 -0.00141

F13 moved by 0.00171 0.00000 0.01490; energy -174363.818228
F1 0.00029 0.00160 0.00155
F2 -0.00017 -0.00030 0.00205
F3 0.00048 -0.00039 0.00206
F4 0.00081 -0.00235 0.00151
F5 0.00024 -0.00016 0.00227
F6 0.00024 0.00016 0.00227
F7 -0.00056 0.00033 0.00203
F8 -0.00056 -0.00033 0.00203
F9 -0.00048 0.00000 0.00323
F10 -0.00099 0.00000 0.00175
F11 0.00048 0.00039 0.00206
F12 0.00081 0.00235 0.00151
F13 -0.15887 0.00000 -0.16530
F14 0.00268 0.00000 0.00200
F15 0.00091 0.00010 0.00102
F16 0.00091 -0.00010 0.00102
F17 -0.00028 0.00000 -0.00522
F18 -0.00017 0.00030 0.00205
F19 0.00019 0.00529 -0.00234
F20 -0.00258 0.00000 0.00199
F21 0.00001 0.00000 0.00163
F22 0.00058 0.00000 0.00191
F23 -0.00246 0.00000 0.00396
F24 0.00029 -0.00160 0.00155
F25 0.00019 -0.00529 -0.00234
F26 -0.00051 0.00000 0.00250
Dy1 0.00032 0.00000 -0.00557
Dy2 -0.00014 0.00000 0.00046
Dy3 -0.00145 0.00000 -0.00516
Dy4 -0.00021 0.00000 -0.00725
Dy5 0.00047 0.00000 -0.01061
Dy6 0.00122 0.00000 -0.00873
Au1 0.15224 0.00000 0.15426
Au2 0.00330 0.00000 -0.00371
Au3 -0.00236 0.00000 0.00547
Au4 -0.00874 0.00000 0.00452
Au5 0.00371 -0.00667 0.00336
Au6 0.00371 0.00667 0.00336
Au7 0.00411 0.00000 -0.00121
Au8 0.00235 0.00000 0.00204

F13 moved by -0.00171 0.00000 -0.01490; energy -174363.818269
F1 0.00004 -0.00114 -0.00152
F2 0.00052 -0.00043 -0.00225
F3 -0.00027 -0.00078 -0.00173
F4 -0.00033 0.00322 -0.00146
F5 -0.00046 0.00055 -0.00241
F6 -0.00046 -0.00055 -0.00241
F7 0.00017 0.00013 -0.00220
F8 0.00017 -0.00013 -0.00220
F9 -0.00101 0.00000 -0.00148
F10 -0.00059 0.00000 -0.00354
F11 -0.00027 0.00078 -0.00173
F12 -0.00033 -0.00322 -0.00146
F13 0.14595 0.00000 0.15668
F14 -0.00503 0.00000 -0.00389
F15 -0.00042 0.00037 -0.00116
F16 -0.00042 -0.00037 -0.00116
F17 -0.00047 0.00000 0.00505
F18 0.00052 0.00043 -0.00225
F19 0.00140 -0.00545 0.00301
F20 -0.00072 0.00000 -0.00084
F21 0.00036 0.00000 -0.00155
F22 -0.00004 0.00000 -0.00295
F23 -0.00029 0.00000 -0.00052
F24 0.00004 0.00114 -0.00152
F25 0.00140 0.00545 0.00301
F26 0.00044 0.00000 -0.00315
Dy1 -0.00033 0.00000 0.00645
Dy2 0.00026 0.00000 -0.00262
Dy3 -0.00057 0.00000 0.00871
Dy4 -0.00106 0.00000 0.00495
Dy5 0.00274 0.00000 0.01344
Dy6 0.00207 0.00000 0.00470
Au1 -0.13974 0.00000 -0.14601
Au2 0.00053 0.00000 0.00180
Au3 0.00219 0.00000 -0.00353
Au4 0.01063 0.00000 -0.00418
Au5 -0.00384 0.00717 -0.00317
Au6 -0.00384 -0.00717 -0.00317
Au7 -0.00536 0.00000 0.00135
Au8 -0.00359 0.00000 -0.00309

F14 moved by 0.00813 0.01260 0.00000; energy -174363.818881
F1 -0.00009 0.00461 0.00399
F2 0.00002 -0.00033 0.00089
F3 0.00027 -0.00049 0.00101
F4 0.00900 0.00030 -0.00386
F5 -0.00005 -0.00109 0.00171
F6 0.00011 0.00051 0.00146
F7 -0.00030 0.00039 0.00082
F8 -0.00037 -0.00032 0.00079
F9 -0.00064 -0.00003 0.00190
F10 -0.00081 -0.00037 0.00001
F11 0.00027 0.00049 0.00101
F12 0.01019 0.00505 0.00483
F13 -0.00115 -0.01295 0.00110
F14 -0.11948 -0.03206 -0.07783
F15 0.00033 0.00021 0.00038
F16 0.00034 -0.00021 0.00038
F17 -0.00046 0.00292 -0.00271
F18 0.00002 0.00033 0.00088
F19 -0.00485 -0.00305 -0.00609
F20 -0.00200 -0.00001 0.00112
F21 0.00020 0.00062 0.00008
F22 0.00041 0.00000 0.00062
F23 -0.00183 0.00000 0.00268
F24 -0.00002 0.00189 -0.00376
F25 0.00535 0.00061 0.00302
F26 -0.00005 -0.00001 0.00093
Dy1 0.00013 0.00000 -0.00234
Dy2 0.00032 -0.00955 0.00284
Dy3 -0.00139 0.00007 -0.00150
Dy4 -0.00036 -0.00139 -0.00307
Dy5 0.00202 0.00579 0.00021
Dy6 0.00145 -0.00002 -0.00500
Au1 0.10149 0.03930 0.07314
Au2 0.00245 0.00000 -0.00219
Au3 -0.00048 -0.00128 0.00342
Au4 0.00057 0.00003 -0.00012
Au5 0.00008 0.00000 0.00005
Au6 0.00004 0.00005 0.00029
Au7 -0.00035 0.00001 -0.00072
Au8 -0.00040 -0.00001 -0.00035

F14 moved by -0.00813 -0.01260 0.00000; energy -174363.818908
F1 0.00041 -0.00415 -0.00389
F2 0.00033 -0.00040 -0.00111
F3 -0.00007 -0.00069 -0.00070
F4 -0.00889 0.00053 0.00406
F5 -0.00017 0.00148 -0.00186
F6 -0.00033 -0.00092 -0.00164
F7 -0.00008 0.00007 -0.00101
F8 -0.00002 -0.00013 -0.00098
F9 -0.00085 0.00002 -0.00016
F10 -0.00078 0.00037 -0.00184
F11 -0.00007 0.00069 -0.00070
F12 -0.00934 -0.00587 -0.00453
F13 -0.00129 0.01323 -0.00309
F14 0.11851 0.03119 0.07777
F15 0.00019 0.00027 -0.00053
F16 0.00019 -0.00027 -0.00053
F17 -0.00026 -0.00290 0.00260
F18 0.00033 0.00040 -0.00110
F19 0.00650 0.00283 0.00695
F20 -0.00131 0.00001 0.00002
F21 0.00017 -0.00062 0.00001
F22 0.00013 0.00000 -0.00168
F23 -0.00092 0.00000 0.00075
F24 0.00036 -0.00233 0.00383
F25 -0.00391 -0.00038 -0.00243
F26 -0.00004 0.00001 -0.00162
Dy1 -0.00014 0.00000 0.00330
Dy2 -0.00019 0.00961 -0.00517
Dy3 -0.00063 -0.00007 0.00514
Dy4 -0.00091 0.00140 0.00082
Dy5 0.00127 -0.00580 0.00271
Dy6 0.00184 0.00001 0.00104
Au1 -0.10102 -0.03878 -0.07420
Au2 0.00138 0.00000 0.00030
Au3 0.00021 0.00126 -0.00156
Au4 0.00085 -0.00003 0.00062
Au5 -0.00006 0.00017 0.00022
Au6 -0.00001 -0.00022 -0.00003
Au7 -0.00067 -0.00001 0.00093
Au8 -0.00073 0.00001 -0.00071

F14 moved by 0.00171 0.00000 0.01490; energy -174363.817988
F1 -0.00106 0.00796 0.00230
F2 -0.00046 -0.00019 0.00400
F3 0.00080 -0.00020 0.00367
F4 0.00767 -0.01016 -0.00452
F5 0.00028 -0.00311 0.00599
F6 0.00028 0.00311 0.00599
F7 -0.00081 0.00078 0.00362
F8 -0.00081 -0.00078 0.00362
F9 -0.00029 0.00000 0.00512
F10 -0.00006 0.00000 0.00410
F11 0.00080 0.00020 0.00367
F12 0.00767 0.01016 -0.00452
F13 0.00993 0.00000 0.00108
F14 -0.16467 0.00000 -0.19194
F15 0.00055 0.00013 0.00182
F16 0.00055 -0.00013 0.00182
F17 -0.00069 0.00000 -0.01117
F18 -0.00046 0.00019 0.00400
F19 0.00017 -0.00677 -0.00496
F20 -0.00293 0.00000 0.00281
F21 0.00030 0.00000 -0.00035
F22 0.00083 0.00000 0.00418
F23 -0.00325 0.00000 0.00570
F24 -0.00106 -0.00796 0.00230
F25 0.00017 0.00677 -0.00496
F26 0.00001 0.00000 0.00481
Dy1 0.00055 0.00000 -0.01112
Dy2 0.00160 0.00000 0.02122
Dy3 -0.00218 0.00000 -0.01214
Dy4 0.00027 0.00000 -0.00963
Dy5 0.00461 0.00000 0.01837
Dy6 0.00085 0.00000 -0.01438
Au1 0.13740 0.00000 0.16491
Au2 0.00417 0.00000 -0.00609
Au3 -0.00108 0.00000 0.00806
Au4 0.00025 0.00000 -0.00173
Au5 -0.00002 0.00014 -0.00089
Au6 -0.00002 -0.00014 -0.00089
Au7 0.00009 0.00000 -0.00322
Au8 0.00010 0.00000 -0.00063

F14 moved by -0.00171 0.00000 -0.01490; energy -174363.818007
F1 0.00136 -0.00734 -0.00227
F2 0.00081 -0.00054 -0.00416
F3 -0.00059 -0.00097 -0.00331
F4 -0.00695 0.01088 0.00438
F5 -0.00051 0.00340 -0.00602
F6 -0.00051 -0.00340 -0.00602
F7 0.00042 -0.00031 -0.00377
F8 0.00042 0.00031 -0.00377
F9 -0.00121 0.00000 -0.00333
F10 -0.00147 0.00000 -0.00585
F11 -0.00059 0.00097 -0.00331
F12 -0.00695 -0.01088 0.00438
F13 -0.01286 0.00000 -0.00308
F14 0.17080 0.00000 0.19375
F15 -0.00003 0.00034 -0.00193
F16 -0.00003 -0.00034 -0.00193
F17 -0.00006 0.00000 0.01097
F18 0.00081 0.00054 -0.00416
F19 0.00159 0.00645 0.00580
F20 -0.00039 0.00000 -0.00163
F21 0.00008 0.00000 0.00038
F22 -0.00029 0.00000 -0.00517
F23 0.00048 0.00000 -0.00221
F24 0.00136 0.00734 -0.00227
F25 0.00159 -0.00645 0.00580
F26 -0.00009 0.00000 -0.00543
Dy1 -0.00055 0.00000 0.01191
Dy2 -0.00148 0.00000 -0.02311
Dy3 0.00014 0.00000 0.01556
Dy4 -0.00152 0.00000 0.00734
Dy5 -0.00040 0.00000 -0.01258
Dy6 0.00244 0.00000 0.01025
Au1 -0.14525 0.00000 -0.17058
Au2 -0.00030 0.00000 0.00413
Au3 0.00082 0.00000 -0.00621
Au4 0.00119 0.00000 0.00223
Au5 0.00005 0.00002 0.00116
Au6 0.00005 -0.00002 0.00116
Au7 -0.00113 0.00000 0.00338
Au8 -0.00124 0.00000 -0.00045

F15 moved by 0.01500 0.00000 0.00000; energy -174363.819250
F1 0.00020 0.00024 0.00023
F2 0.00026 -0.00009 -0.00031
F3 0.00019 -0.00153 0.00034
F4 0.00019 0.00045 0.00025
F5 -0.00008 0.00017 0.00014
F6 -0.00008 -0.00017 0.00014
F7 -0.00019 0.00027 0.00013
F8 -0.00024 -0.00029 0.00016
F9 -0.00076 -0.00011 0.00127
F10 -0.00082 0.00000 -0.00067
F11 0.00044 -0.00188 0.00976
F12 0.00019 -0.00045 0.00025
F13 -0.00104 0.00004 -0.00011
F14 -0.00151 0.00000 -0.00096
F15 -0.04459 0.00798 -0.00240
F16 -0.01220 0.00301 -0.00052
F17 -0.00029 0.00002 0.00011
F18 -0.00011 0.00047 0.00004
F19 0.00068 -0.00021 0.00052
F20 -0.00198 -0.00734 0.00121
F21 0.00016 0.00000 0.00029
F22 0.00029 0.00012 -0.00049
F23 -0.00232 0.00621 0.00226
F24 0.00020 -0.00024 0.00023
F25 0.00065 0.00018 0.00050
F26 0.01582 -0.00338 -0.00310
Dy1 0.00295 -0.00092 0.00147
Dy2 0.00001 0.00000 -0.00167
Dy3 -0.00106 0.00001 0.00128
Dy4 -0.00060 0.00001 -0.00190
Dy5 0.00168 0.00000 0.00078
Dy6 0.00076 0.00090 -0.00248
Au1 0.00084 0.00003 0.00011
Au2 0.04044 -0.00158 -0.01031
Au3 -0.00121 -0.00013 0.00088
Au4 -0.00294 -0.00032 0.00016
Au5 -0.00009 -0.00035 0.00040
Au6 0.00162 0.00027 -0.00050
Au7 0.00352 -0.00156 0.00313
Au8 0.00103 0.00017 -0.00061

F15 moved by -0.01500 0.00000 0.00000; energy -174363.819235
F1 0.00013 0.00020 -0.00020
F2 0.00009 -0.00063 0.00010
F3 0.00003 0.00035 -0.00001
F4 0.00027 0.00045 -0.00016
F5 -0.00014 0.00023 -0.00028
F6 -0.00014 -0.00023 -0.00028
F7 -0.00019 0.00019 -0.00030
F8 -0.00015 -0.00016 -0.00034
F9 -0.00074 0.00010 0.00049
F10 -0.00077 0.00000 -0.00112
F11 -0.00011 0.00307 -0.00942
F12 0.00027 -0.00044 -0.00015
F13 -0.00108 -0.00004 -0.00144
F14 -0.00178 0.00000 -0.00151
F15 0.04493 -0.00614 0.00218
F16 0.01279 -0.00316 0.00044
F17 -0.00045 -0.00002 -0.00025
F18 0.00045 0.00026 -0.00025
F19 0.00098 -0.00014 0.00030
F20 -0.00134 0.00756 0.00006
F21 0.00022 0.00000 -0.00020
F22 0.00025 -0.00012 -0.00053
F23 -0.00040 -0.00606 0.00107
F24 0.00013 -0.00020 -0.00020
F25 0.00102 0.00016 0.00031
F26 -0.01584 0.00294 0.00202
Dy1 -0.00294 0.00089 -0.00045
Dy2 0.00009 0.00000 -0.00055
Dy3 -0.00096 -0.00001 0.00229
Dy4 -0.00067 0.00000 -0.00041
Dy5 0.00159 0.00000 0.00216
Dy6 0.00251 -0.00089 -0.00151
Au1 0.00152 -0.00003 0.00093
Au2 -0.03676 0.00004 0.00846
Au3 0.00094 0.00011 0.00096
Au4 0.00437 0.00030 0.00033
Au5 0.00011 0.00054 -0.00014
Au6 -0.00159 -0.00046 0.00072
Au7 -0.00446 0.00151 -0.00266
Au8 -0.00216 -0.00015 -0.00045

F15 moved by 0.00000 0.01500 0.00000; energy -174363.817660
F1 0.00016 0.00017 -0.00007
F2 -0.00072 -0.00246 0.00051
F3 0.00023 0.00513 -0.00348
F4 0.00024 0.00047 -0.00002
F5 -0.00010 0.00039 -0.00005
F6 -0.00010 -0.00040 -0.00004
F7 -0.00022 -0.00030 -0.00045
F8 -0.00024 0.00032 -0.00041
F9 -0.00066 0.00007 0.00014
F10 -0.00079 0.00000 -0.00090
F11 -0.00137 -0.00712 -0.00911
F12 0.00024 -0.00047 -0.00003
F13 -0.00092 -0.00004 -0.00093
F14 -0.00170 0.00000 -0.00134
F15 0.00750 -0.25989 0.00598
F16 -0.00282 0.02309 -0.00970
F17 -0.00037 -0.00009 0.00002
F18 -0.00160 0.00308 0.00092
F19 0.00087 -0.00010 0.00031
F20 -0.00512 -0.00063 0.00567
F21 0.00019 0.00000 -0.00008
F22 0.00130 -0.00060 0.00236
F23 0.00187 -0.00156 -0.00464
F24 0.00016 -0.00017 -0.00007
F25 0.00084 0.00023 0.00043
F26 -0.00326 0.00809 0.00704
Dy1 -0.00061 -0.00308 -0.00513
Dy2 0.00006 0.00002 -0.00086
Dy3 -0.00099 0.00015 0.00104
Dy4 -0.00066 -0.00001 -0.00048
Dy5 0.00162 -0.00001 0.00164
Dy6 0.00231 -0.00077 0.00366
Au1 0.00134 -0.00008 0.00071
Au2 0.00377 0.24071 0.00971
Au3 0.00004 0.00047 0.00065
Au4 0.00180 0.00108 0.00029
Au5 0.00016 0.00023 -0.00078
Au6 -0.00045 0.00008 -0.00001
Au7 -0.00099 -0.00556 -0.00121
Au8 -0.00099 -0.00046 -0.00130

F15 moved by 0.00000 -0.01500 0.00000; energy -174363.817755
F1 0.00017 0.00028 0.00010
F2 0.00110 0.00178 -0.00071
F3 -0.00004 -0.00633 0.00371
F4 0.00022 0.00042 0.00011
F5 -0.00013 0.00001 -0.00010
F6 -0.00012 0.00000 -0.00011
F7 -0.00016 0.00076 0.00027
F8 -0.00015 -0.00078 0.00023
F9 -0.00084 -0.00008 0.00163
F10 -0.00079 0.00000 -0.00090
F11 0.00171 0.00829 0.00982
F12 0.00022 -0.00043 0.00012
F13 -0.00121 0.00004 -0.00061
F14 -0.00159 0.00000 -0.00113
F15 -0.00664 0.23918 -0.00480
F16 0.00336 -0.02283 0.00956
F17 -0.00037 0.00008 -0.00016
F18 0.00198 -0.00238 -0.00116
F19 0.00080 -0.00024 0.00051
F20 0.00163 0.00043 -0.00435
F21 0.00019 0.00000 0.00017
F22 -0.00079 0.00063 -0.00348
F23 -0.00444 0.00134 0.00791
F24 0.00017 -0.00027 0.00011
F25 0.00082 0.00011 0.00039
F26 0.00326 -0.00802 -0.00794
Dy1 0.00063 0.00232 0.00583
Dy2 0.00004 -0.00002 -0.00135
Dy3 -0.00103 -0.00017 0.00254
Dy4 -0.00061 0.00002 -0.00183
Dy5 0.00165 0.00000 0.00131
Dy6 0.00093 0.00092 -0.00768
Au1 0.00101 0.00008 0.00033
Au2 -0.00042 -0.21913 -0.01265
Au3 -0.00031 -0.00047 0.00120
Au4 -0.00042 -0.00109 0.00019
Au5 -0.00014 -0.00005 0.00101
Au6 0.00048 -0.00026 0.00027
Au7 -0.00001 0.00538 0.00138
Au8 -0.00012 0.00047 0.00023

F15 moved by 0.00171 0.00000 0.01490; energy -174363.819072
F1 0.00046 0.00025 0.00182
F2 -0.00028 -0.00035 0.00147
F3 0.00125 0.00192 -0.00110
F4 -0.00009 0.00064 0.00161
F5 0.00021 0.00025 0.00178
F6 0.00020 -0.00024 0.00180
F7 -0.00045 -0.00002 0.00162
F8 -0.00053 -0.00009 0.00158
F9 -0.00052 -0.00028 0.00279
F10 -0.00102 0.00000 0.00112
F11 0.01049 -0.00965 0.02348
F12 -0.00009 -0.00064 0.00163
F13 -0.00068 0.00001 0.00035
F14 -0.00079 0.00000 0.00057
F15 -0.00690 0.00719 -0.06820
F16 -0.00162 0.00979 -0.01657
F17 -0.00043 0.00010 0.00212
F18 -0.00152 0.00149 0.00109
F19 0.00071 -0.00027 0.00128
F20 -0.00007 0.00480 -0.00187
F21 -0.00008 -0.00001 0.00206
F22 0.00107 -0.00013 0.00290
F23 0.00201 -0.00472 -0.00315
F24 0.00046 -0.00024 0.00182
F25 0.00072 0.00015 0.00116
F26 -0.00040 0.00580 -0.00830
Dy1 0.00156 -0.00524 0.01231
Dy2 -0.00019 -0.00002 -0.00623
Dy3 -0.00139 -0.00034 -0.00396
Dy4 -0.00031 0.00006 -0.00673
Dy5 0.00199 -0.00001 -0.00422
Dy6 -0.00070 0.00305 -0.00365
Au1 0.00008 0.00007 -0.00189
Au2 -0.00568 -0.00780 0.04259
Au3 -0.00034 -0.00053 -0.00021
Au4 -0.00040 -0.00232 0.00337
Au5 0.00019 -0.00013 0.00068
Au6 0.00045 -0.00071 -0.00008
Au7 0.00277 -0.00239 0.01389
Au8 -0.00011 0.00056 -0.00071

F15 moved by -0.00171 0.00000 -0.01490; energy -174363.819040
F1 -0.00013 0.00020 -0.00180
F2 0.00064 -0.00037 -0.00168
F3 -0.00106 -0.00319 0.00150
F4 0.00055 0.00026 -0.00154
F5 -0.00043 0.00015 -0.00194
F6 -0.00042 -0.00016 -0.00196
F7 0.00007 0.00048 -0.00181
F8 0.00014 -0.00037 -0.00177
F9 -0.00098 0.00029 -0.00105
F10 -0.00057 0.00000 -0.00293
F11 -0.01077 0.01127 -0.02423
F12 0.00055 -0.00026 -0.00155
F13 -0.00145 -0.00001 -0.00190
F14 -0.00250 0.00000 -0.00305
F15 0.00788 -0.00510 0.07020
F16 0.00219 -0.01005 0.01661
F17 -0.00031 -0.00010 -0.00228
F18 0.00192 -0.00078 -0.00130
F19 0.00096 -0.00007 -0.00047
F20 -0.00330 -0.00472 0.00297
F21 0.00045 0.00001 -0.00199
F22 -0.00053 0.00014 -0.00397
F23 -0.00474 0.00481 0.00668
F24 -0.00013 -0.00020 -0.00180
F25 0.00095 0.00019 -0.00035
F26 0.00028 -0.00582 0.00772
Dy1 -0.00160 0.00459 -0.01260
Dy2 0.00029 0.00002 0.00406
Dy3 -0.00063 0.00035 0.00758
Dy4 -0.00096 -0.00006 0.00447
Dy5 0.00128 0.00001 0.00722
Dy6 0.00403 -0.00310 -0.00039
Au1 0.00228 -0.00007 0.00295
Au2 0.00949 0.00635 -0.04483
Au3 0.00008 0.00052 0.00207
Au4 0.00179 0.00224 -0.00273
Au5 -0.00016 0.00032 -0.00039
Au6 -0.00042 0.00052 0.00035
Au7 -0.00370 0.00228 -0.01372
Au8 -0.00102 -0.00055 -0.00034

F17 moved by 0.00813 0.01260 0.00000; energy -174363.819182
F1 0.00262 0.00036 -0.00677
F2 0.00019 -0.00034 -0.00015
F3 0.00009 -0.00061 0.00011
F4 0.00580 0.00754 0.00730
F5 -0.00002 0.00020 0.00020
F6 -0.00024 0.00010 -0.00024
F7 -0.00021 0.00027 -0.00022
F8 -0.00016 -0.00034 -0.00015
F9 -0.00076 0.00000 0.00079
F10 -0.00076 0.00066 -0.00060
F11 0.00010 0.00060 0.00013
F12 -0.00210 0.00281 -0.00292
F13 -0.00107 0.00061 -0.00073
F14 -0.00176 0.00290 -0.00141
F15 0.00032 0.00017 -0.00002
F16 0.00029 -0.00031 -0.00018
F17 -0.04009 -0.03576 -0.00336
F18 0.00019 0.00035 -0.00014
F19 0.01181 0.00824 0.00667
F20 -0.00160 -0.00003 0.00085
F21 -0.00006 -0.00059 -0.00151
F22 0.00026 0.00002 -0.00056
F23 -0.00138 -0.00001 0.00170
F24 -0.00086 0.00065 0.00469
F25 0.00696 0.00523 -0.00370
F26 -0.00003 0.00018 -0.00040
Dy1 -0.00001 -0.00004 0.00061
Dy2 0.01512 0.01872 -0.00325
Dy3 -0.00100 -0.00021 0.00177
Dy4 -0.00064 0.00180 -0.00087
Dy5 0.00246 -0.00624 0.00087
Dy6 0.00166 0.00004 -0.00182
Au1 0.00236 -0.01048 0.00118
Au2 0.00202 0.00014 -0.00096
Au3 -0.00016 0.00223 0.00300
Au4 -0.00004 0.00001 0.00014
Au5 -0.00053 0.00133 0.00163
Au6 -0.00026 0.00140 -0.00157
Au7 -0.00032 -0.00087 0.00026
Au8 0.00183 -0.00073 -0.00036

F17 moved by -0.00813 -0.01260 0.00000; energy -174363.819201
F1 -0.00225 0.00004 0.00698
F2 0.00017 -0.00039 -0.00004
F3 0.00012 -0.00057 0.00023
F4 -0.00515 -0.00631 -0.00698
F5 -0.00020 0.00020 -0.00034
F6 0.00002 -0.00050 0.00010
F7 -0.00018 0.00019 0.00006
F8 -0.00023 -0.00011 -0.00002
F9 -0.00074 0.00000 0.00097
F10 -0.00082 -0.00066 -0.00118
F11 0.00011 0.00057 0.00021
F12 0.00254 -0.00368 0.00299
F13 -0.00107 -0.00061 -0.00084
F14 -0.00156 -0.00292 -0.00108
F15 0.00020 0.00031 -0.00011
F16 0.00023 -0.00017 0.00005
F17 0.03935 0.03559 0.00203
F18 0.00016 0.00038 -0.00005
F19 -0.01063 -0.00878 -0.00613
F20 -0.00170 0.00003 0.00031
F21 0.00043 0.00058 0.00164
F22 0.00028 -0.00002 -0.00047
F23 -0.00138 0.00001 0.00176
F24 0.00119 -0.00113 -0.00471
F25 -0.00493 -0.00483 0.00439
F26 -0.00006 -0.00018 -0.00025
Dy1 0.00001 0.00004 0.00026
Dy2 -0.01515 -0.01869 0.00162
Dy3 -0.00102 0.00021 0.00178
Dy4 -0.00063 -0.00182 -0.00145
Dy5 0.00083 0.00623 0.00206
Dy6 0.00163 -0.00004 -0.00223
Au1 0.00002 0.01052 -0.00008
Au2 0.00183 -0.00014 -0.00097
Au3 -0.00007 -0.00220 -0.00056
Au4 0.00147 -0.00001 0.00036
Au5 0.00054 -0.00120 -0.00137
Au6 0.00030 -0.00154 0.00182
Au7 -0.00070 0.00087 -0.00007
Au8 -0.00297 0.00073 -0.00067

F17 moved by 0.00171 0.00000 0.01490; energy -174363.818606
F1 -0.00214 -0.01031 0.01581
F2 -0.00060 -0.00034 0.00462
F3 0.00094 -0.00011 0.00433
F4 0.00355 0.01287 -0.00219
F5 0.00110 0.00148 0.00424
F6 0.00110 -0.00148 0.00424
F7 -0.00118 -0.00005 0.00487
F8 -0.00118 0.00005 0.00487
F9 -0.00009 0.00000 0.00641
F10 -0.00189 0.00000 0.00304
F11 0.00094 0.00011 0.00433
F12 0.00355 -0.01287 -0.00219
F13 -0.00431 0.00000 -0.00548
F14 -0.00649 0.00000 -0.01174
F15 0.00045 0.00032 0.00209
F16 0.00045 -0.00032 0.00209
F17 -0.01359 0.00000 -0.12917
F18 -0.00060 0.00034 0.00462
F19 0.00511 0.00764 -0.00696
F20 -0.00299 0.00000 0.00329
F21 -0.00001 0.00000 0.00526
F22 0.00097 0.00000 0.00474
F23 -0.00370 0.00000 0.00654
F24 -0.00214 0.01031 0.01581
F25 0.00511 -0.00764 -0.00696
F26 0.00010 0.00000 0.00528
Dy1 0.00065 0.00000 -0.01298
Dy2 0.00344 0.00000 0.02633
Dy3 -0.00192 0.00000 -0.01234
Dy4 0.00002 0.00000 -0.01989
Dy5 0.00147 0.00000 0.00182
Dy6 0.00073 0.00000 -0.01713
Au1 0.00791 0.00000 0.01756
Au2 0.00472 0.00000 -0.00710
Au3 0.00173 0.00000 0.08149
Au4 0.00142 0.00000 0.00069
Au5 0.00026 -0.00293 0.00083
Au6 0.00026 0.00293 0.00083
Au7 -0.00117 0.00000 -0.00362
Au8 -0.00196 0.00000 0.00172

F17 moved by -0.00171 0.00000 -0.01490; energy -174363.818558
F1 0.00230 0.01054 -0.01552
F2 0.00097 -0.00039 -0.00487
F3 -0.00074 -0.00107 -0.00404
F4 -0.00304 -0.01196 0.00223
F5 -0.00132 -0.00108 -0.00443
F6 -0.00132 0.00108 -0.00443
F7 0.00080 0.00051 -0.00509
F8 0.00080 -0.00051 -0.00509
F9 -0.00142 0.00000 -0.00471
F10 0.00031 0.00000 -0.00489
F11 -0.00074 0.00107 -0.00404
F12 -0.00304 0.01196 0.00223
F13 0.00221 0.00000 0.00401
F14 0.00328 0.00000 0.00935
F15 0.00007 0.00014 -0.00225
F16 0.00007 -0.00014 -0.00225
F17 0.01298 0.00000 0.13502
F18 0.00097 0.00039 -0.00487
F19 -0.00351 -0.00798 0.00799
F20 -0.00031 0.00000 -0.00217
F21 0.00039 0.00000 -0.00527
F22 -0.00044 0.00000 -0.00583
F23 0.00098 0.00000 -0.00315
F24 0.00230 -0.01054 -0.01552
F25 -0.00351 0.00798 0.00799
F26 -0.00018 0.00000 -0.00600
Dy1 -0.00066 0.00000 0.01402
Dy2 -0.00294 0.00000 -0.02773
Dy3 -0.00009 0.00000 0.01605
Dy4 -0.00130 0.00000 0.01772
Dy5 0.00175 0.00000 0.00130
Dy6 0.00257 0.00000 0.01326
Au1 -0.00568 0.00000 -0.01663
Au2 -0.00091 0.00000 0.00525
Au3 -0.00208 0.00000 -0.08697
Au4 -0.00001 0.00000 -0.00023
Au5 -0.00024 0.00314 -0.00067
Au6 -0.00024 -0.00314 -0.00067
Au7 0.00016 0.00000 0.00384
Au8 0.00084 0.00000 -0.00290

F19 moved by 0.01500 0.00000 0.00000; energy -174363.819257
F1 0.00025 -0.00005 0.00022
F2 0.00021 -0.00039 -0.00032
F3 0.00007 -0.00059 -0.00004
F4 0.00032 0.00139 -0.00013
F5 -0.00015 0.00026 -0.00033
F6 -0.00011 -0.00024 -0.00029
F7 -0.00016 0.00020 -0.00030
F8 -0.00017 -0.00020 -0.00030
F9 -0.00077 0.00000 0.00065
F10 -0.00080 0.00011 -0.00129
F11 0.00006 0.00059 -0.00004
F12 0.00056 0.00202 -0.00954
F13 -0.00140 0.00734 -0.00140
F14 -0.00259 -0.00621 -0.00178
F15 0.00011 0.00027 -0.00018
F16 0.00008 -0.00025 -0.00016
F17 0.01549 0.00336 0.00265
F18 0.00021 0.00038 -0.00032
F19 -0.04400 -0.00794 0.00269
F20 -0.00163 -0.00004 -0.00010
F21 0.00021 -0.00012 0.00001
F22 0.00024 0.00000 -0.00077
F23 -0.00124 0.00000 0.00145
F24 -0.00012 -0.00033 -0.00013
F25 -0.01163 -0.00308 0.00084
F26 0.00003 -0.00002 -0.00052
Dy1 -0.00004 0.00000 0.00102
Dy2 0.00301 0.00090 -0.00212
Dy3 -0.00097 -0.00001 0.00255
Dy4 -0.00069 -0.00001 -0.00063
Dy5 0.00075 -0.00090 0.00196
Dy6 0.00169 0.00000 -0.00130
Au1 0.03973 0.00165 0.00990
Au2 0.00158 -0.00003 -0.00054
Au3 0.00388 0.00157 -0.00200
Au4 0.00232 -0.00016 0.00035
Au5 -0.00009 0.00053 -0.00014
Au6 0.00162 -0.00046 0.00075
Au7 -0.00159 0.00012 0.00012
Au8 -0.00424 0.00031 -0.00047

F19 moved by -0.01500 0.00000 0.00000; energy -174363.819228
F1 0.00008 0.00049 -0.00019
F2 0.00015 -0.00034 0.00010
F3 0.00014 -0.00059 0.00036
F4 0.00016 -0.00049 0.00022
F5 -0.00007 0.00014 0.00017
F6 -0.00011 -0.00016 0.00013
F7 -0.00022 0.00026 0.00011
F8 -0.00022 -0.00026 0.00011
F9 -0.00073 0.00000 0.00109
F10 -0.00078 -0.00011 -0.00052
F11 0.00014 0.00059 0.00036
F12 0.00002 -0.00292 0.00961
F13 -0.00075 -0.00756 -0.00026
F14 -0.00066 0.00606 -0.00058
F15 0.00041 0.00021 0.00004
F16 0.00044 -0.00023 0.00002
F17 -0.01617 -0.00292 -0.00238
F18 0.00015 0.00034 0.00010
F19 0.04548 0.00624 -0.00179
F20 -0.00167 0.00004 0.00125
F21 0.00017 0.00012 0.00005
F22 0.00030 0.00000 -0.00028
F23 -0.00151 0.00000 0.00199
F24 0.00044 -0.00012 0.00016
F25 0.01336 0.00310 -0.00009
F26 -0.00012 0.00002 -0.00016
Dy1 0.00003 0.00000 -0.00008
Dy2 -0.00288 -0.00087 -0.00017
Dy3 -0.00104 0.00001 0.00107
Dy4 -0.00058 0.00001 -0.00163
Dy5 0.00250 0.00088 0.00100
Dy6 0.00161 0.00000 -0.00267
Au1 -0.03753 -0.00011 -0.00890
Au2 0.00226 0.00003 -0.00136
Au3 -0.00407 -0.00152 0.00357
Au4 -0.00089 0.00014 0.00014
Au5 0.00011 -0.00037 0.00038
Au6 -0.00159 0.00030 -0.00046
Au7 0.00056 -0.00010 0.00009
Au8 0.00311 -0.00029 -0.00060

F19 moved by 0.00000 0.01500 0.00000; energy -174363.817755
F1 0.00109 -0.00193 0.00062
F2 0.00019 -0.00042 -0.00020
F3 0.00010 -0.00057 0.00010
F4 0.00009 0.00619 -0.00351
F5 -0.00007 0.00075 -0.00040
F6 -0.00008 -0.00073 -0.00044
F7 -0.00020 0.00003 -0.00006
F8 -0.00021 -0.00004 -0.00007
F9 -0.00075 0.00000 0.00087
F10 -0.00088 0.00008 -0.00166
F11 0.00009 0.00057 0.00009
F12 0.00183 -0.00816 -0.00962
F13 0.00223 -0.00043 0.00416
F14 -0.00472 -0.00135 -0.00744
F15 0.00023 0.00030 -0.00017
F16 0.00025 -0.00018 -0.00005
F17 0.00288 0.00802 0.00753
F18 0.00019 0.00041 -0.00020
F19 -0.00610 -0.23911 0.00514
F20 -0.00180 -0.00004 0.00042
F21 -0.00087 -0.00062 0.00300
F22 0.00027 0.00000 -0.00065
F23 -0.00132 0.00000 0.00162
F24 0.00196 0.00252 0.00107
F25 0.00393 0.02279 -0.00923
F26 -0.00005 -0.00008 -0.00025
Dy1 -0.00002 0.00002 0.00071
Dy2 0.00069 -0.00232 -0.00647
Dy3 -0.00098 -0.00002 0.00248
Dy4 -0.00066 0.00017 -0.00189
Dy5 0.00091 -0.00093 0.00717
Dy6 0.00166 0.00000 -0.00182
Au1 -0.00114 0.21911 0.01225
Au2 0.00176 -0.00008 -0.00076
Au3 0.00037 -0.00537 -0.00034
Au4 0.00115 -0.00046 -0.00050
Au5 -0.00013 0.00022 -0.00077
Au6 0.00046 0.00008 -0.00003
Au7 -0.00069 0.00047 -0.00019
Au8 -0.00164 0.00109 -0.00050

F19 moved by 0.00000 -0.01500 0.00000; energy -174363.817660
F1 -0.00073 0.00232 -0.00060
F2 0.00017 -0.00031 -0.00002
F3 0.00011 -0.00061 0.00022
F4 0.00035 -0.00527 0.00369
F5 -0.00016 -0.00034 0.00025
F6 -0.00014 0.00033 0.00028
F7 -0.00018 0.00043 -0.00012
F8 -0.00018 -0.00041 -0.00011
F9 -0.00075 0.00000 0.00087
F10 -0.00070 -0.00007 -0.00016
F11 0.00011 0.00061 0.00024
F12 -0.00125 0.00727 0.00931
F13 -0.00455 0.00062 -0.00588
F14 0.00162 0.00157 0.00515
F15 0.00029 0.00017 0.00003
F16 0.00027 -0.00030 -0.00009
F17 -0.00354 -0.00809 -0.00745
F18 0.00017 0.00031 -0.00001
F19 0.00810 0.25995 -0.00564
F20 -0.00150 0.00003 0.00072
F21 0.00122 0.00060 -0.00284
F22 0.00027 0.00000 -0.00039
F23 -0.00143 0.00000 0.00182
F24 -0.00161 -0.00294 -0.00102
F25 -0.00225 -0.02318 0.01005
F26 -0.00004 0.00008 -0.00042
Dy1 0.00001 -0.00002 0.00022
Dy2 -0.00056 0.00309 0.00449
Dy3 -0.00103 0.00001 0.00113
Dy4 -0.00061 -0.00015 -0.00039
Dy5 0.00229 0.00076 -0.00418
Dy6 0.00163 0.00000 -0.00216
Au1 0.00299 -0.24069 -0.01016
Au2 0.00208 0.00008 -0.00113
Au3 -0.00061 0.00555 0.00222
Au4 0.00029 0.00045 0.00100
Au5 0.00016 -0.00006 0.00104
Au6 -0.00044 -0.00026 0.00027
Au7 -0.00034 -0.00047 0.00037
Au8 0.00046 -0.00108 -0.00056

F19 moved by 0.00171 0.00000 0.01490; energy -174363.819057
F1 0.00065 0.00017 0.00164
F2 -0.00011 -0.00035 0.00166
F3 0.00041 -0.00040 0.00170
F4 -0.00092 0.00326 -0.00133
F5 0.00021 0.00036 0.00155
F6 0.00015 -0.00046 0.00160
F7 -0.00050 0.00018 0.00175
F8 -0.00051 -0.00017 0.00172
F9 -0.00053 0.00000 0.00285
F10 -0.00102 -0.00026 0.00094
F11 0.00042 0.00040 0.00171
F12 -0.01057 -0.01053 0.02214
F13 -0.00280 0.00638 -0.00330
F14 -0.00521 -0.00624 -0.00632
F15 0.00036 0.00014 0.00078
F16 0.00033 -0.00026 0.00067
F17 0.00363 0.00656 -0.00755
F18 -0.00011 0.00035 0.00166
F19 -0.00179 0.00359 -0.06920
F20 -0.00203 0.00000 0.00155
F21 -0.00061 -0.00017 0.00349
F22 0.00053 -0.00001 0.00145
F23 -0.00220 0.00000 0.00348
F24 0.00184 0.00090 0.00118
F25 -0.00011 0.00930 -0.01615
F26 0.00004 0.00009 0.00183
Dy1 0.00023 -0.00002 -0.00458
Dy2 -0.00089 -0.00440 0.01173
Dy3 -0.00133 0.00006 -0.00365
Dy4 -0.00027 -0.00035 -0.00682
Dy5 0.00381 0.00289 -0.00003
Dy6 0.00130 -0.00001 -0.00757
Au1 0.01756 -0.00620 0.04653
Au2 0.00295 0.00006 -0.00329
Au3 -0.00244 -0.00193 0.01408
Au4 0.00059 0.00051 0.00007
Au5 -0.00018 -0.00005 0.00058
Au6 -0.00005 -0.00077 0.00004
Au7 -0.00053 -0.00049 -0.00103
Au8 -0.00031 -0.00217 0.00247

F19 moved by -0.00171 0.00000 -0.01490; energy -174363.819071
F1 -0.00031 0.00027 -0.00160
F2 0.00047 -0.00038 -0.00186
F3 -0.00021 -0.00078 -0.00137
F4 0.00135 -0.00227 0.00135
F5 -0.00044 0.00004 -0.00169
F6 -0.00037 0.00006 -0.00174
F7 0.00011 0.00028 -0.00192
F8 0.00012 -0.00029 -0.00190
F9 -0.00097 0.00000 -0.00110
F10 -0.00056 0.00026 -0.00273
F11 -0.00021 0.00078 -0.00138
F12 0.01056 0.00926 -0.02119
F13 0.00058 -0.00655 0.00179
F14 0.00197 0.00609 0.00378
F15 0.00017 0.00033 -0.00092
F16 0.00019 -0.00022 -0.00080
F17 -0.00429 -0.00651 0.00732
F18 0.00047 0.00038 -0.00186
F19 0.00396 -0.00546 0.06810
F20 -0.00127 0.00000 -0.00040
F21 0.00098 0.00016 -0.00338
F22 0.00001 0.00001 -0.00249
F23 -0.00056 0.00000 -0.00003
F24 -0.00148 -0.00132 -0.00114
F25 0.00182 -0.00915 0.01680
F26 -0.00012 -0.00009 -0.00249
Dy1 -0.00024 0.00002 0.00547
Dy2 0.00093 0.00503 -0.01274
Dy3 -0.00069 -0.00006 0.00722
Dy4 -0.00100 0.00035 0.00451
Dy5 -0.00052 -0.00285 0.00303
Dy6 0.00199 0.00001 0.00355
Au1 -0.01527 0.00762 -0.04518
Au2 0.00090 -0.00006 0.00138
Au3 0.00216 0.00200 -0.01218
Au4 0.00082 -0.00052 0.00042
Au5 0.00020 0.00021 -0.00036
Au6 0.00006 0.00062 0.00019
Au7 -0.00048 0.00050 0.00122
Au8 -0.00081 0.00225 -0.00367

F20 moved by 0.00813 0.01260 0.00000; energy -174363.818935
F1 0.00007 0.00020 -0.00058
F2 0.00019 -0.00094 -0.00050
F3 0.00018 0.00023 -0.00008
F4 0.00033 0.00040 -0.00047
F5 -0.00021 0.00024 -0.00065
F6 -0.00021 -0.00024 -0.00064
F7 -0.00010 0.00006 -0.00077
F8 -0.00011 -0.00003 -0.00080
F9 -0.00078 0.00000 0.00015
F10 -0.00072 0.00000 -0.00154
F11 0.00085 -0.00059 0.00014
F12 0.00033 -0.00039 -0.00046
F13 -0.00146 -0.00001 -0.00124
F14 -0.00199 -0.00001 -0.00189
F15 -0.00616 -0.00208 0.00559
F16 0.00650 0.00124 -0.00407
F17 -0.00032 -0.00003 -0.00081
F18 0.00016 0.00087 -0.00037
F19 0.00081 -0.00028 0.00021
F20 -0.10418 -0.03206 0.07333
F21 0.00027 0.00000 -0.00063
F22 0.00024 -0.00001 -0.00083
F23 -0.00120 -0.01321 -0.00469
F24 0.00007 -0.00020 -0.00058
F25 0.00088 0.00022 0.00019
F26 -0.00004 0.00061 0.00143
Dy1 0.00006 -0.00049 -0.00075
Dy2 0.00013 0.00001 0.00057
Dy3 -0.00089 0.00001 0.00332
Dy4 -0.00077 0.00001 0.00078
Dy5 0.00152 0.00000 0.00333
Dy6 0.00099 -0.00026 0.00195
Au1 0.00157 0.00001 0.00135
Au2 0.10422 0.04341 -0.07227
Au3 -0.00053 0.00015 0.00124
Au4 0.00063 0.00061 -0.00064
Au5 0.00130 0.00208 -0.00133
Au6 -0.00158 0.00209 0.00316
Au7 -0.00055 -0.00065 -0.00109
Au8 0.00047 -0.00095 0.00090

F20 moved by -0.00813 -0.01260 0.00000; energy -174363.818989
F1 0.00026 0.00025 0.00060
F2 0.00016 0.00021 0.00029
F3 0.00002 -0.00142 0.00041
F4 0.00013 0.00050 0.00055
F5 -0.00002 0.00016 0.00049
F6 -0.00002 -0.00016 0.00049
F7 -0.00029 0.00040 0.00058
F8 -0.00028 -0.00043 0.00061
F9 -0.00072 0.00000 0.00159
F10 -0.00086 0.00000 -0.00027
F11 -0.00064 0.00178 0.00019
F12 0.00013 -0.00050 0.00055
F13 -0.00067 0.00001 -0.00031
F14 -0.00130 0.00001 -0.00058
F15 0.00670 0.00246 -0.00570
F16 -0.00568 -0.00154 0.00363
F17 -0.00042 0.00003 0.00067
F18 0.00020 -0.00014 0.00017
F19 0.00086 -0.00006 0.00061
F20 0.09836 0.03274 -0.06959
F21 0.00011 0.00000 0.00071
F22 0.00030 0.00001 -0.00022
F23 -0.00130 0.01296 0.00777
F24 0.00026 -0.00024 0.00061
F25 0.00079 0.00012 0.00062
F26 -0.00004 -0.00061 -0.00212
Dy1 -0.00006 0.00049 0.00170
Dy2 -0.00003 -0.00001 -0.00276
Dy3 -0.00113 -0.00001 0.00027
Dy4 -0.00050 0.00000 -0.00306
Dy5 0.00174 0.00000 -0.00036
Dy6 0.00231 0.00025 -0.00596
Au1 0.00078 -0.00001 -0.00030
Au2 -0.09840 -0.04392 0.06826
Au3 0.00029 -0.00016 0.00062
Au4 0.00083 -0.00062 0.00114
Au5 -0.00128 -0.00189 0.00161
Au6 0.00158 -0.00226 -0.00285
Au7 -0.00051 0.00066 0.00130
Au8 -0.00165 0.00097 -0.00194

F20 moved by 0.00171 0.00000 0.01490; energy -174363.818696
F1 0.00047 0.00028 0.00192
F2 0.00005 0.00077 0.00129
F3 -0.00028 -0.00295 0.00161
F4 -0.00010 0.00062 0.00173
F5 0.00021 0.00012 0.00180
F6 0.00021 -0.00012 0.00180
F7 -0.00050 0.00050 0.00196
F8 -0.00050 -0.00050 0.00196
F9 -0.00056 0.00000 0.00322
F10 -0.00103 0.00000 0.00119
F11 -0.00028 0.00295 0.00161
F12 -0.00010 -0.00062 0.00173
F13 -0.00028 0.00000 0.00045
F14 -0.00070 0.00000 0.00073
F15 0.00077 0.00477 -0.00232
F16 0.00077 -0.00477 -0.00232
F17 0.00014 0.00000 0.00244
F18 0.00005 -0.00077 0.00129
F19 0.00015 -0.00033 0.00142
F20 0.10509 0.00000 -0.12853
F21 -0.00008 0.00000 0.00219
F22 0.00043 0.00000 0.00094
F23 -0.00486 0.00000 0.00173
F24 0.00047 -0.00028 0.00192
F25 0.00015 0.00033 0.00142
F26 -0.00015 0.00000 -0.00472
Dy1 0.00023 0.00000 0.00147
Dy2 -0.00024 0.00000 -0.00640
Dy3 -0.00138 0.00000 -0.00366
Dy4 -0.00025 0.00000 -0.00727
Dy5 0.00201 0.00000 -0.00446
Dy6 0.00248 0.00000 -0.01232
Au1 -0.00006 0.00000 -0.00188
Au2 -0.09861 0.00000 0.11788
Au3 -0.00526 0.00000 -0.00025
Au4 -0.00236 0.00000 0.00237
Au5 -0.00393 -0.00705 0.00370
Au6 -0.00393 0.00705 0.00370
Au7 0.00182 0.00000 0.00413
Au8 0.00997 0.00000 0.00454

F20 moved by -0.00171 0.00000 -0.01490; energy -174363.818700
F1 -0.00014 0.00017 -0.00189
F2 0.00031 -0.00151 -0.00150
F3 0.00050 0.00177 -0.00125
F4 0.00056 0.00027 -0.00164
F5 -0.00043 0.00028 -0.00195
F6 -0.00043 -0.00028 -0.00195
F7 0.00012 -0.00005 -0.00214
F8 0.00012 0.00005 -0.00214
F9 -0.00094 0.00000 -0.00147
F10 -0.00056 0.00000 -0.00299
F11 0.00050 -0.00177 -0.00125
F12 0.00056 -0.00027 -0.00164
F13 -0.00185 0.00000 -0.00199
F14 -0.00258 0.00000 -0.00319
F15 -0.00030 -0.00441 0.00227
F16 -0.00030 0.00441 0.00227
F17 -0.00087 0.00000 -0.00259
F18 0.00031 0.00151 -0.00150
F19 0.00149 0.00000 -0.00060
F20 -0.11422 0.00000 0.13301
F21 0.00046 0.00000 -0.00211
F22 0.00011 0.00000 -0.00198
F23 0.00278 0.00000 0.00117
F24 -0.00014 -0.00017 -0.00189
F25 0.00149 0.00000 -0.00060
F26 0.00006 0.00000 0.00405
Dy1 -0.00022 0.00000 -0.00057
Dy2 0.00034 0.00000 0.00421
Dy3 -0.00064 0.00000 0.00725
Dy4 -0.00102 0.00000 0.00499
Dy5 0.00125 0.00000 0.00742
Dy6 0.00077 0.00000 0.00839
Au1 0.00240 0.00000 0.00293
Au2 0.10783 0.00000 -0.12317
Au3 0.00476 0.00000 0.00212
Au4 0.00369 0.00000 -0.00190
Au5 0.00379 0.00692 -0.00339
Au6 0.00379 -0.00692 -0.00339
Au7 -0.00276 0.00000 -0.00397
Au8 -0.01059 0.00000 -0.00541

F21 moved by 0.00813 0.01260 0.00000; energy -174363.818974
F1 0.01004 0.00014 0.00493
F2 0.00033 -0.00023 -0.00066
F3 0.00002 -0.00062 -0.00004
F4 -0.00006 0.00576 -0.00574
F5 -0.00378 0.00525 0.00409
F6 0.00630 0.01162 -0.00710
F7 -0.00120 0.00169 -0.00501
F8 0.00332 -0.00059 0.00616
F9 -0.00097 -0.00071 0.00117
F10 -0.00102 0.00392 -0.00015
F11 0.00009 0.00054 -0.00012
F12 0.00009 0.00431 0.00725
F13 -0.00109 -0.00001 -0.00086
F14 -0.00163 0.00062 -0.00118
F15 0.00024 0.00024 -0.00021
F16 0.00025 -0.00024 -0.00020
F17 -0.00064 -0.00059 -0.00014
F18 0.00010 0.00056 -0.00020
F19 0.00074 -0.00124 -0.00015
F20 -0.00157 0.00000 0.00042
F21 -0.06404 -0.05458 0.01841
F22 0.00025 0.00073 -0.00106
F23 -0.00124 0.00000 0.00144
F24 0.02495 0.01025 -0.01028
F25 0.00095 0.00021 0.00011
F26 -0.00005 0.00002 -0.00071
Dy1 -0.00004 -0.00025 0.00138
Dy2 0.00591 0.01504 -0.00570
Dy3 -0.00011 -0.00689 0.00241
Dy4 0.01879 0.02106 -0.00710
Dy5 0.00082 -0.01747 -0.00161
Dy6 0.00172 0.00200 -0.00105
Au1 0.00127 -0.00064 0.00038
Au2 0.00176 0.00002 -0.00058
Au3 -0.00015 0.00009 0.00113
Au4 0.00072 0.00000 0.00032
Au5 0.00001 0.00009 0.00020
Au6 0.00001 -0.00010 0.00019
Au7 -0.00051 0.00000 0.00034
Au8 -0.00057 0.00000 -0.00044

F21 moved by -0.00813 -0.01260 0.00000; energy -174363.818971
F1 -0.01027 0.00032 -0.00504
F2 0.00003 -0.00049 0.00046
F3 0.00018 -0.00055 0.00038
F4 0.00053 -0.00487 0.00572
F5 0.00354 -0.00488 -0.00424
F6 -0.00678 -0.01249 0.00725
F7 0.00080 -0.00119 0.00477
F8 -0.00375 0.00020 -0.00612
F9 -0.00052 0.00071 0.00062
F10 -0.00055 -0.00391 -0.00167
F11 0.00012 0.00063 0.00046
F12 0.00039 -0.00523 -0.00731
F13 -0.00104 0.00001 -0.00068
F14 -0.00166 -0.00062 -0.00130
F15 0.00028 0.00024 0.00008
F16 0.00028 -0.00024 0.00007
F17 -0.00014 0.00058 0.00002
F18 0.00025 0.00017 0.00001
F19 0.00093 0.00092 0.00097
F20 -0.00174 0.00000 0.00074
F21 0.06464 0.05454 -0.01885
F22 0.00029 -0.00073 0.00004
F23 -0.00152 0.00001 0.00202
F24 -0.02374 -0.01036 0.00982
F25 0.00072 0.00010 0.00073
F26 -0.00003 -0.00002 0.00006
Dy1 0.00003 0.00025 -0.00051
Dy2 -0.00580 -0.01509 0.00359
Dy3 -0.00193 0.00688 0.00114
Dy4 -0.02030 -0.02093 0.00553
Dy5 0.00243 0.01748 0.00470
Dy6 0.00158 -0.00198 -0.00299
Au1 0.00109 0.00065 0.00069
Au2 0.00209 -0.00002 -0.00134
Au3 -0.00011 -0.00009 0.00070
Au4 0.00070 0.00000 0.00017
Au5 0.00001 0.00009 0.00005
Au6 0.00001 -0.00008 0.00005
Au7 -0.00051 0.00000 -0.00015
Au8 -0.00056 0.00000 -0.00063

F21 moved by 0.00171 0.00000 0.01490; energy -174363.818761
F1 -0.00495 0.00876 -0.01036
F2 -0.00079 -0.00150 0.00361
F3 0.00101 0.00025 0.00405
F4 0.00317 -0.01131 0.00131
F5 -0.00363 0.01031 -0.00502
F6 -0.00363 -0.01031 -0.00502
F7 0.00353 -0.00925 0.01396
F8 0.00353 0.00925 0.01396
F9 -0.00111 0.00000 0.00568
F10 0.00034 0.00000 -0.00952
F11 0.00101 -0.00025 0.00405
F12 0.00317 0.01131 0.00131
F13 -0.00051 0.00000 0.00073
F14 -0.00156 0.00000 -0.00157
F15 0.00050 0.00011 0.00189
F16 0.00050 -0.00011 0.00189
F17 -0.00325 0.00000 0.00548
F18 -0.00079 0.00150 0.00361
F19 0.00081 0.00257 0.00372
F20 -0.00285 0.00000 0.00282
F21 0.01983 0.00000 -0.11144
F22 0.00127 0.00000 0.00273
F23 -0.00344 0.00000 0.00607
F24 -0.00495 -0.00876 -0.01036
F25 0.00081 -0.00257 0.00372
F26 0.00004 0.00000 0.00485
Dy1 0.00057 0.00000 -0.01077
Dy2 -0.00387 0.00000 0.04455
Dy3 0.00009 0.00000 0.00164
Dy4 -0.00890 0.00000 0.04189
Dy5 -0.00145 0.00000 0.02816
Dy6 0.00086 0.00000 -0.01886
Au1 0.00077 0.00000 -0.00144
Au2 0.00432 0.00000 -0.00642
Au3 -0.00011 0.00000 -0.00336
Au4 0.00060 0.00000 -0.00079
Au5 0.00001 -0.00001 -0.00089
Au6 0.00001 0.00001 -0.00089
Au7 -0.00049 0.00000 -0.00324
Au8 -0.00046 0.00000 -0.00173

F21 moved by -0.00171 0.00000 -0.01490; energy -174363.818741
F1 0.00522 -0.00831 0.01073
F2 0.00115 0.00077 -0.00386
F3 -0.00081 -0.00143 -0.00376
F4 -0.00278 0.01247 -0.00120
F5 0.00340 -0.00997 0.00479
F6 0.00340 0.00997 0.00479
F7 -0.00372 0.00952 -0.01390
F8 -0.00372 -0.00952 -0.01390
F9 -0.00040 0.00000 -0.00400
F10 -0.00194 0.00000 0.00775
F11 -0.00081 0.00143 -0.00376
F12 -0.00278 -0.01247 -0.00120
F13 -0.00161 0.00000 -0.00228
F14 -0.00171 0.00000 -0.00085
F15 0.00002 0.00036 -0.00204
F16 0.00002 -0.00036 -0.00204
F17 0.00263 0.00000 -0.00568
F18 0.00115 -0.00077 -0.00386
F19 0.00085 -0.00299 -0.00297
F20 -0.00044 0.00000 -0.00169
F21 -0.02138 0.00000 0.11521
F22 -0.00073 0.00000 -0.00383
F23 0.00071 0.00000 -0.00267
F24 0.00522 0.00831 0.01073
F25 0.00085 0.00299 -0.00297
F26 -0.00013 0.00000 -0.00557
Dy1 -0.00058 0.00000 0.01181
Dy2 0.00529 0.00000 -0.05182
Dy3 -0.00206 0.00000 0.00211
Dy4 0.00796 0.00000 -0.04355
Dy5 0.00476 0.00000 -0.02552
Dy6 0.00245 0.00000 0.01498
Au1 0.00157 0.00000 0.00244
Au2 -0.00050 0.00000 0.00457
Au3 -0.00015 0.00000 0.00526
Au4 0.00083 0.00000 0.00129
Au5 0.00000 0.00018 0.00115
Au6 0.00000 -0.00018 0.00115
Au7 -0.00053 0.00000 0.00347
Au8 -0.00066 0.00000 0.00068

F22 moved by 0.00813 0.01260 0.00000; energy -174363.818975
F1 0.00009 0.00042 0.00011
F2 0.02496 0.01011 0.01019
F3 -0.00003 0.00417 -0.00704
F4 0.00022 0.00040 0.00033
F5 -0.00112 0.00166 0.00485
F6 0.00341 -0.00057 -0.00632
F7 -0.00386 0.00528 -0.00425
F8 0.00621 0.01160 0.00694
F9 -0.00098 0.00392 0.00012
F10 -0.00101 -0.00071 -0.00119
F11 -0.00019 0.00590 0.00595
F12 0.00015 -0.00048 0.00024
F13 -0.00098 0.00000 -0.00062
F14 -0.00151 0.00000 -0.00095
F15 0.00037 0.00028 0.00023
F16 0.00017 -0.00131 0.00049
F17 -0.00038 0.00002 0.00030
F18 0.01005 0.00028 -0.00502
F19 0.00082 -0.00017 0.00054
F20 -0.00168 -0.00001 0.00067
F21 0.00016 0.00073 0.00058
F22 -0.06395 -0.05458 -0.01892
F23 -0.00136 0.00062 0.00167
F24 0.00032 -0.00009 0.00057
F25 0.00082 0.00017 0.00055
F26 -0.00031 -0.00059 -0.00027
Dy1 0.00585 0.01504 0.00507
Dy2 0.00002 -0.00025 -0.00202
Dy3 0.01841 0.02106 0.00776
Dy4 0.00027 -0.00689 -0.00176
Dy5 0.00171 0.00200 0.00053
Dy6 0.00084 -0.01747 0.00110
Au1 0.00102 0.00002 0.00015
Au2 0.00201 -0.00064 -0.00080
Au3 -0.00013 0.00000 0.00068
Au4 0.00070 0.00000 0.00015
Au5 0.00001 0.00008 0.00006
Au6 0.00001 -0.00009 0.00005
Au7 -0.00053 0.00009 -0.00010
Au8 -0.00056 0.00000 -0.00060

F22 moved by -0.00813 -0.01260 0.00000; energy -174363.818970
F1 0.00024 0.00003 -0.00010
F2 -0.02372 -0.01050 -0.00991
F3 0.00026 -0.00537 0.00751
F4 0.00024 0.00049 -0.00026
F5 0.00089 -0.00122 -0.00493
F6 -0.00367 0.00023 0.00595
F7 0.00346 -0.00485 0.00407
F8 -0.00686 -0.01252 -0.00741
F9 -0.00051 -0.00391 0.00164
F10 -0.00057 0.00071 -0.00064
F11 0.00040 -0.00473 -0.00551
F12 0.00031 -0.00041 -0.00017
F13 -0.00115 0.00000 -0.00093
F14 -0.00178 0.00000 -0.00153
F15 0.00015 0.00017 -0.00039
F16 0.00035 0.00085 -0.00064
F17 -0.00036 -0.00002 -0.00047
F18 -0.01026 0.00046 0.00494
F19 0.00085 -0.00017 0.00026
F20 -0.00162 0.00001 0.00048
F21 0.00021 -0.00073 -0.00052
F22 0.06471 0.05453 0.01840
F23 -0.00140 -0.00062 0.00178
F24 0.00001 -0.00035 -0.00055
F25 0.00085 0.00017 0.00025
F26 0.00019 0.00059 -0.00043
Dy1 -0.00585 -0.01509 -0.00424
Dy2 0.00008 0.00024 -0.00013
Dy3 -0.02066 -0.02093 -0.00489
Dy4 -0.00156 0.00688 -0.00049
Dy5 0.00156 -0.00198 0.00248
Dy6 0.00245 0.01748 -0.00522
Au1 0.00135 -0.00002 0.00091
Au2 0.00183 0.00065 -0.00111
Au3 -0.00013 0.00000 0.00118
Au4 0.00072 0.00000 0.00035
Au5 0.00001 0.00010 0.00020
Au6 0.00001 -0.00009 0.00020
Au7 -0.00049 -0.00009 0.00032
Au8 -0.00057 0.00000 -0.00046

F22 moved by 0.00171 0.00000 0.01490; energy -174363.818615
F1 0.00115 -0.00090 0.00391
F2 0.01263 0.01041 -0.00975
F3 -0.00301 -0.01273 0.00106
F4 -0.00070 0.00129 0.00407
F5 -0.00312 0.00989 0.01351
F6 -0.00312 -0.00989 0.01351
F7 0.00391 -0.01138 -0.00433
F8 0.00391 0.01138 -0.00433
F9 -0.00199 0.00000 -0.00810
F10 -0.00054 0.00000 0.00386
F11 -0.00301 0.01273 0.00106
F12 -0.00070 -0.00129 0.00407
F13 0.00019 0.00000 0.00156
F14 0.00050 0.00000 0.00328
F15 0.00028 0.00331 0.00349
F16 0.00028 -0.00331 0.00349
F17 -0.00046 0.00000 0.00533
F18 0.01263 -0.01041 -0.00975
F19 0.00059 -0.00030 0.00244
F20 -0.00221 0.00000 0.00212
F21 -0.00082 0.00000 0.00358
F22 -0.04808 0.00000 -0.12399
F23 -0.00143 0.00000 0.00130
F24 0.00115 0.00090 0.00391
F25 0.00059 0.00030 0.00244
F26 0.00284 0.00000 0.00530
Dy1 0.00775 0.00000 0.05360
Dy2 -0.00054 0.00000 -0.01285
Dy3 0.01524 0.00000 0.04682
Dy4 -0.00131 0.00000 -0.00173
Dy5 0.00247 0.00000 -0.01592
Dy6 0.00443 0.00000 0.02634
Au1 -0.00131 0.00000 -0.00516
Au2 0.00235 0.00000 -0.00279
Au3 -0.00016 0.00000 -0.00256
Au4 0.00060 0.00000 -0.00101
Au5 0.00001 -0.00001 -0.00093
Au6 0.00001 0.00001 -0.00093
Au7 -0.00055 0.00000 -0.00433
Au8 -0.00045 0.00000 -0.00160

F22 moved by -0.00171 0.00000 -0.01490; energy -174363.818652
F1 -0.00082 0.00134 -0.00384
F2 -0.01208 -0.01105 0.00921
F3 0.00313 0.01129 -0.00079
F4 0.00116 -0.00039 -0.00395
F5 0.00307 -0.00965 -0.01382
F6 0.00307 0.00965 -0.01382
F7 -0.00433 0.01185 0.00420
F8 -0.00433 -0.01185 0.00420
F9 0.00048 0.00000 0.00981
F10 -0.00106 0.00000 -0.00559
F11 0.00313 -0.01129 -0.00079
F12 0.00116 0.00039 -0.00395
F13 -0.00230 0.00000 -0.00309
F14 -0.00377 0.00000 -0.00570
F15 0.00023 -0.00274 -0.00356
F16 0.00023 0.00274 -0.00356
F17 -0.00028 0.00000 -0.00542
F18 -0.01208 0.01105 0.00921
F19 0.00108 -0.00004 -0.00161
F20 -0.00109 0.00000 -0.00097
F21 0.00120 0.00000 -0.00344
F22 0.04742 0.00000 0.11853
F23 -0.00130 0.00000 0.00207
F24 -0.00082 -0.00134 -0.00384
F25 0.00108 0.00004 -0.00161
F26 -0.00283 0.00000 -0.00593
Dy1 -0.00636 0.00000 -0.04687
Dy2 0.00064 0.00000 0.01053
Dy3 -0.01811 0.00000 -0.04394
Dy4 0.00007 0.00000 -0.00072
Dy5 0.00081 0.00000 0.01875
Dy6 -0.00110 0.00000 -0.03001
Au1 0.00364 0.00000 0.00615
Au2 0.00148 0.00000 0.00095
Au3 -0.00010 0.00000 0.00438
Au4 0.00082 0.00000 0.00149
Au5 0.00001 0.00018 0.00117
Au6 0.00001 -0.00018 0.00117
Au7 -0.00048 0.00000 0.00447
Au8 -0.00068 0.00000 0.00053

F23 moved by 0.00813 0.01260 0.00000; energy -174363.818883
F1 0.00001 0.00019 -0.00097
F2 -0.00001 0.00175 0.00367
F3 0.01007 0.00491 -0.00462
F4 0.00040 0.00035 -0.00081
F5 -0.00022 0.00036 -0.00098
F6 -0.00028 -0.00030 -0.00095
F7 -0.00014 -0.00106 -0.00188
F8 0.00003 0.00048 -0.00162
F9 -0.00077 -0.00037 -0.00003
F10 -0.00069 -0.00003 -0.00193
F11 0.00887 0.00044 0.00407
F12 0.00040 -0.00035 -0.00081
F13 -0.00141 -0.00001 -0.00132
F14 -0.00209 0.00000 -0.00220
F15 0.00478 0.00067 -0.00268
F16 -0.00542 -0.00311 0.00643
F17 -0.00037 -0.00001 -0.00134
F18 -0.00007 0.00475 -0.00408
F19 0.00091 -0.00014 -0.00005
F20 -0.00175 -0.01294 -0.00129
F21 0.00032 0.00000 -0.00110
F22 0.00028 0.00062 -0.00056
F23 -0.11920 -0.03207 0.07835
F24 0.00001 -0.00019 -0.00098
F25 0.00090 0.00014 -0.00005
F26 -0.00013 0.00292 0.00230
Dy1 0.00027 -0.00955 -0.00347
Dy2 0.00018 0.00000 0.00171
Dy3 -0.00074 -0.00139 0.00373
Dy4 -0.00102 0.00007 0.00215
Dy5 0.00144 -0.00002 0.00448
Dy6 0.00204 0.00578 -0.00073
Au1 0.00171 0.00000 0.00176
Au2 0.10224 0.03929 -0.07361
Au3 0.00003 0.00001 0.00174
Au4 0.00087 0.00000 0.00007
Au5 0.00004 0.00023 -0.00004
Au6 0.00008 -0.00018 0.00019
Au7 -0.00085 -0.00128 -0.00240
Au8 -0.00070 0.00003 -0.00016

F23 moved by -0.00813 -0.01260 0.00000; energy -174363.818906
F1 0.00032 0.00026 0.00101
F2 0.00038 -0.00247 -0.00392
F3 -0.00948 -0.00602 0.00473
F4 0.00006 0.00054 0.00090
F5 0.00000 0.00004 0.00084
F6 0.00006 -0.00010 0.00081
F7 -0.00025 0.00151 0.00169
F8 -0.00041 -0.00095 0.00147
F9 -0.00074 0.00037 0.00181
F10 -0.00090 0.00003 0.00014
F11 -0.00901 0.00068 -0.00385
F12 0.00006 -0.00055 0.00090
F13 -0.00072 0.00000 -0.00022
F14 -0.00119 0.00000 -0.00026
F15 -0.00449 -0.00031 0.00277
F16 0.00593 0.00276 -0.00662
F17 -0.00037 0.00000 0.00121
F18 0.00043 -0.00400 0.00380
F19 0.00076 -0.00020 0.00087
F20 -0.00186 0.01323 0.00289
F21 0.00005 0.00000 0.00120
F22 0.00025 -0.00062 -0.00049
F23 0.11877 0.03119 -0.07732
F24 0.00032 -0.00026 0.00102
F25 0.00076 0.00020 0.00087
F26 0.00007 -0.00290 -0.00301
Dy1 -0.00024 0.00960 0.00452
Dy2 -0.00008 0.00000 -0.00394
Dy3 -0.00128 0.00139 -0.00016
Dy4 -0.00025 -0.00007 -0.00448
Dy5 0.00183 0.00001 -0.00155
Dy6 0.00128 -0.00580 -0.00322
Au1 0.00064 0.00001 -0.00073
Au2 -0.10027 -0.03877 0.07380
Au3 -0.00029 -0.00001 0.00009
Au4 0.00055 0.00001 0.00042
Au5 -0.00002 -0.00005 0.00028
Au6 -0.00006 -0.00001 0.00003
Au7 -0.00017 0.00127 0.00259
Au8 -0.00043 -0.00003 -0.00091

F23 moved by 0.00171 0.00000 0.01490; energy -174363.818510
F1 0.00073 0.00038 0.00365
F2 0.00128 0.00672 0.00214
F3 -0.00323 -0.00986 -0.00433
F4 -0.00039 0.00079 0.00315
F5 0.00044 -0.00029 0.00322
F6 0.00044 0.00029 0.00322
F7 -0.00054 0.00302 0.00516
F8 -0.00054 -0.00302 0.00516
F9 -0.00144 0.00000 0.00542
F10 -0.00121 0.00000 0.00287
F11 -0.00323 0.00986 -0.00433
F12 -0.00039 -0.00079 0.00315
F13 0.00006 0.00000 0.00120
F14 0.00002 0.00000 0.00229
F15 0.00077 -0.00562 -0.00465
F16 0.00077 0.00562 -0.00465
F17 -0.00042 0.00000 0.00448
F18 0.00128 -0.00672 0.00214
F19 0.00058 -0.00026 0.00208
F20 -0.01332 0.00000 0.00194
F21 -0.00031 0.00000 0.00420
F22 0.00017 0.00000 -0.00088
F23 0.11862 0.00000 -0.15887
F24 0.00073 -0.00038 0.00365
F25 0.00058 0.00026 0.00208
F26 0.00024 0.00000 -0.01025
Dy1 -0.00144 0.00000 0.02078
Dy2 -0.00044 0.00000 -0.01136
Dy3 -0.00178 0.00000 -0.00584
Dy4 0.00035 0.00000 -0.01350
Dy5 0.00234 0.00000 -0.00949
Dy6 -0.00027 0.00000 0.01288
Au1 -0.00082 0.00000 -0.00403
Au2 -0.09934 0.00000 0.13726
Au3 -0.00069 0.00000 -0.00202
Au4 0.00011 0.00000 0.00008
Au5 0.00007 0.00020 -0.00092
Au6 0.00007 -0.00020 -0.00092
Au7 0.00029 0.00000 0.00619
Au8 -0.00015 0.00000 -0.00236

F23 moved by -0.00171 0.00000 -0.01490; energy -174363.818463
F1 -0.00041 0.00006 -0.00367
F2 -0.00095 -0.00762 -0.00237
F3 0.00350 0.00883 0.00487
F4 0.00086 0.00010 -0.00311
F5 -0.00067 0.00070 -0.00341
F6 -0.00067 -0.00070 -0.00341
F7 0.00015 -0.00265 -0.00544
F8 0.00015 0.00265 -0.00544
F9 -0.00001 0.00000 -0.00375
F10 -0.00037 0.00000 -0.00472
F11 0.00350 -0.00883 0.00487
F12 0.00086 -0.00010 -0.00311
F13 -0.00220 0.00000 -0.00277
F14 -0.00333 0.00000 -0.00480
F15 -0.00019 0.00613 0.00453
F16 -0.00019 -0.00613 0.00453
F17 -0.00032 0.00000 -0.00469
F18 -0.00095 0.00762 -0.00237
F19 0.00109 -0.00007 -0.00129
F20 0.00950 0.00000 -0.00037
F21 0.00069 0.00000 -0.00418
F22 0.00037 0.00000 -0.00012
F23 -0.11665 0.00000 0.16122
F24 -0.00041 -0.00006 -0.00367
F25 0.00109 0.00007 -0.00129
F26 -0.00033 0.00000 0.00966
Dy1 0.00144 0.00000 -0.02018
Dy2 0.00054 0.00000 0.00930
Dy3 -0.00022 0.00000 0.00948
Dy4 -0.00164 0.00000 0.01141
Dy5 0.00092 0.00000 0.01260
Dy6 0.00443 0.00000 -0.01915
Au1 0.00319 0.00000 0.00513
Au2 0.09791 0.00000 -0.13619
Au3 0.00041 0.00000 0.00391
Au4 0.00130 0.00000 0.00042
Au5 -0.00004 -0.00002 0.00115
Au6 -0.00004 0.00002 0.00115
Au7 -0.00131 0.00000 -0.00602
Au8 -0.00097 0.00000 0.00130

F26 moved by 0.00813 0.01260 0.00000; energy -174363.819184
F1 0.00018 0.00021 0.00005
F2 -0.00084 0.00051 -0.00478
F3 -0.00222 0.00267 0.00312
F4 0.00022 0.00046 0.00008
F5 -0.00012 0.00024 0.00006
F6 -0.00007 -0.00031 -0.00002
F7 -0.00010 0.00023 -0.00037
F8 -0.00032 0.00008 0.00007
F9 -0.00072 0.00066 0.00057
F10 -0.00080 0.00000 -0.00082
F11 0.00567 0.00768 -0.00709
F12 0.00021 -0.00046 0.00010
F13 -0.00101 -0.00003 -0.00104
F14 -0.00165 -0.00001 -0.00122
F15 0.00637 0.00527 0.00405
F16 0.01126 0.00820 -0.00633
F17 -0.00036 0.00018 -0.00001
F18 0.00264 0.00050 0.00668
F19 0.00086 -0.00024 0.00052
F20 -0.00166 0.00061 0.00053
F21 0.00018 0.00002 0.00008
F22 0.00002 -0.00059 0.00103
F23 -0.00149 0.00290 0.00190
F24 0.00017 -0.00020 0.00006
F25 0.00089 0.00010 0.00036
F26 -0.03978 -0.03577 0.00301
Dy1 0.01506 0.01872 0.00262
Dy2 0.00004 -0.00004 -0.00125
Dy3 -0.00101 0.00180 0.00153
Dy4 -0.00063 -0.00020 -0.00112
Dy5 0.00165 0.00004 0.00130
Dy6 0.00247 -0.00624 -0.00139
Au1 0.00128 0.00014 0.00053
Au2 0.00311 -0.01049 -0.00162
Au3 0.00005 -0.00086 0.00076
Au4 0.00309 -0.00073 0.00007
Au5 -0.00026 0.00157 0.00182
Au6 -0.00053 0.00117 -0.00138
Au7 -0.00051 0.00223 -0.00204
Au8 -0.00131 0.00000 -0.00042

F26 moved by -0.00813 -0.01260 0.00000; energy -174363.819199
F1 0.00015 0.00024 -0.00004
F2 0.00121 -0.00127 0.00462
F3 0.00241 -0.00381 -0.00279
F4 0.00024 0.00043 -0.00001
F5 -0.00010 0.00016 -0.00023
F6 -0.00015 -0.00008 -0.00015
F7 -0.00029 0.00023 0.00017
F8 -0.00006 -0.00053 -0.00027
F9 -0.00078 -0.00066 0.00116
F10 -0.00078 0.00000 -0.00100
F11 -0.00528 -0.00617 0.00718
F12 0.00025 -0.00043 -0.00003
F13 -0.00112 0.00003 -0.00051
F14 -0.00164 0.00001 -0.00127
F15 -0.00548 -0.00473 -0.00406
F16 -0.01122 -0.00888 0.00647
F17 -0.00038 -0.00018 -0.00016
F18 -0.00223 0.00019 -0.00707
F19 0.00081 -0.00010 0.00028
F20 -0.00166 -0.00061 0.00064
F21 0.00020 -0.00002 -0.00001
F22 0.00052 0.00058 -0.00212
F23 -0.00129 -0.00292 0.00156
F24 0.00015 -0.00025 -0.00005
F25 0.00078 0.00024 0.00045
F26 0.03970 0.03559 -0.00250
Dy1 -0.01520 -0.01869 -0.00226
Dy2 0.00006 0.00004 -0.00090
Dy3 -0.00101 -0.00182 0.00211
Dy4 -0.00065 0.00021 -0.00112
Dy5 0.00162 -0.00004 0.00171
Dy6 0.00084 0.00623 -0.00257
Au1 0.00109 -0.00014 0.00054
Au2 0.00077 0.01052 -0.00034
Au3 -0.00031 0.00087 0.00110
Au4 -0.00168 0.00073 0.00039
Au5 0.00030 -0.00136 -0.00158
Au6 0.00054 -0.00138 0.00163
Au7 -0.00047 -0.00220 0.00165
Au8 0.00018 0.00000 -0.00065

F26 moved by 0.00171 0.00000 0.01490; energy -174363.818566
F1 0.00096 0.00024 0.00480
F2 0.00260 -0.01052 0.01586
F3 -0.00252 0.01107 -0.00289
F4 -0.00062 0.00094 0.00427
F5 0.00089 0.00051 0.00497
F6 0.00089 -0.00051 0.00497
F7 -0.00141 -0.00112 0.00424
F8 -0.00141 0.00112 0.00424
F9 0.00036 0.00000 0.00473
F10 -0.00147 0.00000 0.00472
F11 -0.00252 -0.01107 -0.00289
F12 -0.00062 -0.00094 0.00427
F13 0.00031 0.00000 0.00185
F14 0.00071 0.00000 0.00365
F15 -0.00044 0.00729 -0.00814
F16 -0.00044 -0.00729 -0.00814
F17 -0.00051 0.00000 0.00562
F18 0.00260 0.01052 0.01586
F19 0.00066 -0.00008 0.00261
F20 0.00162 0.00000 -0.00423
F21 -0.00053 0.00000 0.00537
F22 0.00037 0.00000 0.00545
F23 0.00351 0.00000 -0.00880
F24 0.00096 -0.00024 0.00480
F25 0.00066 0.00008 0.00261
F26 -0.00277 0.00000 -0.13416
Dy1 0.00292 0.00000 0.02806
Dy2 -0.00061 0.00000 -0.01473
Dy3 -0.00167 0.00000 -0.01719
Dy4 0.00029 0.00000 -0.01539
Dy5 0.00257 0.00000 -0.01386
Dy6 0.00211 0.00000 -0.00156
Au1 -0.00160 0.00000 -0.00568
Au2 -0.00445 0.00000 0.01593
Au3 0.00061 0.00000 -0.00289
Au4 0.00319 0.00000 0.00255
Au5 -0.00043 -0.00293 0.00096
Au6 -0.00043 0.00293 0.00096
Au7 -0.00268 0.00000 0.08719
Au8 -0.00162 0.00000 0.00000

F26 moved by -0.00171 0.00000 -0.01490; energy -174363.818632
F1 -0.00062 0.00021 -0.00473
F2 -0.00243 0.01002 -0.01639
F3 0.00274 -0.01221 0.00330
F4 0.00107 -0.00004 -0.00415
F5 -0.00110 -0.00011 -0.00508
F6 -0.00110 0.00011 -0.00508
F7 0.00102 0.00158 -0.00439
F8 0.00102 -0.00158 -0.00439
F9 -0.00186 0.00000 -0.00294
F10 -0.00012 0.00000 -0.00648
F11 0.00274 0.01221 0.00330
F12 0.00107 0.00004 -0.00415
F13 -0.00242 0.00000 -0.00338
F14 -0.00397 0.00000 -0.00607
F15 0.00103 -0.00684 0.00779
F16 0.00103 0.00684 0.00779
F17 -0.00023 0.00000 -0.00572
F18 -0.00243 -0.01002 -0.01639
F19 0.00100 -0.00025 -0.00177
F20 -0.00488 0.00000 0.00531
F21 0.00090 0.00000 -0.00524
F22 0.00018 0.00000 -0.00641
F23 -0.00619 0.00000 0.01216
F24 -0.00062 -0.00021 -0.00473
F25 0.00100 0.00025 -0.00177
F26 0.00385 0.00000 0.12779
Dy1 -0.00348 0.00000 -0.02803
Dy2 0.00071 0.00000 0.01241
Dy3 -0.00036 0.00000 0.02067
Dy4 -0.00155 0.00000 0.01298
Dy5 0.00071 0.00000 0.01669
Dy6 0.00113 0.00000 -0.00259
Au1 0.00394 0.00000 0.00667
Au2 0.00820 0.00000 -0.01773
Au3 -0.00086 0.00000 0.00470
Au4 -0.00168 0.00000 -0.00195
Au5 0.00043 0.00307 -0.00062
Au6 0.00043 -0.00307 -0.00062
Au7 0.00126 0.00000 -0.07977
Au8 0.00045 0.00000 -0.00103

Dy1 moved by 0.00813 0.01260 0.00000; energy -174363.817692
F1 0.00020 0.00018 0.00035
F2 0.02463 0.02976 -0.01155
F3 0.02696 0.07156 0.00608
F4 0.00018 0.00049 0.00029
F5 0.00061 0.00063 -0.00048
F6 0.00003 0.00052 0.00036
F7 -0.00213 -0.00224 0.00362
F8 -0.00024 -0.00178 -0.00209
F9 0.00020 -0.00792 0.00038
F10 -0.00107 0.00003 -0.00015
F11 -0.01210 0.04105 -0.00496
F12 0.00020 -0.00047 0.00030
F13 -0.00099 0.00001 -0.00060
F14 -0.00151 0.00000 -0.00095
F15 0.00110 -0.00219 -0.00327
F16 0.00260 -0.00238 0.00483
F17 -0.00038 -0.00004 0.00029
F18 -0.00397 0.01362 -0.00878
F19 0.00081 -0.00016 0.00052
F20 -0.00158 -0.00049 0.00067
F21 0.00015 -0.00025 0.00036
F22 0.00610 0.01506 0.00258
F23 -0.00106 -0.00960 0.00080
F24 0.00020 -0.00028 0.00023
F25 0.00081 0.00020 0.00055
F26 0.01518 0.01868 0.00005
Dy1 -0.07347 -0.25126 0.01834
Dy2 0.00001 0.00008 -0.00191
Dy3 0.00283 -0.02395 -0.00710
Dy4 -0.00041 0.00283 -0.00194
Dy5 0.00168 -0.00048 0.00072
Dy6 0.01264 0.07587 0.00343
Au1 0.00101 -0.00002 0.00015
Au2 -0.00063 0.03968 -0.00215
Au3 -0.00016 0.00016 0.00071
Au4 0.00067 -0.00022 0.00019
Au5 0.00008 0.00018 -0.00006
Au6 -0.00004 0.00000 0.00014
Au7 0.00133 -0.00672 0.00070
Au8 -0.00049 -0.00016 -0.00063

Dy1 moved by -0.00813 -0.01260 0.00000; energy -174363.817668
F1 0.00013 0.00028 -0.00032
F2 -0.02178 -0.02824 0.00894
F3 -0.02962 -0.08151 -0.00680
F4 0.00029 0.00040 -0.00020
F5 -0.00083 -0.00027 0.00030
F6 -0.00025 -0.00088 -0.00053
F7 0.00173 0.00277 -0.00376
F8 -0.00012 0.00125 0.00192
F9 -0.00171 0.00791 0.00154
F10 -0.00052 -0.00003 -0.00166
F11 0.01055 -0.03648 0.00478
F12 0.00026 -0.00042 -0.00022
F13 -0.00114 -0.00001 -0.00094
F14 -0.00178 0.00000 -0.00152
F15 -0.00057 0.00302 0.00352
F16 -0.00211 0.00148 -0.00468
F17 -0.00036 0.00004 -0.00043
F18 0.00463 -0.01316 0.00854
F19 0.00085 -0.00018 0.00029
F20 -0.00170 0.00049 0.00043
F21 0.00022 0.00025 -0.00027
F22 -0.00560 -0.01507 -0.00376
F23 -0.00157 0.00955 0.00242
F24 0.00013 -0.00018 -0.00020
F25 0.00085 0.00014 0.00026
F26 -0.01509 -0.01872 0.00004
Dy1 0.07536 0.25518 -0.01463
Dy2 0.00008 -0.00008 -0.00029
Dy3 -0.00488 0.02379 0.01078
Dy4 -0.00087 -0.00282 -0.00043
Dy5 0.00159 0.00047 0.00227
Dy6 -0.00949 -0.07601 -0.00796
Au1 0.00134 0.00002 0.00089
Au2 0.00435 -0.03976 0.00081
Au3 -0.00010 -0.00016 0.00114
Au4 0.00075 0.00022 0.00029
Au5 -0.00006 -0.00001 0.00032
Au6 0.00006 -0.00017 0.00011
Au7 -0.00236 0.00672 -0.00058
Au8 -0.00064 0.00016 -0.00042

Dy1 moved by 0.00171 0.00000 0.01490; energy -174363.817685
F1 -0.00172 0.00078 -0.01055
F2 -0.02049 -0.00657 0.03674
F3 0.01306 0.02179 0.03331
F4 0.00222 -0.00096 -0.00958
F5 -0.00239 -0.00312 -0.01323
F6 -0.00239 0.00312 -0.01323
F7 0.00058 0.00860 -0.00491
F8 0.00058 -0.00860 -0.00491
F9 -0.00171 0.00000 0.00131
F10 0.00058 0.00000 -0.01438
F11 0.01306 -0.02179 0.03331
F12 0.00222 0.00096 -0.00958
F13 -0.00411 0.00000 -0.00640
F14 -0.00676 0.00000 -0.01206
F15 0.00157 -0.00490 0.01311
F16 0.00157 0.00490 0.01311
F17 -0.00005 0.00000 -0.01350
F18 -0.02049 0.00657 0.03674
F19 0.00138 0.00009 -0.00464
F20 -0.00391 0.00000 0.00191
F21 0.00191 0.00000 -0.01137
F22 0.00929 0.00000 0.04635
F23 -0.00865 0.00000 0.02288
F24 -0.00172 -0.00078 -0.01055
F25 0.00138 -0.00009 -0.00464
F26 0.00806 0.00000 0.02755
Dy1 0.01331 0.00000 -0.25584
Dy2 0.00152 0.00000 0.02938
Dy3 -0.00406 0.00000 0.05674
Dy4 -0.00234 0.00000 0.02553
Dy5 -0.00051 0.00000 0.03735
Dy6 -0.00445 0.00000 -0.04179
Au1 0.00719 0.00000 0.01439
Au2 0.00521 0.00000 -0.02680
Au3 -0.00043 0.00000 0.00960
Au4 0.00065 0.00000 0.00482
Au5 0.00003 0.00032 0.00252
Au6 0.00003 -0.00032 0.00252
Au7 0.00130 0.00000 0.01730
Au8 -0.00052 0.00000 0.00151

Dy1 moved by -0.00171 0.00000 -0.01490; energy -174363.817650
F1 0.00205 -0.00035 0.01061
F2 0.02201 0.00665 -0.03771
F3 -0.01268 -0.02284 -0.03258
F4 -0.00177 0.00186 0.00969
F5 0.00218 0.00357 0.01314
F6 0.00218 -0.00357 0.01314
F7 -0.00094 -0.00825 0.00465
F8 -0.00094 0.00825 0.00465
F9 0.00019 0.00000 0.00029
F10 -0.00217 0.00000 0.01263
F11 -0.01268 0.02284 -0.03258
F12 -0.00177 -0.00186 0.00969
F13 0.00197 0.00000 0.00485
F14 0.00352 0.00000 0.00966
F15 -0.00101 0.00611 -0.01187
F16 -0.00101 -0.00611 -0.01187
F17 -0.00069 0.00000 0.01341
F18 0.02201 -0.00665 -0.03771
F19 0.00029 -0.00040 0.00547
F20 0.00055 0.00000 -0.00070
F21 -0.00154 0.00000 0.01147
F22 -0.01028 0.00000 -0.05351
F23 0.00590 0.00000 -0.01941
F24 0.00205 0.00035 0.01061
F25 0.00029 0.00040 0.00547
F26 -0.00726 0.00000 -0.02752
Dy1 -0.01575 0.00000 0.26032
Dy2 -0.00142 0.00000 -0.03168
Dy3 0.00223 0.00000 -0.05363
Dy4 0.00107 0.00000 -0.02779
Dy5 0.00378 0.00000 -0.03451
Dy6 0.00786 0.00000 0.03841
Au1 -0.00487 0.00000 -0.01339
Au2 -0.00138 0.00000 0.02461
Au3 0.00015 0.00000 -0.00777
Au4 0.00077 0.00000 -0.00432
Au5 -0.00001 -0.00015 -0.00228
Au6 -0.00001 0.00015 -0.00228
Au7 -0.00226 0.00000 -0.01712
Au8 -0.00061 0.00000 -0.00257

Dy2 moved by 0.00813 0.01260 0.00000; energy -174363.817692
F1 -0.00399 0.01349 0.00869
F2 0.00021 -0.00042 -0.00032
F3 0.00007 -0.00061 -0.00010
F4 -0.01197 0.04089 0.00516
F5 -0.00205 -0.00227 -0.00379
F6 -0.00016 -0.00175 0.00192
F7 0.00053 0.00066 0.00031
F8 -0.00006 0.00049 -0.00053
F9 -0.00102 0.00003 0.00012
F10 0.00016 -0.00791 -0.00040
F11 0.00005 0.00063 -0.00008
F12 0.02708 0.07168 -0.00587
F13 -0.00099 -0.00049 -0.00087
F14 -0.00132 -0.00961 -0.00031
F15 0.00024 0.00026 -0.00022
F16 0.00024 -0.00023 -0.00018
F17 0.01485 0.01868 -0.00046
F18 0.00021 0.00032 -0.00044
F19 0.00316 -0.00232 -0.00449
F20 -0.00157 0.00001 0.00041
F21 0.00602 0.01506 -0.00305
F22 0.00024 -0.00025 -0.00084
F23 -0.00124 0.00000 0.00144
F24 0.02461 0.02991 0.01147
F25 0.00169 -0.00226 0.00361
F26 -0.00005 -0.00004 -0.00069
Dy1 -0.00004 0.00008 0.00127
Dy2 -0.07341 -0.25123 -0.01902
Dy3 -0.00078 0.00283 0.00259
Dy4 0.00321 -0.02395 0.00776
Dy5 0.01263 0.07587 -0.00395
Dy6 0.00169 -0.00048 -0.00123
Au1 -0.00138 0.03970 0.00172
Au2 0.00175 -0.00002 -0.00058
Au3 0.00172 -0.00671 0.00034
Au4 0.00079 -0.00016 0.00035
Au5 -0.00004 0.00017 0.00010
Au6 0.00008 0.00001 0.00031
Au7 -0.00054 0.00016 0.00031
Au8 -0.00060 -0.00022 -0.00047

Dy2 moved by -0.00813 -0.01260 0.00000; energy -174363.817668
F1 0.00462 -0.01331 -0.00863
F2 0.00014 -0.00032 0.00011
F3 0.00014 -0.00056 0.00043
F4 0.01067 -0.03661 -0.00457
F5 0.00181 0.00274 0.00359
F6 -0.00004 0.00127 -0.00209
F7 -0.00091 -0.00024 -0.00047
F8 -0.00033 -0.00091 0.00037
F9 -0.00047 -0.00003 0.00164
F10 -0.00175 0.00791 -0.00156
F11 0.00016 0.00054 0.00041
F12 -0.02950 -0.08135 0.00701
F13 -0.00112 0.00049 -0.00063
F14 -0.00184 0.00955 -0.00194
F15 0.00028 0.00021 0.00008
F16 0.00028 -0.00025 0.00005
F17 -0.01542 -0.01873 -0.00046
F18 0.00015 0.00042 0.00023
F19 -0.00152 0.00156 0.00502
F20 -0.00173 -0.00001 0.00074
F21 -0.00568 -0.01507 0.00327
F22 0.00030 0.00025 -0.00021
F23 -0.00151 0.00000 0.00201
F24 -0.02180 -0.02810 -0.00904
F25 -0.00002 0.00296 -0.00319
F26 -0.00003 0.00004 0.00002
Dy1 0.00003 -0.00008 -0.00035
Dy2 0.07541 0.25515 0.01403
Dy3 -0.00124 -0.00282 0.00109
Dy4 -0.00450 0.02380 -0.01013
Dy5 -0.00950 -0.07602 0.00745
Dy6 0.00161 0.00047 -0.00279
Au1 0.00360 -0.03977 -0.00123
Au2 0.00209 0.00002 -0.00132
Au3 -0.00198 0.00671 0.00158
Au4 0.00064 0.00016 0.00013
Au5 0.00005 0.00000 0.00014
Au6 -0.00006 -0.00019 -0.00007
Au7 -0.00048 -0.00016 -0.00012
Au8 -0.00053 0.00022 -0.00058

Dy2 moved by 0.00171 0.00000 0.01490; energy -174363.817533
F1 0.02631 -0.01043 0.04193
F2 0.00208 0.00020 -0.01082
F3 -0.00192 -0.00202 -0.00960
F4 -0.00899 0.01466 0.03253
F5 -0.00128 -0.00849 -0.00518
F6 -0.00128 0.00849 -0.00518
F7 0.00228 0.00354 -0.01332
F8 0.00228 -0.00354 -0.01332
F9 -0.00224 0.00000 -0.01299
F10 0.00056 0.00000 -0.00008
F11 -0.00192 0.00202 -0.00960
F12 -0.00899 -0.01466 0.03253
F13 0.00117 0.00000 0.00045
F14 0.00575 0.00000 0.02025
F15 -0.00030 0.00047 -0.00519
F16 -0.00030 -0.00047 -0.00519
F17 -0.00175 0.00000 0.02716
F18 0.00208 -0.00020 -0.01082
F19 0.00022 -0.00590 0.01194
F20 0.00141 0.00000 -0.00512
F21 -0.00784 0.00000 0.05127
F22 -0.00147 0.00000 -0.01209
F23 0.00384 0.00000 -0.00930
F24 0.02631 0.01043 0.04193
F25 0.00022 0.00590 0.01194
F26 -0.00036 0.00000 -0.01397
Dy1 -0.00150 0.00000 0.03138
Dy2 -0.04731 0.00000 -0.26845
Dy3 0.00078 0.00000 0.02878
Dy4 0.00427 0.00000 0.05814
Dy5 0.01256 0.00000 -0.04131
Dy6 0.00380 0.00000 0.03433
Au1 -0.00318 0.00000 -0.02443
Au2 -0.00420 0.00000 0.01312
Au3 -0.00108 0.00000 0.01787
Au4 0.00071 0.00000 0.00234
Au5 0.00000 0.00032 0.00256
Au6 0.00000 -0.00032 0.00256
Au7 -0.00022 0.00000 0.00888
Au8 -0.00050 0.00000 0.00405

Dy2 moved by -0.00171 0.00000 -0.01490; energy -174363.817596
F1 -0.02417 0.00940 -0.04050
F2 -0.00172 -0.00093 0.01058
F3 0.00211 0.00083 0.00990
F4 0.00962 -0.01409 -0.03270
F5 0.00107 0.00878 0.00510
F6 0.00107 -0.00878 0.00510
F7 -0.00265 -0.00304 0.01308
F8 -0.00265 0.00304 0.01308
F9 0.00073 0.00000 0.01467
F10 -0.00215 0.00000 -0.00158
F11 0.00211 -0.00083 0.00990
F12 0.00962 0.01409 -0.03270
F13 -0.00335 0.00000 -0.00205
F14 -0.00902 0.00000 -0.02273
F15 0.00082 -0.00002 0.00503
F16 0.00082 0.00002 0.00503
F17 0.00080 0.00000 -0.02793
F18 -0.00172 0.00093 0.01058
F19 0.00149 0.00484 -0.01248
F20 -0.00472 0.00000 0.00627
F21 0.00678 0.00000 -0.04574
F22 0.00201 0.00000 0.01103
F23 -0.00655 0.00000 0.01267
F24 -0.02417 -0.00940 -0.04050
F25 0.00149 -0.00484 -0.01248
F26 0.00028 0.00000 0.01325
Dy1 0.00149 0.00000 -0.03035
Dy2 0.04451 0.00000 0.26150
Dy3 -0.00281 0.00000 -0.02520
Dy4 -0.00525 0.00000 -0.05980
Dy5 -0.00909 0.00000 0.04365
Dy6 -0.00050 0.00000 -0.03820
Au1 0.00553 0.00000 0.02575
Au2 0.00802 0.00000 -0.01499
Au3 0.00083 0.00000 -0.01600
Au4 0.00071 0.00000 -0.00184
Au5 0.00002 -0.00015 -0.00231
Au6 0.00002 0.00015 -0.00231
Au7 -0.00081 0.00000 -0.00866
Au8 -0.00064 0.00000 -0.00513

Dy3 moved by 0.00813 0.01260 0.00000; energy -174363.817703
F1 0.00020 -0.00114 0.00176
F2 0.00479 0.01884 0.00709
F3 -0.00082 -0.00276 0.00232
F4 0.00039 0.00098 -0.00055
F5 0.02429 0.02907 0.01412
F6 -0.00508 0.01308 0.00467
F7 0.02075 0.05110 -0.00759
F8 -0.00666 0.01994 0.00598
F9 -0.00159 -0.01801 0.00191
F10 0.00486 0.01426 -0.00471
F11 0.00049 -0.00138 -0.00309
F12 0.00111 0.00007 0.00026
F13 -0.00120 0.00000 -0.00100
F14 -0.00203 0.00007 -0.00183
F15 0.00024 0.00039 -0.00057
F16 0.00023 -0.00012 0.00002
F17 -0.00036 -0.00021 -0.00057
F18 0.00194 0.02033 -0.01259
F19 0.00085 -0.00017 0.00028
F20 -0.00153 0.00001 0.00036
F21 0.00110 -0.00688 0.00060
F22 0.02000 0.02092 0.00673
F23 -0.00110 -0.00139 0.00125
F24 -0.00173 -0.00249 -0.00360
F25 0.00086 0.00014 0.00018
F26 -0.00004 0.00181 -0.00068
Dy1 0.00391 -0.02385 -0.00177
Dy2 0.00028 0.00282 -0.00018
Dy3 -0.07975 -0.24608 -0.01944
Dy4 0.00937 0.06603 -0.00628
Dy5 0.00392 -0.02233 0.01061
Dy6 -0.00040 0.06602 0.00375
Au1 0.00147 -0.00020 0.00099
Au2 0.00172 0.00125 -0.00044
Au3 -0.00012 0.00002 0.00124
Au4 0.00073 -0.00001 0.00036
Au5 0.00002 0.00010 0.00023
Au6 0.00000 -0.00008 0.00023
Au7 -0.00052 -0.00015 0.00040
Au8 -0.00058 0.00000 -0.00042

Dy3 moved by -0.00813 -0.01260 0.00000; energy -174363.817734
F1 0.00011 0.00167 -0.00172
F2 -0.00454 -0.01887 -0.00651
F3 0.00100 0.00150 -0.00206
F4 0.00008 -0.00014 0.00061
F5 -0.02687 -0.03086 -0.01680
F6 0.00457 -0.01322 -0.00492
F7 -0.01882 -0.04399 0.00673
F8 0.00750 -0.02287 -0.00642
F9 0.00017 0.01808 -0.00027
F10 -0.00640 -0.01428 0.00265
F11 -0.00032 0.00264 0.00334
F12 -0.00065 -0.00092 -0.00020
F13 -0.00093 -0.00001 -0.00055
F14 -0.00127 -0.00007 -0.00065
F15 0.00028 0.00010 0.00043
F16 0.00030 -0.00037 -0.00016
F17 -0.00038 0.00021 0.00043
F18 -0.00153 -0.02037 0.01371
F19 0.00082 -0.00017 0.00053
F20 -0.00177 -0.00001 0.00079
F21 -0.00072 0.00689 -0.00036
F22 -0.01908 -0.02107 -0.00698
F23 -0.00164 0.00139 0.00216
F24 0.00207 0.00198 0.00367
F25 0.00081 0.00019 0.00064
F26 -0.00004 -0.00181 0.00003
Dy1 -0.00380 0.02389 0.00254
Dy2 -0.00018 -0.00283 -0.00209
Dy3 0.07618 0.24353 0.02397
Dy4 -0.01057 -0.06605 0.00345
Dy5 -0.00061 0.02250 -0.00752
Dy6 0.00372 -0.06573 -0.00704
Au1 0.00088 0.00020 0.00007
Au2 0.00212 -0.00125 -0.00144
Au3 -0.00014 -0.00002 0.00061
Au4 0.00070 0.00001 0.00014
Au5 0.00000 0.00007 0.00002
Au6 0.00002 -0.00009 0.00002
Au7 -0.00050 0.00015 -0.00021
Au8 -0.00055 0.00000 -0.00064

Dy3 moved by 0.00171 0.00000 0.01490; energy -174363.817032
F1 -0.00115 0.00829 -0.00642
F2 -0.00433 0.01116 0.04394
F3 0.00138 0.00874 -0.00498
F4 0.00300 -0.00484 -0.01260
F5 0.02256 0.01018 0.03942
F6 0.02256 -0.01018 0.03942
F7 -0.00692 -0.00509 0.03751
F8 -0.00692 0.00509 0.03751
F9 0.00436 0.00000 0.02762
F10 -0.00606 0.00000 0.02843
F11 0.00138 -0.00874 -0.00498
F12 0.00300 0.00484 -0.01260
F13 -0.00463 0.00000 -0.00736
F14 -0.00778 0.00000 -0.01447
F15 -0.00025 -0.00053 -0.00583
F16 -0.00025 0.00053 -0.00583
F17 -0.00037 0.00000 -0.01436
F18 -0.00433 -0.01116 0.04394
F19 0.00157 0.00052 -0.00514
F20 0.00117 0.00000 -0.00523
F21 0.00155 0.00000 -0.00030
F22 0.01643 0.00000 0.04533
F23 0.00225 0.00000 -0.00644
F24 -0.00115 -0.00829 -0.00642
F25 0.00157 -0.00052 -0.00514
F26 -0.00057 0.00000 -0.01932
Dy1 -0.01572 0.00000 0.05724
Dy2 0.00149 0.00000 0.02595
Dy3 -0.05554 0.00000 -0.33705
Dy4 0.01029 0.00000 -0.04002
Dy5 0.00727 0.00000 0.06507
Dy6 0.01004 0.00000 -0.04001
Au1 0.00826 0.00000 0.01681
Au2 -0.00372 0.00000 0.01266
Au3 0.00004 0.00000 0.01027
Au4 0.00108 0.00000 0.00345
Au5 0.00002 0.00032 0.00310
Au6 0.00002 -0.00032 0.00310
Au7 -0.00071 0.00000 0.01120
Au8 -0.00096 0.00000 0.00254

Dy3 moved by -0.00171 0.00000 -0.01490; energy -174363.816983
F1 0.00146 -0.00794 0.00637
F2 0.00418 -0.00959 -0.04057
F3 -0.00115 -0.00982 0.00536
F4 -0.00256 0.00579 0.01272
F5 -0.02456 -0.01135 -0.04111
F6 -0.02456 0.01135 -0.04111
F7 0.00649 0.00551 -0.03752
F8 0.00649 -0.00551 -0.03752
F9 -0.00582 0.00000 -0.02578
F10 0.00571 0.00000 -0.03446
F11 -0.00115 0.00982 0.00536
F12 -0.00256 -0.00579 0.01272
F13 0.00249 0.00000 0.00580
F14 0.00454 0.00000 0.01208
F15 0.00078 0.00096 0.00569
F16 0.00078 -0.00096 0.00569
F17 -0.00036 0.00000 0.01424
F18 0.00418 0.00959 -0.04057
F19 0.00010 -0.00083 0.00597
F20 -0.00450 0.00000 0.00641
F21 -0.00116 0.00000 0.00023
F22 -0.01498 0.00000 -0.04566
F23 -0.00500 0.00000 0.00990
F24 0.00146 0.00794 0.00637
F25 0.00010 0.00083 0.00597
F26 0.00050 0.00000 0.01856
Dy1 0.01544 0.00000 -0.05599
Dy2 -0.00138 0.00000 -0.02811
Dy3 0.05672 0.00000 0.34011
Dy4 -0.01177 0.00000 0.03838
Dy5 -0.00432 0.00000 -0.06275
Dy6 -0.00671 0.00000 0.03530
Au1 -0.00594 0.00000 -0.01580
Au2 0.00757 0.00000 -0.01458
Au3 -0.00031 0.00000 -0.00842
Au4 0.00033 0.00000 -0.00296
Au5 0.00000 -0.00014 -0.00285
Au6 0.00000 0.00014 -0.00285
Au7 -0.00032 0.00000 -0.01099
Au8 -0.00018 0.00000 -0.00360

Dy4 moved by 0.00813 0.01260 0.00000; energy -174363.817706
F1 0.00193 0.02019 0.01251
F2 -0.00172 -0.00263 0.00351
F3 0.00098 -0.00007 -0.00006
F4 0.00062 -0.00153 0.00330
F5 0.02083 0.05106 0.00743
F6 -0.00657 0.01996 -0.00614
F7 0.02421 0.02910 -0.01428
F8 -0.00516 0.01305 -0.00484
F9 0.00491 0.01426 0.00468
F10 -0.00163 -0.01801 -0.00193
F11 0.00026 0.00112 0.00075
F12 -0.00070 -0.00262 -0.00212
F13 -0.00094 0.00001 -0.00055
F14 -0.00136 -0.00139 -0.00076
F15 0.00028 0.00021 0.00016
F16 0.00028 -0.00024 0.00005
F17 -0.00037 0.00181 0.00028
F18 0.00021 -0.00100 -0.00185
F19 0.00080 -0.00005 0.00032
F20 -0.00179 0.00001 0.00080
F21 0.01992 0.02092 -0.00720
F22 0.00119 -0.00688 -0.00108
F23 -0.00176 0.00007 0.00232
F24 0.00477 0.01899 -0.00718
F25 0.00081 0.00032 0.00091
F26 -0.00003 -0.00021 0.00016
Dy1 0.00023 0.00282 -0.00045
Dy2 0.00396 -0.02385 0.00113
Dy3 0.00899 0.06603 0.00694
Dy4 -0.07939 -0.24607 0.02006
Dy5 -0.00041 0.06603 -0.00427
Dy6 0.00394 -0.02233 -0.01112
Au1 0.00097 0.00125 0.00002
Au2 0.00222 -0.00020 -0.00142
Au3 -0.00014 -0.00015 0.00062
Au4 0.00070 0.00000 0.00014
Au5 0.00000 0.00009 0.00002
Au6 0.00002 -0.00007 0.00002
Au7 -0.00050 0.00002 -0.00022
Au8 -0.00055 -0.00001 -0.00064

Dy4 moved by -0.00813 -0.01260 0.00000; energy -174363.817731
F1 -0.00154 -0.02052 -0.01381
F2 0.00208 0.00183 -0.00376
F3 -0.00078 -0.00106 0.00041
F4 -0.00019 0.00250 -0.00314
F5 -0.01873 -0.04401 -0.00690
F6 0.00758 -0.02284 0.00625
F7 -0.02695 -0.03083 0.01663
F8 0.00448 -0.01325 0.00475
F9 -0.00636 -0.01428 -0.00267
F10 0.00013 0.01808 0.00024
F11 -0.00005 0.00000 -0.00041
F12 0.00113 0.00164 0.00227
F13 -0.00119 -0.00001 -0.00099
F14 -0.00191 0.00139 -0.00168
F15 0.00024 0.00026 -0.00030
F16 0.00025 -0.00024 -0.00019
F17 -0.00036 -0.00181 -0.00044
F18 0.00012 0.00181 0.00163
F19 0.00087 -0.00030 0.00050
F20 -0.00151 -0.00001 0.00035
F21 -0.01917 -0.02107 0.00650
F22 -0.00064 0.00689 -0.00012
F23 -0.00100 -0.00007 0.00114
F24 -0.00456 -0.01873 0.00642
F25 0.00085 0.00003 -0.00009
F26 -0.00006 0.00021 -0.00084
Dy1 -0.00023 -0.00283 0.00146
Dy2 -0.00374 0.02389 -0.00318
Dy3 -0.01095 -0.06606 -0.00280
Dy4 0.07656 0.24352 -0.02329
Dy5 0.00371 -0.06573 0.00652
Dy6 -0.00060 0.02250 0.00700
Au1 0.00138 -0.00125 0.00101
Au2 0.00163 0.00020 -0.00050
Au3 -0.00012 0.00015 0.00123
Au4 0.00073 0.00000 0.00035
Au5 0.00002 0.00008 0.00023
Au6 0.00000 -0.00010 0.00022
Au7 -0.00052 -0.00002 0.00042
Au8 -0.00058 0.00001 -0.00042

Dy4 moved by 0.00171 0.00000 0.01490; energy -174363.817130
F1 0.00554 0.00972 0.04175
F2 0.00108 0.00762 -0.00606
F3 -0.00246 -0.00595 -0.01245
F4 -0.00113 0.00971 -0.00493
F5 0.00924 0.01103 0.03751
F6 0.00924 -0.01103 0.03751
F7 -0.01997 -0.00745 0.03636
F8 -0.01997 0.00745 0.03636
F9 0.00818 0.00000 0.03626
F10 -0.00624 0.00000 0.02529
F11 -0.00246 0.00595 -0.01245
F12 -0.00113 -0.00971 -0.00493
F13 -0.00386 0.00000 -0.00652
F14 -0.00515 0.00000 -0.00923
F15 -0.00047 0.00089 -0.00555
F16 -0.00047 -0.00089 -0.00555
F17 0.00017 0.00000 -0.01882
F18 0.00108 -0.00762 -0.00606
F19 0.00133 -0.00089 -0.00527
F20 0.00183 0.00000 -0.00590
F21 -0.00746 0.00000 0.04233
F22 -0.00069 0.00000 -0.00091
F23 0.00464 0.00000 -0.01134
F24 0.00554 -0.00972 0.04175
F25 0.00133 0.00089 -0.00527
F26 -0.00003 0.00000 -0.01443
Dy1 -0.00134 0.00000 0.02706
Dy2 0.01705 0.00000 0.05622
Dy3 -0.00788 0.00000 -0.03566
Dy4 0.02414 0.00000 -0.32964
Dy5 -0.00757 0.00000 -0.03809
Dy6 -0.00333 0.00000 0.05833
Au1 0.00674 0.00000 0.01394
Au2 -0.00507 0.00000 0.01517
Au3 0.00008 0.00000 0.01190
Au4 0.00111 0.00000 0.00328
Au5 0.00000 0.00031 0.00306
Au6 0.00000 -0.00031 0.00306
Au7 -0.00067 0.00000 0.00929
Au8 -0.00093 0.00000 0.00263

Dy4 moved by -0.00171 0.00000 -0.01490; energy -174363.817157
F1 -0.00565 -0.01169 -0.04549
F2 -0.00075 -0.00826 0.00593
F3 0.00266 0.00470 0.01273
F4 0.00161 -0.00890 0.00497
F5 -0.00950 -0.01056 -0.03792
F6 -0.00950 0.01056 -0.03792
F7 0.01838 0.00698 -0.03562
F8 0.01838 -0.00698 -0.03562
F9 -0.00831 0.00000 -0.02970
F10 0.00470 0.00000 -0.02720
F11 0.00266 -0.00470 0.01273
F12 0.00161 0.00890 0.00497
F13 0.00171 0.00000 0.00495
F14 0.00187 0.00000 0.00673
F15 0.00100 -0.00045 0.00540
F16 0.00100 0.00045 0.00540
F17 -0.00090 0.00000 0.01877
F18 -0.00075 0.00826 0.00593
F19 0.00034 0.00060 0.00609
F20 -0.00515 0.00000 0.00707
F21 0.00746 0.00000 -0.04290
F22 0.00125 0.00000 0.00003
F23 -0.00735 0.00000 0.01471
F24 -0.00565 0.01169 -0.04549
F25 0.00034 -0.00060 0.00609
F26 -0.00004 0.00000 0.01373
Dy1 0.00134 0.00000 -0.02618
Dy2 -0.01734 0.00000 -0.05886
Dy3 0.00575 0.00000 0.03863
Dy4 -0.02243 0.00000 0.32929
Dy5 0.01091 0.00000 0.04177
Dy6 0.00638 0.00000 -0.06185
Au1 -0.00438 0.00000 -0.01287
Au2 0.00889 0.00000 -0.01705
Au3 -0.00035 0.00000 -0.01007
Au4 0.00031 0.00000 -0.00279
Au5 0.00002 -0.00014 -0.00281
Au6 0.00002 0.00014 -0.00281
Au7 -0.00036 0.00000 -0.00909
Au8 -0.00021 0.00000 -0.00368

Dy5 moved by 0.00813 0.01260 0.00000; energy -174363.817806
F1 -0.00562 0.01469 -0.00593
F2 0.00006 0.00001 -0.00001
F3 0.00012 -0.00061 0.00058
F4 -0.00493 0.01008 -0.00089
F5 0.00460 0.01582 -0.00548
F6 0.00215 0.01903 0.01429
F7 -0.00098 -0.00228 -0.00263
F8 0.00028 -0.00280 0.00320
F9 -0.00059 -0.00228 0.00155
F10 0.01309 0.02281 -0.00492
F11 0.00023 0.00047 0.00047
F12 0.03306 0.03218 -0.02787
F13 -0.00175 -0.00025 -0.00134
F14 -0.00133 0.00579 0.00001
F15 0.00028 0.00023 0.00011
F16 0.00029 -0.00023 0.00013
F17 0.00044 -0.00624 -0.00015
F18 0.00018 0.00076 0.00056
F19 -0.00039 -0.00122 0.00418
F20 -0.00176 0.00000 0.00079
F21 -0.00065 -0.01752 -0.00161
F22 0.00034 0.00199 -0.00007
F23 -0.00157 -0.00001 0.00213
F24 0.01429 0.02991 0.00468
F25 0.00112 -0.00020 -0.00087
F26 -0.00003 0.00004 0.00017
Dy1 0.00004 -0.00048 -0.00071
Dy2 0.01111 0.07604 0.00326
Dy3 0.00120 -0.02243 0.00462
Dy4 -0.00271 0.06574 -0.00558
Dy5 -0.07040 -0.23660 0.02311
Dy6 0.00158 0.00318 -0.00327
Au1 0.00657 -0.00678 -0.00083
Au2 0.00215 0.00004 -0.00147
Au3 -0.00011 0.00114 0.00052
Au4 0.00068 0.00004 0.00017
Au5 0.00002 0.00003 0.00006
Au6 -0.00001 -0.00010 0.00001
Au7 -0.00051 -0.00002 -0.00022
Au8 -0.00053 0.00004 -0.00072

Dy5 moved by -0.00813 -0.01260 0.00000; energy -174363.817772
F1 0.00492 -0.01221 0.00573
F2 0.00030 -0.00072 -0.00020
F3 0.00008 -0.00057 -0.00027
F4 0.00570 -0.00954 0.00085
F5 -0.00477 -0.01619 0.00613
F6 -0.00247 -0.01865 -0.01315
F7 0.00062 0.00281 0.00238
F8 -0.00064 0.00229 -0.00345
F9 -0.00092 0.00228 0.00016
F10 -0.01488 -0.02273 0.00384
F11 -0.00002 0.00071 -0.00015
F12 -0.02974 -0.03023 0.02471
F13 -0.00044 0.00025 -0.00025
F14 -0.00208 -0.00580 -0.00262
F15 0.00024 0.00025 -0.00025
F16 0.00024 -0.00024 -0.00027
F17 -0.00120 0.00623 0.00019
F18 0.00018 -0.00005 -0.00077
F19 0.00206 0.00095 -0.00333
F20 -0.00154 0.00000 0.00035
F21 0.00096 0.01744 0.00159
F22 0.00020 -0.00199 -0.00096
F23 -0.00118 0.00001 0.00131
F24 -0.01611 -0.03603 -0.00525
F25 0.00057 0.00047 0.00169
F26 -0.00006 -0.00004 -0.00084
Dy1 -0.00005 0.00048 0.00163
Dy2 -0.01102 -0.07585 -0.00601
Dy3 -0.00334 0.02240 -0.00119
Dy4 0.00141 -0.06602 0.00403
Dy5 0.07419 0.23793 -0.01856
Dy6 0.00172 -0.00318 -0.00067
Au1 -0.00407 0.00672 0.00191
Au2 0.00169 -0.00004 -0.00042
Au3 -0.00015 -0.00114 0.00125
Au4 0.00075 -0.00004 0.00032
Au5 -0.00001 0.00014 0.00020
Au6 0.00003 -0.00007 0.00024
Au7 -0.00051 0.00002 0.00043
Au8 -0.00061 -0.00004 -0.00034

Dy5 moved by 0.00171 0.00000 0.01490; energy -174363.817301
F1 0.00984 -0.01046 0.03729
F2 0.00190 -0.00213 -0.01270
F3 -0.00181 -0.00105 -0.00999
F4 -0.02398 0.01569 0.04008
F5 0.00546 -0.01216 0.04775
F6 0.00546 0.01216 0.04775
F7 -0.00083 -0.00809 -0.00714
F8 -0.00083 0.00809 -0.00714
F9 -0.00066 0.00000 -0.00632
F10 -0.00274 0.00000 0.04091
F11 -0.00181 0.00105 -0.00999
F12 -0.02398 -0.01569 0.04008
F13 -0.00849 0.00000 -0.01208
F14 -0.00436 0.00000 0.01329
F15 -0.00042 0.00038 -0.00566
F16 -0.00042 -0.00038 -0.00566
F17 -0.00129 0.00000 0.00019
F18 0.00190 0.00213 -0.01270
F19 0.00122 0.00539 -0.00096
F20 0.00169 0.00000 -0.00570
F21 -0.00580 0.00000 0.02728
F22 -0.00150 0.00000 -0.01759
F23 0.00413 0.00000 -0.00990
F24 0.00984 0.01046 0.03729
F25 0.00122 -0.00539 -0.00096
F26 -0.00042 0.00000 -0.01548
Dy1 -0.00143 0.00000 0.03634
Dy2 -0.00800 0.00000 -0.04114
Dy3 0.01626 0.00000 0.06464
Dy4 -0.01100 0.00000 -0.04133
Dy5 0.02303 0.00000 -0.31095
Dy6 0.00401 0.00000 0.03136
Au1 0.01884 0.00000 0.02809
Au2 -0.00463 0.00000 0.01411
Au3 0.00026 0.00000 0.00419
Au4 0.00126 0.00000 0.00388
Au5 0.00005 0.00004 0.00339
Au6 0.00005 -0.00004 0.00339
Au7 -0.00088 0.00000 0.00975
Au8 -0.00119 0.00000 0.00230

Dy5 moved by -0.00171 0.00000 -0.01490; energy -174363.817270
F1 -0.00951 0.01106 -0.03701
F2 -0.00155 0.00138 0.01248
F3 0.00201 -0.00012 0.01031
F4 0.02581 -0.01607 -0.04079
F5 -0.00535 0.01008 -0.04414
F6 -0.00535 -0.01008 -0.04414
F7 0.00042 0.00847 0.00701
F8 0.00042 -0.00847 0.00701
F9 -0.00082 0.00000 0.00814
F10 0.00167 0.00000 -0.04193
F11 0.00201 0.00012 0.01031
F12 0.02581 0.01607 -0.04079
F13 0.00631 0.00000 0.01053
F14 0.00003 0.00000 -0.01876
F15 0.00095 0.00006 0.00552
F16 0.00095 -0.00006 0.00552
F17 0.00054 0.00000 -0.00051
F18 -0.00155 -0.00138 0.01248
F19 0.00047 -0.00573 0.00169
F20 -0.00501 0.00000 0.00687
F21 0.00612 0.00000 -0.02705
F22 0.00203 0.00000 0.01648
F23 -0.00685 0.00000 0.01329
F24 -0.00951 -0.01106 -0.03701
F25 0.00047 0.00573 0.00169
F26 0.00034 0.00000 0.01478
Dy1 0.00143 0.00000 -0.03535
Dy2 0.00821 0.00000 0.03947
Dy3 -0.01789 0.00000 -0.06058
Dy4 0.00963 0.00000 0.03828
Dy5 -0.02284 0.00000 0.30977
Dy6 -0.00072 0.00000 -0.03540
Au1 -0.01657 0.00000 -0.02734
Au2 0.00845 0.00000 -0.01601
Au3 -0.00054 0.00000 -0.00225
Au4 0.00015 0.00000 -0.00339
Au5 -0.00003 0.00013 -0.00314
Au6 -0.00003 -0.00013 -0.00314
Au7 -0.00015 0.00000 -0.00956
Au8 0.00006 0.00000 -0.00335

Dy6 moved by 0.00813 0.01260 0.00000; energy -174363.817806
F1 0.00017 0.00062 -0.00065
F2 0.01431 0.02976 -0.00476
F3 0.03292 0.03203 0.02808
F4 0.00035 0.00033 -0.00026
F5 -0.00090 -0.00231 0.00246
F6 0.00036 -0.00277 -0.00337
F7 0.00451 0.01585 0.00532
F8 0.00207 0.01900 -0.01446
F9 0.01314 0.02281 0.00489
F10 -0.00063 -0.00229 -0.00157
F11 -0.00506 0.01022 0.00109
F12 0.00025 -0.00047 -0.00038
F13 -0.00117 0.00000 -0.00099
F14 -0.00184 -0.00001 -0.00164
F15 0.00055 -0.00013 0.00121
F16 -0.00097 -0.00129 -0.00384
F17 -0.00036 0.00004 -0.00057
F18 -0.00561 0.01483 0.00583
F19 0.00086 -0.00016 0.00021
F20 -0.00234 -0.00025 0.00114
F21 0.00026 0.00199 -0.00041
F22 -0.00057 -0.01752 0.00113
F23 -0.00106 0.00578 0.00047
F24 0.00005 0.00015 -0.00008
F25 0.00086 0.00016 0.00022
F26 0.00077 -0.00624 -0.00026
Dy1 0.01105 0.07603 -0.00390
Dy2 0.00009 -0.00048 0.00007
Dy3 -0.00308 0.06573 0.00624
Dy4 0.00157 -0.02243 -0.00397
Dy5 0.00156 0.00318 0.00276
Dy6 -0.07037 -0.23658 -0.02363
Au1 0.00141 0.00004 0.00104
Au2 0.00731 -0.00677 0.00040
Au3 -0.00013 -0.00002 0.00125
Au4 0.00075 0.00004 0.00043
Au5 -0.00001 0.00007 0.00024
Au6 0.00002 -0.00014 0.00019
Au7 -0.00048 0.00115 0.00050
Au8 -0.00060 0.00004 -0.00046

Dy6 moved by -0.00813 -0.01260 0.00000; energy -174363.817772
F1 0.00017 -0.00019 0.00068
F2 -0.01610 -0.03618 0.00516
F3 -0.02986 -0.03036 -0.02451
F4 0.00010 0.00057 0.00035
F5 0.00070 0.00278 -0.00255
F6 -0.00056 0.00231 0.00328
F7 -0.00485 -0.01616 -0.00631
F8 -0.00256 -0.01868 0.01299
F9 -0.01484 -0.02274 -0.00387
F10 -0.00097 0.00228 -0.00019
F11 0.00557 -0.00940 -0.00064
F12 0.00021 -0.00043 0.00047
F13 -0.00095 0.00000 -0.00055
F14 -0.00145 0.00001 -0.00082
F15 -0.00001 0.00054 -0.00135
F16 0.00149 0.00088 0.00366
F17 -0.00038 -0.00004 0.00044
F18 0.00493 -0.01207 -0.00581
F19 0.00081 -0.00018 0.00061
F20 -0.00102 0.00026 0.00006
F21 0.00011 -0.00199 0.00048
F22 0.00104 0.01744 -0.00207
F23 -0.00181 -0.00579 0.00311
F24 0.00028 -0.00058 0.00011
F25 0.00081 0.00018 0.00059
F26 -0.00087 0.00623 -0.00060
Dy1 -0.01108 -0.07584 0.00537
Dy2 0.00001 0.00048 -0.00227
Dy3 0.00104 -0.06601 -0.00338
Dy4 -0.00296 0.02240 0.00184
Dy5 0.00170 -0.00318 0.00015
Dy6 0.07419 0.23792 0.01804
Au1 0.00095 -0.00003 -0.00001
Au2 -0.00332 0.00672 -0.00234
Au3 -0.00014 0.00002 0.00059
Au4 0.00067 -0.00004 0.00006
Au5 0.00003 0.00010 0.00001
Au6 -0.00001 -0.00003 0.00005
Au7 -0.00053 -0.00114 -0.00022
Au8 -0.00053 -0.00004 -0.00061

Dy6 moved by 0.00171 0.00000 0.01490; energy -174363.817130
F1 -0.00159 -0.00151 -0.01273
F2 -0.00743 -0.00706 0.03714
F3 0.03148 0.02083 0.04707
F4 0.00217 -0.00004 -0.01026
F5 0.00044 0.00844 -0.00735
F6 0.00044 -0.00844 -0.00735
F7 -0.00393 0.00957 0.04239
F8 -0.00393 -0.00957 0.04239
F9 0.00701 0.00000 0.04376
F10 -0.00079 0.00000 -0.00846
F11 0.03148 -0.02083 0.04707
F12 0.00217 0.00004 -0.01026
F13 -0.00448 0.00000 -0.00716
F14 -0.00720 0.00000 -0.01298
F15 -0.00031 0.00595 -0.00188
F16 -0.00031 -0.00595 -0.00188
F17 0.00001 0.00000 -0.01540
F18 -0.00743 0.00706 0.03714
F19 0.00152 0.00002 -0.00527
F20 0.00543 0.00000 -0.01049
F21 0.00198 0.00000 -0.01715
F22 0.00585 0.00000 0.02727
F23 0.00048 0.00000 0.01849
F24 -0.00159 0.00151 -0.01273
F25 0.00152 -0.00002 -0.00527
F26 0.00121 0.00000 0.00018
Dy1 0.01289 0.00000 -0.04209
Dy2 0.00149 0.00000 0.03522
Dy3 0.00841 0.00000 -0.03560
Dy4 -0.01662 0.00000 0.06007
Dy5 -0.00077 0.00000 0.03543
Dy6 -0.05342 0.00000 -0.31986
Au1 0.00780 0.00000 0.01580
Au2 -0.01354 0.00000 0.02749
Au3 0.00025 0.00000 0.01074
Au4 0.00136 0.00000 0.00315
Au5 -0.00003 0.00005 0.00343
Au6 -0.00003 -0.00005 0.00343
Au7 -0.00088 0.00000 0.00341
Au8 -0.00113 0.00000 0.00313

Dy6 moved by -0.00171 0.00000 -0.01490; energy -174363.817179
F1 0.00191 0.00198 0.01277
F2 0.00776 0.00624 -0.03753
F3 -0.02928 -0.01995 -0.04527
F4 -0.00171 0.00093 0.01035
F5 -0.00068 -0.00812 0.00715
F6 -0.00068 0.00812 0.00715
F7 0.00395 -0.01149 -0.04619
F8 0.00395 0.01149 -0.04619
F9 -0.00918 0.00000 -0.04279
F10 -0.00078 0.00000 0.00658
F11 -0.02928 0.01995 -0.04527
F12 -0.00171 -0.00093 0.01035
F13 0.00234 0.00000 0.00559
F14 0.00395 0.00000 0.01055
F15 0.00085 -0.00548 0.00180
F16 0.00085 0.00548 0.00180
F17 -0.00075 0.00000 0.01528
F18 0.00776 -0.00624 -0.03753
F19 0.00015 -0.00032 0.00609
F20 -0.00880 0.00000 0.01166
F21 -0.00161 0.00000 0.01729
F22 -0.00537 0.00000 -0.02843
F23 -0.00421 0.00000 -0.01246
F24 0.00191 -0.00198 0.01277
F25 0.00015 0.00032 0.00609
F26 -0.00129 0.00000 -0.00068
Dy1 -0.01267 0.00000 0.04246
Dy2 -0.00139 0.00000 -0.03748
Dy3 -0.01050 0.00000 0.03996
Dy4 0.01565 0.00000 -0.06270
Dy5 0.00404 0.00000 -0.03243
Dy6 0.05325 0.00000 0.31852
Au1 -0.00546 0.00000 -0.01476
Au2 0.01740 0.00000 -0.02910
Au3 -0.00052 0.00000 -0.00889
Au4 0.00007 0.00000 -0.00267
Au5 0.00005 0.00012 -0.00318
Au6 0.00005 -0.00012 -0.00318
Au7 -0.00016 0.00000 -0.00329
Au8 -0.00001 0.00000 -0.00419

Au1 moved by 0.00813 0.01260 0.00000; energy -174363.815268
F1 0.00069 -0.00225 -0.00223
F2 0.00036 -0.00040 -0.00129
F3 -0.00010 -0.00071 -0.00087
F4 -0.00263 0.00791 0.00097
F5 -0.00032 0.00080 -0.00139
F6 -0.00028 -0.00063 -0.00177
F7 -0.00001 0.00010 -0.00123
F8 0.00003 -0.00016 -0.00117
F9 -0.00090 -0.00001 -0.00041
F10 -0.00072 0.00068 -0.00228
F11 -0.00010 0.00071 -0.00086
F12 0.00312 0.00367 -0.00078
F13 0.09890 0.04415 0.06549
F14 0.10127 0.03850 0.06599
F15 0.00010 0.00026 -0.00060
F16 0.00005 -0.00039 -0.00071
F17 0.00079 -0.01051 0.00355
F18 0.00037 0.00041 -0.00128
F19 0.02204 0.20003 0.00085
F20 -0.00125 0.00001 -0.00015
F21 0.00028 -0.00065 -0.00019
F22 0.00010 0.00002 -0.00186
F23 -0.00083 0.00000 0.00056
F24 -0.00017 0.00024 0.00006
F25 0.02176 0.18670 0.01236
F26 0.00005 0.00014 -0.00187
Dy1 -0.00017 -0.00002 0.00379
Dy2 -0.00245 0.03972 -0.00312
Dy3 -0.00071 -0.00020 0.00566
Dy4 -0.00084 0.00125 0.00195
Dy5 0.00695 -0.00673 0.01052
Dy6 0.00188 0.00003 0.00162
Au1 -0.24891 -0.52428 -0.15255
Au2 0.00125 0.00009 0.00055
Au3 0.00136 0.02143 -0.00276
Au4 0.00153 -0.00002 0.00206
Au5 0.00020 -0.00072 0.00221
Au6 0.00043 0.00041 0.00131
Au7 -0.00144 -0.00061 0.00103
Au8 -0.00166 0.00103 -0.00114

Au1 moved by -0.00813 -0.01260 0.00000; energy -174363.815256
F1 -0.00037 0.00271 0.00221
F2 0.00000 -0.00033 0.00107
F3 0.00031 -0.00047 0.00118
F4 0.00308 -0.00723 -0.00059
F5 0.00010 -0.00042 0.00123
F6 0.00006 0.00025 0.00161
F7 -0.00038 0.00036 0.00103
F8 -0.00041 -0.00029 0.00097
F9 -0.00060 0.00001 0.00213
F10 -0.00085 -0.00069 0.00046
F11 0.00030 0.00047 0.00117
F12 -0.00265 -0.00445 0.00087
F13 -0.10389 -0.04320 -0.07044
F14 -0.10124 -0.03954 -0.06489
F15 0.00042 0.00022 0.00046
F16 0.00047 -0.00008 0.00056
F17 -0.00154 0.01049 -0.00360
F18 -0.00001 0.00032 0.00105
F19 -0.02125 -0.18392 -0.00037
F20 -0.00205 -0.00001 0.00129
F21 0.00010 0.00065 0.00026
F22 0.00043 -0.00002 0.00080
F23 -0.00191 0.00001 0.00287
F24 0.00049 -0.00068 -0.00008
F25 -0.01855 -0.20170 -0.01263
F26 -0.00014 -0.00014 0.00118
Dy1 0.00016 0.00002 -0.00283
Dy2 0.00253 -0.03976 0.00106
Dy3 -0.00130 0.00020 -0.00202
Dy4 -0.00043 -0.00125 -0.00416
Dy5 -0.00368 0.00678 -0.00759
Dy6 0.00142 -0.00004 -0.00556
Au1 0.25018 0.52338 0.15454
Au2 0.00259 -0.00009 -0.00244
Au3 -0.00162 -0.02147 0.00452
Au4 -0.00010 0.00002 -0.00156
Au5 -0.00017 0.00089 -0.00195
Au6 -0.00042 -0.00058 -0.00107
Au7 0.00042 0.00062 -0.00081
Au8 0.00053 -0.00103 0.00009

Au1 moved by 0.00171 0.00000 0.01490; energy -174363.816062
F1 0.00096 -0.00505 -0.00298
F2 0.00101 -0.00053 -0.00533
F3 -0.00080 -0.00111 -0.00434
F4 -0.00171 0.00451 0.00792
F5 -0.00091 0.00115 -0.00570
F6 -0.00091 -0.00115 -0.00570
F7 0.00067 -0.00013 -0.00513
F8 0.00067 0.00013 -0.00513
F9 -0.00138 0.00000 -0.00471
F10 -0.00009 0.00000 -0.00833
F11 -0.00080 0.00111 -0.00434
F12 -0.00171 -0.00451 0.00792
F13 0.14325 0.00000 0.14548
F14 0.16054 0.00000 0.16801
F15 -0.00019 0.00044 -0.00258
F16 -0.00019 -0.00044 -0.00258
F17 0.00103 0.00000 0.01777
F18 0.00101 0.00053 -0.00533
F19 0.01465 0.01099 0.04628
F20 -0.00004 0.00000 -0.00217
F21 -0.00008 0.00000 -0.00192
F22 -0.00046 0.00000 -0.00641
F23 0.00104 0.00000 -0.00340
F24 0.00096 0.00505 -0.00298
F25 0.01465 -0.01099 0.04628
F26 -0.00004 0.00000 -0.00687
Dy1 -0.00072 0.00000 0.01521
Dy2 0.00226 0.00000 -0.02723
Dy3 -0.00010 0.00000 0.01890
Dy4 -0.00159 0.00000 0.01308
Dy5 0.00022 0.00000 0.03152
Dy6 0.00266 0.00000 0.01401
Au1 -0.33263 0.00000 -0.43406
Au2 -0.00098 0.00000 0.00562
Au3 0.00098 0.00000 -0.01035
Au4 0.00110 0.00000 0.00599
Au5 0.00094 -0.00201 0.00483
Au6 0.00094 0.00201 0.00483
Au7 -0.00221 0.00000 0.00453
Au8 -0.00197 0.00000 -0.00063

Au1 moved by -0.00171 0.00000 -0.01490; energy -174363.816044
F1 -0.00062 0.00542 0.00298
F2 -0.00064 -0.00020 0.00506
F3 0.00100 -0.00007 0.00462
F4 0.00197 -0.00393 -0.00724
F5 0.00068 -0.00075 0.00549
F6 0.00068 0.00075 0.00549
F7 -0.00105 0.00058 0.00490
F8 -0.00105 -0.00058 0.00490
F9 -0.00012 0.00000 0.00640
F10 -0.00149 0.00000 0.00644
F11 0.00100 0.00007 0.00462
F12 0.00197 0.00393 -0.00724
F13 -0.15730 0.00000 -0.15377
F14 -0.15229 0.00000 -0.16397
F15 0.00071 0.00003 0.00242
F16 0.00071 -0.00003 0.00242
F17 -0.00178 0.00000 -0.01766
F18 -0.00064 0.00020 0.00506
F19 -0.01284 -0.01084 -0.04602
F20 -0.00325 0.00000 0.00329
F21 0.00045 0.00000 0.00199
F22 0.00100 0.00000 0.00531
F23 -0.00376 0.00000 0.00678
F24 -0.00062 -0.00542 0.00298
F25 -0.01284 0.01084 -0.04602
F26 -0.00005 0.00000 0.00612
Dy1 0.00070 0.00000 -0.01413
Dy2 -0.00213 0.00000 0.02446
Dy3 -0.00191 0.00000 -0.01514
Dy4 0.00031 0.00000 -0.01523
Dy5 0.00300 0.00000 -0.02830
Dy6 0.00064 0.00000 -0.01785
Au1 0.33554 0.00000 0.43533
Au2 0.00479 0.00000 -0.00746
Au3 -0.00130 0.00000 0.01219
Au4 0.00034 0.00000 -0.00547
Au5 -0.00092 0.00218 -0.00455
Au6 -0.00092 -0.00218 -0.00455
Au7 0.00120 0.00000 -0.00430
Au8 0.00082 0.00000 -0.00037

Au2 moved by 0.00813 0.01260 0.00000; energy -174363.815276
F1 0.00035 0.00027 0.00119
F2 -0.00016 0.00010 -0.00015
F3 0.00300 0.00353 0.00099
F4 0.00003 0.00057 0.00106
F5 0.00007 0.00008 0.00107
F6 0.00011 -0.00014 0.00101
F7 -0.00041 0.00083 0.00122
F8 -0.00037 -0.00066 0.00161
F9 -0.00068 0.00068 0.00225
F10 -0.00094 -0.00001 0.00038
F11 -0.00277 0.00805 -0.00077
F12 0.00002 -0.00057 0.00107
F13 -0.00066 0.00001 -0.00006
F14 -0.00110 0.00000 -0.00007
F15 0.02123 0.18680 -0.01198
F16 0.02139 0.19996 -0.00053
F17 -0.00028 0.00014 0.00146
F18 0.00070 -0.00211 0.00215
F19 0.00062 -0.00033 0.00105
F20 0.09823 0.04413 -0.06568
F21 0.00002 0.00002 0.00138
F22 0.00036 -0.00065 -0.00029
F23 0.10154 0.03849 -0.06550
F24 0.00035 -0.00025 0.00120
F25 0.00067 0.00019 0.00094
F26 0.00112 -0.01051 -0.00396
Dy1 -0.00250 0.03971 0.00247
Dy2 -0.00012 -0.00002 -0.00443
Dy3 -0.00121 0.00125 -0.00130
Dy4 -0.00034 -0.00020 -0.00500
Dy5 0.00187 0.00003 -0.00213
Dy6 0.00697 -0.00672 -0.01104
Au1 0.00050 0.00009 -0.00098
Au2 -0.24807 -0.52431 0.15211
Au3 -0.00107 -0.00062 -0.00001
Au4 -0.00037 0.00103 0.00085
Au5 0.00042 0.00058 -0.00105
Au6 0.00021 -0.00089 -0.00195
Au7 0.00099 0.02147 0.00380
Au8 0.00026 -0.00002 -0.00236

Au2 moved by -0.00813 -0.01260 0.00000; energy -174363.815249
F1 -0.00002 0.00018 -0.00114
F2 0.00050 -0.00083 -0.00001
F3 -0.00278 -0.00459 -0.00067
F4 0.00043 0.00033 -0.00096
F5 -0.00029 0.00033 -0.00120
F6 -0.00033 -0.00026 -0.00114
F7 0.00001 -0.00039 -0.00140
F8 -0.00003 0.00022 -0.00178
F9 -0.00081 -0.00069 -0.00049
F10 -0.00065 0.00001 -0.00216
F11 0.00295 -0.00708 0.00081
F12 0.00043 -0.00033 -0.00097
F13 -0.00146 -0.00001 -0.00148
F14 -0.00218 0.00000 -0.00239
F15 -0.01917 -0.20166 0.01294
F16 -0.02174 -0.18398 0.00073
F17 -0.00046 -0.00014 -0.00159
F18 -0.00036 0.00285 -0.00231
F19 0.00104 -0.00001 -0.00023
F20 -0.10439 -0.04318 0.07023
F21 0.00035 -0.00002 -0.00128
F22 0.00018 0.00065 -0.00074
F23 -0.10097 -0.03954 0.06538
F24 -0.00002 -0.00019 -0.00116
F25 0.00099 0.00015 -0.00012
F26 -0.00121 0.01050 0.00320
Dy1 0.00248 -0.03974 -0.00169
Dy2 0.00021 0.00002 0.00219
Dy3 -0.00081 -0.00125 0.00482
Dy4 -0.00093 0.00020 0.00267
Dy5 0.00140 -0.00004 0.00505
Dy6 -0.00367 0.00677 0.00707
Au1 0.00185 -0.00009 0.00201
Au2 0.25081 0.52340 -0.15496
Au3 0.00080 0.00062 0.00185
Au4 0.00179 -0.00103 -0.00037
Au5 -0.00040 -0.00040 0.00131
Au6 -0.00018 0.00071 0.00219
Au7 -0.00201 -0.02150 -0.00352
Au8 -0.00138 0.00002 0.00129

Au2 moved by 0.00171 0.00000 0.01490; energy -174363.817005
F1 -0.00058 0.00007 -0.00466
F2 -0.00056 -0.00495 -0.00263
F3 0.00184 0.00308 0.00740
F4 0.00104 -0.00002 -0.00399
F5 -0.00088 0.00051 -0.00461
F6 -0.00088 -0.00051 -0.00461
F7 0.00052 -0.00050 -0.00503
F8 0.00052 0.00050 -0.00503
F9 -0.00142 0.00000 -0.00589
F10 -0.00022 0.00000 -0.00590
F11 0.00184 -0.00308 0.00740
F12 0.00104 0.00002 -0.00399
F13 -0.00251 0.00000 -0.00318
F14 -0.00380 0.00000 -0.00581
F15 -0.00456 0.01145 0.04361
F16 -0.00456 -0.01145 0.04361
F17 -0.00034 0.00000 -0.00590
F18 -0.00056 0.00495 -0.00263
F19 0.00120 0.00000 -0.00184
F20 -0.11270 0.00000 0.12315
F21 0.00085 0.00000 -0.00523
F22 0.00057 0.00000 -0.00238
F23 -0.11177 0.00000 0.13869
F24 -0.00058 -0.00007 -0.00466
F25 0.00120 0.00000 -0.00184
F26 -0.00095 0.00000 0.01575
Dy1 -0.00320 0.00000 -0.02420
Dy2 0.00069 0.00000 0.01211
Dy3 -0.00015 0.00000 0.01460
Dy4 -0.00142 0.00000 0.01418
Dy5 0.00072 0.00000 0.01583
Dy6 0.00522 0.00000 0.02399
Au1 0.00376 0.00000 0.00640
Au2 0.23100 0.00000 -0.37103
Au3 0.00120 0.00000 0.00496
Au4 0.00162 0.00000 0.00036
Au5 -0.00079 -0.00172 0.00409
Au6 -0.00079 0.00172 0.00409
Au7 -0.00102 0.00000 -0.00967
Au8 -0.00060 0.00000 0.00447

Au2 moved by -0.00171 0.00000 -0.01490; energy -174363.817027
F1 0.00092 0.00037 0.00474
F2 0.00093 0.00428 0.00243
F3 -0.00185 -0.00391 -0.00775
F4 -0.00059 0.00092 0.00411
F5 0.00066 -0.00012 0.00450
F6 0.00066 0.00012 0.00450
F7 -0.00092 0.00096 0.00490
F8 -0.00092 -0.00096 0.00490
F9 -0.00008 0.00000 0.00773
F10 -0.00137 0.00000 0.00415
F11 -0.00185 0.00391 -0.00775
F12 -0.00059 -0.00092 0.00411
F13 0.00039 0.00000 0.00166
F14 0.00054 0.00000 0.00340
F15 0.00528 -0.01129 -0.04318
F16 0.00528 0.01129 -0.04318
F17 -0.00041 0.00000 0.00582
F18 0.00093 -0.00428 0.00243
F19 0.00047 -0.00033 0.00267
F20 0.10223 0.00000 -0.11885
F21 -0.00048 0.00000 0.00537
F22 -0.00004 0.00000 0.00134
F23 0.11579 0.00000 -0.13822
F24 0.00092 -0.00037 0.00474
F25 0.00047 0.00033 0.00267
F26 0.00090 0.00000 -0.01667
Dy1 0.00328 0.00000 0.02572
Dy2 -0.00059 0.00000 -0.01445
Dy3 -0.00188 0.00000 -0.01114
Dy4 0.00015 0.00000 -0.01663
Dy5 0.00255 0.00000 -0.01301
Dy6 -0.00203 0.00000 -0.02821
Au1 -0.00144 0.00000 -0.00542
Au2 -0.22672 0.00000 0.36914
Au3 -0.00144 0.00000 -0.00314
Au4 -0.00020 0.00000 0.00007
Au5 0.00081 0.00190 -0.00389
Au6 0.00081 -0.00190 -0.00389
Au7 -0.00008 0.00000 0.00985
Au8 -0.00052 0.00000 -0.00557

Au3 moved by 0.00813 0.01260 0.00000; energy -174363.819166
F1 0.00016 0.00042 0.00003
F2 0.00018 -0.00043 -0.00009
F3 0.00013 -0.00052 0.00015
F4 0.00037 0.00029 -0.00115
F5 -0.00011 0.00019 -0.00012
F6 -0.00012 -0.00023 -0.00010
F7 -0.00019 0.00022 -0.00012
F8 -0.00019 -0.00021 -0.00013
F9 -0.00075 0.00000 0.00083
F10 -0.00079 -0.00010 -0.00094
F11 0.00008 0.00052 0.00004
F12 -0.00009 -0.00084 0.00137
F13 -0.00109 -0.00066 -0.00198
F14 -0.00199 -0.00127 -0.00174
F15 -0.00042 0.00073 -0.00055
F16 -0.00022 0.00006 0.00031
F17 -0.00044 0.00221 0.00072
F18 0.00017 0.00040 -0.00013
F19 0.00414 -0.00458 -0.00281
F20 -0.00206 0.00015 -0.00208
F21 0.00017 0.00009 0.00006
F22 0.00027 0.00000 -0.00054
F23 -0.00122 0.00001 0.00141
F24 0.00020 0.00002 -0.00010
F25 0.00175 -0.00462 0.00072
F26 0.00014 -0.00087 0.00004
Dy1 -0.00003 0.00016 0.00030
Dy2 0.00191 -0.00670 -0.00184
Dy3 -0.00100 0.00002 0.00188
Dy4 -0.00064 -0.00015 -0.00105
Dy5 0.00166 0.00114 0.00172
Dy6 0.00165 -0.00003 -0.00180
Au1 0.00268 0.02140 0.00105
Au2 0.00100 -0.00062 -0.00014
Au3 -0.03428 -0.04497 0.00537
Au4 0.00702 0.00008 0.00077
Au5 -0.00112 0.02140 0.02447
Au6 -0.00278 0.01846 -0.02265
Au7 -0.00341 0.00422 -0.00062
Au8 0.02930 -0.00538 -0.00055

Au3 moved by -0.00813 -0.01260 0.00000; energy -174363.819146
F1 0.00017 -0.00001 0.00002
F2 0.00017 -0.00030 -0.00011
F3 0.00008 -0.00066 0.00018
F4 0.00010 0.00064 0.00121
F5 -0.00011 0.00021 -0.00002
F6 -0.00010 -0.00017 -0.00004
F7 -0.00020 0.00024 -0.00005
F8 -0.00020 -0.00024 -0.00004
F9 -0.00075 0.00000 0.00093
F10 -0.00080 0.00010 -0.00085
F11 0.00013 0.00066 0.00029
F12 0.00057 -0.00009 -0.00132
F13 -0.00104 0.00067 0.00049
F14 -0.00131 0.00128 -0.00078
F15 0.00095 -0.00025 0.00041
F16 0.00075 -0.00054 -0.00046
F17 -0.00034 -0.00223 -0.00139
F18 0.00018 0.00033 -0.00008
F19 -0.00276 0.00406 0.00382
F20 -0.00124 -0.00017 0.00329
F21 0.00021 -0.00009 0.00004
F22 0.00027 0.00000 -0.00050
F23 -0.00154 -0.00001 0.00205
F24 0.00013 -0.00043 0.00016
F25 0.00004 0.00508 0.00010
F26 -0.00022 0.00087 -0.00072
Dy1 0.00003 -0.00016 0.00061
Dy2 -0.00180 0.00672 -0.00037
Dy3 -0.00102 -0.00002 0.00169
Dy4 -0.00063 0.00015 -0.00128
Dy5 0.00161 -0.00114 0.00129
Dy6 0.00165 0.00002 -0.00222
Au1 -0.00029 -0.02150 0.00015
Au2 0.00286 0.00062 -0.00179
Au3 0.03420 0.04522 -0.00034
Au4 -0.00565 -0.00005 -0.00033
Au5 0.00123 -0.02194 -0.02533
Au6 0.00268 -0.01805 0.02191
Au7 0.00243 -0.00421 0.00078
Au8 -0.03044 0.00541 -0.00137

Au3 moved by 0.00171 0.00000 0.01490; energy -174363.817743
F1 -0.00049 0.00285 -0.00496
F2 0.00069 -0.00041 -0.00317
F3 -0.00044 -0.00087 -0.00255
F4 -0.00020 -0.00514 0.00022
F5 -0.00077 -0.00036 -0.00295
F6 -0.00077 0.00036 -0.00295
F7 0.00040 0.00036 -0.00330
F8 0.00040 -0.00036 -0.00330
F9 -0.00116 0.00000 -0.00267
F10 -0.00025 0.00000 -0.00378
F11 -0.00044 0.00087 -0.00255
F12 -0.00020 0.00514 0.00022
F13 0.00113 0.00000 0.00313
F14 0.00289 0.00000 0.00534
F15 0.00010 -0.00002 -0.00123
F16 0.00010 0.00002 -0.00123
F17 0.00292 0.00000 0.08784
F18 0.00069 0.00041 -0.00317
F19 -0.00148 -0.00145 0.01356
F20 -0.00115 0.00000 -0.00124
F21 0.00058 0.00000 -0.00432
F22 -0.00018 0.00000 -0.00395
F23 0.00017 0.00000 -0.00149
F24 -0.00049 -0.00285 -0.00496
F25 -0.00148 0.00145 0.01356
F26 -0.00030 0.00000 -0.00400
Dy1 -0.00041 0.00000 0.00917
Dy2 -0.00071 0.00000 0.01589
Dy3 -0.00043 0.00000 0.01110
Dy4 -0.00119 0.00000 0.00995
Dy5 0.00097 0.00000 0.00479
Dy6 0.00225 0.00000 0.00781
Au1 -0.00520 0.00000 -0.00989
Au2 0.00002 0.00000 0.00347
Au3 -0.00178 0.00000 -0.25545
Au4 0.00112 0.00000 0.00216
Au5 0.00003 0.04422 0.04590
Au6 0.00003 -0.04422 0.04590
Au7 0.00006 0.00000 0.00031
Au8 0.00498 0.00000 0.04277

Au3 moved by -0.00171 0.00000 -0.01490; energy -174363.817594
F1 0.00081 -0.00238 0.00496
F2 -0.00033 -0.00032 0.00295
F3 0.00065 -0.00030 0.00287
F4 0.00065 0.00596 -0.00010
F5 0.00054 0.00075 0.00280
F6 0.00054 -0.00075 0.00280
F7 -0.00079 0.00009 0.00311
F8 -0.00079 -0.00009 0.00311
F9 -0.00034 0.00000 0.00441
F10 -0.00133 0.00000 0.00198
F11 0.00065 0.00030 0.00287
F12 0.00065 -0.00596 -0.00010
F13 -0.00327 0.00000 -0.00484
F14 -0.00610 0.00000 -0.00768
F15 0.00042 0.00049 0.00106
F16 0.00042 -0.00049 0.00106
F17 -0.00357 0.00000 -0.08031
F18 -0.00033 0.00032 0.00295
F19 0.00316 0.00097 -0.01270
F20 -0.00212 0.00000 0.00240
F21 -0.00020 0.00000 0.00439
F22 0.00072 0.00000 0.00290
F23 -0.00292 0.00000 0.00492
F24 0.00081 0.00238 0.00496
F25 0.00316 -0.00097 -0.01270
F26 0.00024 0.00000 0.00336
Dy1 0.00040 0.00000 -0.00823
Dy2 0.00080 0.00000 -0.01793
Dy3 -0.00159 0.00000 -0.00750
Dy4 -0.00008 0.00000 -0.01220
Dy5 0.00230 0.00000 -0.00189
Dy6 0.00105 0.00000 -0.01178
Au1 0.00750 0.00000 0.01091
Au2 0.00381 0.00000 -0.00536
Au3 0.00217 0.00000 0.25627
Au4 0.00029 0.00000 -0.00188
Au5 0.00002 -0.04661 -0.04825
Au6 0.00002 0.04661 -0.04825
Au7 -0.00112 0.00000 0.00002
Au8 -0.00691 0.00000 -0.04535

Au4 moved by 0.00813 0.01260 0.00000; energy -174363.818875
F1 0.00016 0.00018 -0.00002
F2 0.00020 -0.00044 -0.00009
F3 0.00007 -0.00053 -0.00003
F4 0.00026 0.00051 -0.00015
F5 -0.00012 0.00021 -0.00015
F6 -0.00012 -0.00021 -0.00015
F7 -0.00019 0.00021 -0.00017
F8 -0.00018 -0.00021 -0.00017
F9 -0.00075 -0.00001 0.00078
F10 -0.00079 0.00000 -0.00099
F11 0.00009 0.00046 0.00002
F12 0.00024 -0.00051 -0.00004
F13 -0.00001 -0.00095 -0.00618
F14 -0.00178 0.00003 -0.00147
F15 -0.00198 0.00174 -0.00234
F16 -0.00147 0.00008 0.00145
F17 -0.00112 0.00000 0.00040
F18 0.00018 0.00044 -0.00014
F19 0.00157 -0.00033 0.00070
F20 -0.00174 0.00061 -0.00109
F21 0.00020 0.00000 -0.00002
F22 0.00026 0.00000 -0.00058
F23 -0.00122 0.00000 0.00138
F24 0.00016 -0.00016 -0.00002
F25 0.00184 -0.00045 -0.00020
F26 0.00234 -0.00073 0.00072
Dy1 -0.00004 -0.00022 0.00042
Dy2 0.00012 -0.00016 -0.00111
Dy3 -0.00099 -0.00001 0.00199
Dy4 -0.00065 0.00000 -0.00093
Dy5 0.00160 0.00004 0.00178
Dy6 0.00169 0.00004 -0.00166
Au1 0.00199 -0.00002 0.00065
Au2 0.00083 0.00104 -0.00033
Au3 0.00621 0.00008 0.00039
Au4 -0.09047 -0.05391 0.00101
Au5 0.03805 0.03187 0.01160
Au6 0.02735 0.02157 -0.00572
Au7 0.02942 -0.00540 0.00012
Au8 -0.01119 0.00513 0.00038

Au4 moved by -0.00813 -0.01260 0.00000; energy -174363.818874
F1 0.00017 0.00027 0.00005
F2 0.00016 -0.00029 -0.00011
F3 0.00014 -0.00065 0.00036
F4 0.00020 0.00038 0.00024
F5 -0.00010 0.00019 0.00000
F6 -0.00010 -0.00019 0.00000
F7 -0.00020 0.00025 -0.00001
F8 -0.00020 -0.00024 -0.00001
F9 -0.00074 0.00000 0.00097
F10 -0.00080 0.00000 -0.00081
F11 0.00011 0.00071 0.00031
F12 0.00022 -0.00038 0.00013
F13 -0.00208 0.00099 0.00461
F14 -0.00150 -0.00003 -0.00100
F15 0.00251 -0.00129 0.00220
F16 0.00197 -0.00055 -0.00161
F17 0.00039 -0.00001 -0.00056
F18 0.00017 0.00029 -0.00007
F19 0.00008 -0.00003 0.00012
F20 -0.00153 -0.00062 0.00218
F21 0.00018 0.00000 0.00011
F22 0.00028 0.00000 -0.00046
F23 -0.00153 0.00001 0.00206
F24 0.00017 -0.00028 0.00005
F25 -0.00014 0.00078 0.00102
F26 -0.00242 0.00074 -0.00139
Dy1 0.00003 0.00022 0.00048
Dy2 -0.00003 0.00016 -0.00109
Dy3 -0.00102 0.00001 0.00159
Dy4 -0.00062 0.00000 -0.00136
Dy5 0.00167 -0.00004 0.00117
Dy6 0.00160 -0.00004 -0.00235
Au1 0.00036 0.00003 0.00042
Au2 0.00299 -0.00102 -0.00157
Au3 -0.00645 -0.00004 0.00139
Au4 0.09144 0.05346 -0.00092
Au5 -0.03467 -0.02953 -0.01066
Au6 -0.03023 -0.02351 0.00649
Au7 -0.03046 0.00538 -0.00069
Au8 0.01001 -0.00513 -0.00129

Au4 moved by 0.00171 0.00000 0.01490; energy -174363.819254
F1 0.00002 0.00002 -0.00090
F2 0.00042 -0.00037 -0.00109
F3 -0.00026 -0.00092 -0.00095
F4 0.00040 0.00078 -0.00097
F5 -0.00028 0.00024 -0.00113
F6 -0.00028 -0.00024 -0.00113
F7 -0.00002 0.00023 -0.00110
F8 -0.00002 -0.00023 -0.00110
F9 -0.00088 0.00000 -0.00025
F10 -0.00067 0.00000 -0.00208
F11 -0.00026 0.00092 -0.00095
F12 0.00040 -0.00078 -0.00097
F13 -0.00347 0.00000 0.00275
F14 -0.00236 0.00000 -0.00319
F15 -0.00025 0.00041 0.00284
F16 -0.00025 -0.00041 0.00284
F17 -0.00071 0.00000 0.00051
F18 0.00042 0.00037 -0.00109
F19 0.00111 -0.00087 0.00022
F20 -0.00325 0.00000 0.00259
F21 0.00032 0.00000 -0.00102
F22 0.00009 0.00000 -0.00176
F23 -0.00165 0.00000 0.00151
F24 0.00002 -0.00002 -0.00090
F25 0.00111 0.00087 0.00022
F26 0.00018 0.00000 0.00215
Dy1 -0.00011 0.00000 0.00500
Dy2 0.00026 0.00000 0.00095
Dy3 -0.00081 0.00000 0.00501
Dy4 -0.00083 0.00000 0.00195
Dy5 0.00149 0.00000 0.00520
Dy6 0.00199 0.00000 0.00094
Au1 0.00471 0.00000 0.00595
Au2 0.00279 0.00000 -0.00081
Au3 0.00213 0.00000 0.00256
Au4 -0.01631 0.00000 -0.05164
Au5 0.00716 0.00670 -0.00612
Au6 0.00716 -0.00670 -0.00612
Au7 0.00498 0.00000 0.04357
Au8 -0.00450 0.00000 -0.00149

Au4 moved by -0.00171 0.00000 -0.01490; energy -174363.819077
F1 0.00031 0.00042 0.00094
F2 -0.00006 -0.00036 0.00089
F3 0.00048 -0.00024 0.00128
F4 0.00006 0.00012 0.00107
F5 0.00006 0.00016 0.00098
F6 0.00006 -0.00016 0.00098
F7 -0.00037 0.00023 0.00093
F8 -0.00037 -0.00023 0.00093
F9 -0.00062 0.00000 0.00201
F10 -0.00091 0.00000 0.00028
F11 0.00048 0.00024 0.00128
F12 0.00006 -0.00012 0.00107
F13 0.00129 0.00000 -0.00427
F14 -0.00093 0.00000 0.00071
F15 0.00076 0.00007 -0.00312
F16 0.00076 -0.00007 -0.00312
F17 0.00001 0.00000 -0.00067
F18 -0.00006 0.00036 0.00089
F19 0.00053 0.00052 0.00067
F20 0.00005 0.00000 -0.00137
F21 0.00005 0.00000 0.00112
F22 0.00045 0.00000 0.00072
F23 -0.00107 0.00000 0.00191
F24 0.00031 -0.00042 0.00094
F25 0.00053 -0.00052 0.00067
F26 -0.00022 0.00000 -0.00286
Dy1 0.00010 0.00000 -0.00415
Dy2 -0.00017 0.00000 -0.00318
Dy3 -0.00121 0.00000 -0.00144
Dy4 -0.00044 0.00000 -0.00426
Dy5 0.00178 0.00000 -0.00224
Dy6 0.00130 0.00000 -0.00495
Au1 -0.00227 0.00000 -0.00479
Au2 0.00102 0.00000 -0.00110
Au3 -0.00254 0.00000 -0.00105
Au4 0.01843 0.00000 0.05385
Au5 -0.00697 -0.00660 0.00607
Au6 -0.00697 0.00660 0.00607
Au7 -0.00712 0.00000 -0.04450
Au8 0.00345 0.00000 0.00082

Au5 moved by 0.01500 0.00000 0.00000; energy -174363.818721
F1 0.00016 0.00020 0.00005
F2 0.00017 -0.00034 -0.00014
F3 0.00012 -0.00061 0.00022
F4 0.00025 0.00047 -0.00001
F5 -0.00011 0.00020 -0.00008
F6 -0.00011 -0.00020 -0.00008
F7 -0.00019 0.00023 -0.00009
F8 -0.00019 -0.00023 -0.00009
F9 -0.00075 0.00000 0.00088
F10 -0.00079 0.00000 -0.00091
F11 0.00010 0.00061 0.00017
F12 0.00022 -0.00046 0.00003
F13 -0.00136 -0.00170 0.00307
F14 -0.00156 0.00003 -0.00129
F15 0.00016 0.00039 0.00012
F16 0.00186 0.00023 0.00019
F17 -0.00113 -0.00017 0.00028
F18 0.00018 0.00034 -0.00011
F19 0.00073 -0.00032 0.00023
F20 -0.00194 0.00171 -0.00330
F21 0.00019 0.00000 0.00005
F22 0.00027 0.00000 -0.00053
F23 -0.00129 -0.00002 0.00177
F24 0.00016 -0.00020 0.00002
F25 0.00244 -0.00028 0.00016
F26 -0.00080 0.00017 -0.00070
Dy1 0.00002 0.00007 0.00048
Dy2 0.00007 -0.00007 -0.00112
Dy3 -0.00101 0.00001 0.00181
Dy4 -0.00064 -0.00001 -0.00116
Dy5 0.00163 0.00002 0.00153
Dy6 0.00165 -0.00002 -0.00204
Au1 0.00174 -0.00014 0.00141
Au2 0.00248 0.00013 -0.00183
Au3 -0.00373 0.00089 0.00122
Au4 0.06066 0.00273 -0.00003
Au5 -0.11437 0.00013 0.00019
Au6 -0.00046 -0.00010 0.00013
Au7 -0.00412 -0.00095 -0.00027
Au8 0.05933 -0.00274 -0.00024

Au5 moved by -0.01500 0.00000 0.00000; energy -174363.818715
F1 0.00017 0.00024 -0.00002
F2 0.00018 -0.00038 -0.00007
F3 0.00009 -0.00057 0.00011
F4 0.00021 0.00043 0.00010
F5 -0.00011 0.00020 -0.00007
F6 -0.00011 -0.00020 -0.00007
F7 -0.00019 0.00023 -0.00009
F8 -0.00019 -0.00023 -0.00009
F9 -0.00075 0.00000 0.00087
F10 -0.00079 0.00000 -0.00089
F11 0.00011 0.00057 0.00015
F12 0.00024 -0.00043 0.00005
F13 -0.00080 0.00169 -0.00458
F14 -0.00173 -0.00002 -0.00119
F15 0.00036 0.00009 -0.00026
F16 -0.00134 -0.00070 -0.00032
F17 0.00038 0.00013 -0.00040
F18 0.00018 0.00038 -0.00010
F19 0.00093 -0.00003 0.00059
F20 -0.00140 -0.00170 0.00441
F21 0.00019 0.00000 0.00004
F22 0.00027 0.00000 -0.00052
F23 -0.00147 0.00002 0.00168
F24 0.00016 -0.00024 0.00001
F25 -0.00077 0.00061 0.00064
F26 0.00071 -0.00014 0.00000
Dy1 -0.00002 -0.00007 0.00044
Dy2 0.00003 0.00007 -0.00108
Dy3 -0.00101 -0.00001 0.00178
Dy4 -0.00063 0.00001 -0.00113
Dy5 0.00164 -0.00002 0.00144
Dy6 0.00165 0.00002 -0.00196
Au1 0.00062 0.00014 -0.00034
Au2 0.00137 -0.00012 -0.00009
Au3 0.00346 -0.00096 0.00037
Au4 -0.05945 -0.00627 -0.00045
Au5 0.11493 0.00005 0.00006
Au6 0.00047 -0.00007 0.00012
Au7 0.00309 0.00101 0.00072
Au8 -0.06067 0.00628 0.00015

Au5 moved by 0.00000 0.01500 0.00000; energy -174363.818615
F1 0.00017 0.00031 -0.00013
F2 0.00017 -0.00027 -0.00025
F3 0.00010 -0.00075 0.00020
F4 0.00023 0.00029 0.00008
F5 -0.00013 0.00018 -0.00013
F6 -0.00013 -0.00018 -0.00014
F7 -0.00018 0.00025 -0.00015
F8 -0.00018 -0.00025 -0.00015
F9 -0.00076 0.00000 0.00082
F10 -0.00078 0.00000 -0.00096
F11 0.00009 0.00078 0.00013
F12 0.00025 -0.00026 0.00001
F13 -0.00090 0.00249 -0.00769
F14 -0.00185 0.00003 -0.00115
F15 -0.00018 0.00038 -0.00023
F16 -0.00011 -0.00007 0.00060
F17 -0.00055 0.00162 -0.00311
F18 0.00019 0.00028 -0.00019
F19 0.00129 -0.00003 0.00022
F20 -0.00184 0.00246 -0.00650
F21 0.00020 0.00000 -0.00005
F22 0.00026 0.00000 -0.00062
F23 -0.00117 0.00003 0.00181
F24 0.00015 -0.00030 -0.00007
F25 0.00121 0.00034 0.00106
F26 0.00013 0.00163 -0.00338
Dy1 0.00001 0.00011 0.00070
Dy2 0.00004 0.00011 -0.00087
Dy3 -0.00100 0.00001 0.00202
Dy4 -0.00064 0.00001 -0.00091
Dy5 0.00160 -0.00004 0.00145
Dy6 0.00168 -0.00004 -0.00205
Au1 -0.00001 -0.00019 -0.00142
Au2 0.00313 -0.00018 -0.00294
Au3 0.00301 0.02422 0.04729
Au4 0.00814 0.03099 0.00583
Au5 0.00026 -0.12827 -0.07671
Au6 0.00002 0.00869 -0.00238
Au7 -0.00365 0.02329 0.04440
Au8 -0.00827 0.03230 0.00554

Au5 moved by 0.00000 -0.01500 0.00000; energy -174363.818616
F1 0.00016 0.00013 0.00016
F2 0.00018 -0.00045 0.00004
F3 0.00011 -0.00044 0.00012
F4 0.00023 0.00061 0.00000
F5 -0.00010 0.00022 -0.00002
F6 -0.00009 -0.00022 -0.00002
F7 -0.00021 0.00021 -0.00003
F8 -0.00021 -0.00021 -0.00004
F9 -0.00074 -0.00001 0.00093
F10 -0.00081 -0.00001 -0.00085
F11 0.00012 0.00040 0.00020
F12 0.00021 -0.00064 0.00007
F13 -0.00125 -0.00246 0.00627
F14 -0.00144 -0.00003 -0.00133
F15 0.00071 0.00009 0.00012
F16 0.00062 -0.00041 -0.00072
F17 -0.00018 -0.00163 0.00297
F18 0.00017 0.00044 -0.00002
F19 0.00039 -0.00030 0.00057
F20 -0.00148 -0.00249 0.00752
F21 0.00018 0.00000 0.00014
F22 0.00028 0.00000 -0.00043
F23 -0.00158 -0.00003 0.00164
F24 0.00018 -0.00014 0.00010
F25 0.00045 0.00000 -0.00026
F26 -0.00021 -0.00163 0.00270
Dy1 -0.00002 -0.00011 0.00023
Dy2 0.00006 -0.00011 -0.00134
Dy3 -0.00102 -0.00001 0.00157
Dy4 -0.00062 -0.00001 -0.00137
Dy5 0.00167 0.00004 0.00153
Dy6 0.00161 0.00004 -0.00196
Au1 0.00239 0.00018 0.00253
Au2 0.00075 0.00019 0.00097
Au3 -0.00328 -0.02329 -0.04339
Au4 -0.00691 -0.03231 -0.00583
Au5 0.00016 0.12845 0.07696
Au6 -0.00002 -0.00887 0.00263
Au7 0.00262 -0.02422 -0.04627
Au8 0.00693 -0.03098 -0.00611

Au5 moved by 0.00171 0.00000 0.01490; energy -174363.818867
F1 0.00001 0.00009 -0.00089
F2 0.00033 -0.00049 -0.00102
F3 -0.00006 -0.00048 -0.00079
F4 0.00039 0.00057 -0.00093
F5 -0.00027 0.00023 -0.00105
F6 -0.00028 -0.00023 -0.00105
F7 -0.00003 0.00020 -0.00106
F8 -0.00003 -0.00020 -0.00106
F9 -0.00086 0.00000 -0.00021
F10 -0.00068 0.00000 -0.00199
F11 -0.00004 0.00052 -0.00072
F12 0.00037 -0.00053 -0.00085
F13 -0.00253 -0.00291 0.00312
F14 -0.00156 -0.00014 -0.00228
F15 0.00051 -0.00064 0.00046
F16 -0.00016 -0.00005 -0.00018
F17 -0.00064 0.00188 0.00080
F18 0.00034 0.00051 -0.00099
F19 0.00056 -0.00109 0.00088
F20 -0.00030 -0.00242 0.00352
F21 0.00032 0.00000 -0.00099
F22 0.00014 0.00000 -0.00156
F23 -0.00144 -0.00015 0.00070
F24 0.00000 -0.00007 -0.00086
F25 0.00162 0.00027 0.00023
F26 0.00004 0.00190 0.00033
Dy1 -0.00016 -0.00012 0.00289
Dy2 0.00021 -0.00013 0.00131
Dy3 -0.00082 0.00000 0.00476
Dy4 -0.00082 0.00000 0.00181
Dy5 0.00146 0.00003 0.00478
Dy6 0.00182 0.00002 0.00128
Au1 0.00428 0.00049 0.00503
Au2 -0.00095 0.00056 0.00323
Au3 0.00186 0.02918 0.04899
Au4 0.01208 0.01072 -0.00621
Au5 -0.01322 -0.07622 -0.09390
Au6 -0.00004 0.00240 -0.00380
Au7 -0.00330 0.02665 0.04564
Au8 0.00184 0.00964 -0.00737

Au5 moved by -0.00171 0.00000 -0.01490; energy -174363.818867
F1 0.00032 0.00035 0.00092
F2 0.00002 -0.00023 0.00081
F3 0.00026 -0.00070 0.00112
F4 0.00007 0.00034 0.00101
F5 0.00005 0.00017 0.00090
F6 0.00005 -0.00017 0.00090
F7 -0.00036 0.00026 0.00088
F8 -0.00036 -0.00026 0.00088
F9 -0.00064 0.00000 0.00196
F10 -0.00090 0.00000 0.00019
F11 0.00025 0.00067 0.00105
F12 0.00009 -0.00037 0.00093
F13 0.00036 0.00281 -0.00460
F14 -0.00172 0.00014 -0.00020
F15 0.00000 0.00111 -0.00059
F16 0.00068 -0.00044 0.00005
F17 -0.00011 -0.00187 -0.00082
F18 0.00002 0.00021 0.00077
F19 0.00110 0.00075 -0.00008
F20 -0.00305 0.00248 -0.00237
F21 0.00005 0.00000 0.00108
F22 0.00040 0.00000 0.00051
F23 -0.00131 0.00015 0.00274
F24 0.00033 -0.00037 0.00090
F25 0.00005 0.00007 0.00058
F26 -0.00014 -0.00191 -0.00112
Dy1 0.00015 0.00011 -0.00195
Dy2 -0.00011 0.00013 -0.00352
Dy3 -0.00119 0.00000 -0.00116
Dy4 -0.00045 0.00000 -0.00410
Dy5 0.00181 -0.00003 -0.00180
Dy6 0.00148 -0.00003 -0.00528
Au1 -0.00183 -0.00053 -0.00386
Au2 0.00488 -0.00052 -0.00524
Au3 -0.00211 -0.02684 -0.04470
Au4 -0.01083 -0.01066 0.00699
Au5 0.01280 0.07645 0.09405
Au6 0.00005 -0.00258 0.00404
Au7 0.00249 -0.02897 -0.04786
Au8 -0.00266 -0.00972 0.00603

Au7 moved by 0.00813 0.01260 0.00000; energy -174363.819167
F1 0.00016 0.00026 0.00003
F2 0.00022 -0.00013 0.00001
F3 -0.00023 -0.00098 -0.00118
F4 0.00020 0.00038 0.00016
F5 -0.00011 0.00019 -0.00005
F6 -0.00011 -0.00018 -0.00004
F7 -0.00019 0.00022 -0.00005
F8 -0.00020 -0.00026 -0.00007
F9 -0.00075 -0.00010 0.00091
F10 -0.00079 0.00000 -0.00086
F11 0.00023 0.00043 0.00135
F12 0.00025 -0.00038 0.00005
F13 -0.00146 0.00016 0.00182
F14 -0.00149 0.00001 -0.00093
F15 0.00120 -0.00456 -0.00038
F16 0.00357 -0.00466 0.00317
F17 -0.00018 -0.00087 -0.00045
F18 0.00018 0.00057 -0.00013
F19 0.00035 0.00013 0.00003
F20 -0.00167 -0.00065 0.00180
F21 0.00019 0.00000 0.00005
F22 0.00025 0.00009 -0.00055
F23 -0.00173 -0.00127 0.00222
F24 0.00017 -0.00028 0.00000
F25 0.00017 0.00065 0.00089
F26 -0.00009 0.00221 -0.00114
Dy1 0.00185 -0.00671 0.00123
Dy2 0.00002 0.00016 -0.00093
Dy3 -0.00101 -0.00015 0.00171
Dy4 -0.00063 0.00002 -0.00122
Dy5 0.00163 -0.00002 0.00130
Dy6 0.00167 0.00114 -0.00221
Au1 0.00026 -0.00061 -0.00028
Au2 0.00343 0.02143 -0.00145
Au3 -0.00302 0.00422 0.00160
Au4 0.03065 -0.00537 0.00053
Au5 -0.00284 0.01864 0.02287
Au6 -0.00108 0.02121 -0.02426
Au7 -0.03478 -0.04502 -0.00458
Au8 0.00570 0.00010 -0.00098

Au7 moved by -0.00813 -0.01260 0.00000; energy -174363.819143
F1 0.00017 0.00019 -0.00001
F2 0.00014 -0.00057 -0.00025
F3 0.00045 -0.00024 0.00154
F4 0.00026 0.00052 -0.00009
F5 -0.00012 0.00021 -0.00011
F6 -0.00012 -0.00021 -0.00012
F7 -0.00019 0.00024 -0.00014
F8 -0.00018 -0.00020 -0.00012
F9 -0.00075 0.00010 0.00083
F10 -0.00079 0.00000 -0.00095
F11 -0.00002 0.00079 -0.00100
F12 0.00021 -0.00052 0.00003
F13 -0.00066 -0.00017 -0.00343
F14 -0.00180 -0.00001 -0.00155
F15 -0.00056 0.00516 0.00024
F16 -0.00334 0.00400 -0.00351
F17 -0.00056 0.00087 0.00032
F18 0.00018 0.00013 -0.00011
F19 0.00133 -0.00047 0.00079
F20 -0.00164 0.00066 -0.00070
F21 0.00019 0.00000 0.00003
F22 0.00029 -0.00009 -0.00051
F23 -0.00104 0.00128 0.00127
F24 0.00016 -0.00016 0.00003
F25 0.00151 -0.00031 -0.00008
F26 -0.00004 -0.00223 0.00099
Dy1 -0.00184 0.00673 -0.00029
Dy2 0.00008 -0.00016 -0.00125
Dy3 -0.00100 0.00015 0.00192
Dy4 -0.00064 -0.00001 -0.00105
Dy5 0.00163 0.00002 0.00170
Dy6 0.00162 -0.00115 -0.00182
Au1 0.00211 0.00061 0.00136
Au2 0.00044 -0.02154 -0.00059
Au3 0.00282 -0.00421 0.00028
Au4 -0.02922 0.00540 0.00082
Au5 0.00273 -0.01788 -0.02163
Au6 0.00119 -0.02211 0.02564
Au7 0.03392 0.04527 0.00159
Au8 -0.00691 -0.00007 -0.00002

Au7 moved by 0.00171 0.00000 0.01490; energy -174363.817595
F1 -0.00034 0.00020 -0.00303
F2 0.00083 0.00224 -0.00502
F3 0.00048 -0.00615 0.00028
F4 0.00077 0.00013 -0.00263
F5 -0.00070 0.00006 -0.00325
F6 -0.00070 -0.00006 -0.00325
F7 0.00046 0.00078 -0.00294
F8 0.00046 -0.00078 -0.00294
F9 -0.00129 0.00000 -0.00198
F10 -0.00038 0.00000 -0.00441
F11 0.00048 0.00615 0.00028
F12 0.00077 -0.00013 -0.00263
F13 -0.00171 0.00000 -0.00142
F14 -0.00311 0.00000 -0.00429
F15 0.00352 -0.00102 0.01368
F16 0.00352 0.00102 0.01368
F17 -0.00002 0.00000 -0.00393
F18 0.00083 -0.00224 -0.00502
F19 0.00072 -0.00047 -0.00070
F20 -0.00386 0.00000 0.00525
F21 0.00064 0.00000 -0.00336
F22 -0.00013 0.00000 -0.00487
F23 -0.00598 0.00000 0.00839
F24 -0.00034 -0.00020 -0.00303
F25 0.00072 0.00047 -0.00070
F26 -0.00325 0.00000 0.07951
Dy1 0.00153 0.00000 0.01761
Dy2 0.00044 0.00000 0.00765
Dy3 -0.00046 0.00000 0.01278
Dy4 -0.00121 0.00000 0.00809
Dy5 0.00104 0.00000 0.01115
Dy6 0.00232 0.00000 0.00126
Au1 0.00266 0.00000 0.00456
Au2 0.00890 0.00000 -0.01157
Au3 -0.00208 0.00000 0.00130
Au4 0.00825 0.00000 0.04495
Au5 -0.00098 0.04604 0.04792
Au6 -0.00098 -0.04604 0.04792
Au7 -0.01368 0.00000 -0.25663
Au8 0.00189 0.00000 0.00135

Au7 moved by -0.00171 0.00000 -0.01490; energy -174363.817703
F1 0.00067 0.00025 0.00307
F2 -0.00048 -0.00300 0.00484
F3 -0.00029 0.00504 0.00002
F4 -0.00031 0.00076 0.00272
F5 0.00048 0.00034 0.00311
F6 0.00048 -0.00034 0.00311
F7 -0.00085 -0.00033 0.00277
F8 -0.00085 0.00033 0.00277
F9 -0.00021 0.00000 0.00373
F10 -0.00120 0.00000 0.00262
F11 -0.00029 -0.00504 0.00002
F12 -0.00031 -0.00076 0.00272
F13 -0.00039 0.00000 -0.00010
F14 -0.00016 0.00000 0.00184
F15 -0.00314 0.00166 -0.01390
F16 -0.00314 -0.00166 -0.01390
F17 -0.00070 0.00000 0.00375
F18 -0.00048 0.00300 0.00484
F19 0.00093 0.00013 0.00154
F20 0.00053 0.00000 -0.00389
F21 -0.00026 0.00000 0.00345
F22 0.00066 0.00000 0.00384
F23 0.00332 0.00000 -0.00508
F24 0.00067 -0.00025 0.00307
F25 0.00093 -0.00013 0.00154
F26 0.00356 0.00000 -0.08777
Dy1 -0.00160 0.00000 -0.01686
Dy2 -0.00034 0.00000 -0.00987
Dy3 -0.00156 0.00000 -0.00923
Dy4 -0.00005 0.00000 -0.01039
Dy5 0.00223 0.00000 -0.00822
Dy6 0.00097 0.00000 -0.00520
Au1 -0.00032 0.00000 -0.00354
Au2 -0.00515 0.00000 0.00967
Au3 0.00172 0.00000 0.00044
Au4 -0.00583 0.00000 -0.04289
Au5 0.00084 -0.04335 -0.04512
Au6 0.00084 0.04335 -0.04512
Au7 0.01204 0.00000 0.25786
Au8 -0.00293 0.00000 -0.00223

Au8 moved by 0.00813 0.01260 0.00000; energy -174363.818874
F1 0.00017 0.00030 0.00004
F2 0.00017 -0.00030 -0.00007
F3 0.00011 -0.00065 0.00024
F4 0.00022 0.00032 0.00018
F5 -0.00010 0.00018 0.00000
F6 -0.00010 -0.00018 0.00000
F7 -0.00020 0.00024 -0.00002
F8 -0.00020 -0.00024 -0.00002
F9 -0.00074 -0.00001 0.00096
F10 -0.00080 -0.00001 -0.00081
F11 0.00013 0.00065 0.00035
F12 0.00020 -0.00038 0.00024
F13 -0.00112 0.00061 0.00087
F14 -0.00148 -0.00001 -0.00089
F15 0.00127 -0.00038 0.00053
F16 0.00097 -0.00040 -0.00038
F17 0.00203 -0.00073 -0.00111
F18 0.00017 0.00032 -0.00008
F19 -0.00091 0.00017 -0.00111
F20 -0.00057 -0.00094 0.00606
F21 0.00018 0.00000 0.00009
F22 0.00028 0.00000 -0.00046
F23 -0.00151 0.00003 0.00196
F24 0.00018 -0.00030 0.00000
F25 -0.00140 0.00164 0.00267
F26 -0.00078 0.00000 -0.00081
Dy1 0.00007 -0.00016 0.00048
Dy2 0.00001 -0.00022 -0.00104
Dy3 -0.00102 0.00000 0.00159
Dy4 -0.00062 -0.00001 -0.00133
Dy5 0.00167 0.00004 0.00115
Dy6 0.00162 0.00004 -0.00229
Au1 0.00008 0.00104 -0.00011
Au2 0.00273 -0.00002 -0.00107
Au3 0.02975 -0.00541 0.00111
Au4 -0.00988 0.00513 -0.00077
Au5 0.02732 0.02170 0.00599
Au6 0.03803 0.03171 -0.01135
Au7 0.00578 0.00011 0.00072
Au8 -0.09170 -0.05389 -0.00152

Au8 moved by -0.00813 -0.01260 0.00000; energy -174363.818877
F1 0.00016 0.00015 -0.00002
F2 0.00019 -0.00043 -0.00014
F3 0.00009 -0.00052 0.00007
F4 0.00024 0.00057 -0.00011
F5 -0.00012 0.00022 -0.00015
F6 -0.00012 -0.00021 -0.00016
F7 -0.00018 0.00022 -0.00017
F8 -0.00018 -0.00021 -0.00017
F9 -0.00075 0.00000 0.00078
F10 -0.00079 0.00000 -0.00100
F11 0.00007 0.00052 -0.00003
F12 0.00026 -0.00051 -0.00016
F13 -0.00097 -0.00062 -0.00238
F14 -0.00180 0.00001 -0.00158
F15 -0.00073 0.00086 -0.00067
F16 -0.00048 -0.00009 0.00023
F17 -0.00277 0.00073 0.00097
F18 0.00019 0.00041 -0.00014
F19 0.00256 -0.00051 0.00195
F20 -0.00269 0.00098 -0.00490
F21 0.00020 0.00000 -0.00002
F22 0.00026 0.00000 -0.00059
F23 -0.00124 -0.00003 0.00148
F24 0.00015 -0.00014 0.00002
F25 0.00309 -0.00133 -0.00185
F26 0.00070 -0.00001 0.00015
Dy1 -0.00008 0.00016 0.00045
Dy2 0.00009 0.00022 -0.00113
Dy3 -0.00099 0.00000 0.00202
Dy4 -0.00065 0.00001 -0.00094
Dy5 0.00159 -0.00004 0.00183
Dy6 0.00168 -0.00004 -0.00169
Au1 0.00226 -0.00102 0.00116
Au2 0.00110 0.00002 -0.00085
Au3 -0.02999 0.00539 0.00150
Au4 0.01132 -0.00512 0.00113
Au5 -0.03019 -0.02327 -0.00625
Au6 -0.03464 -0.02974 0.01093
Au7 -0.00683 -0.00006 -0.00046
Au8 0.09003 0.05344 0.00087

Au8 moved by 0.00171 0.00000 0.01490; energy -174363.819065
F1 -0.00007 0.00025 -0.00097
F2 0.00032 -0.00054 -0.00101
F3 -0.00006 -0.00029 -0.00079
F4 0.00059 0.00006 -0.00100
F5 -0.00028 0.00019 -0.00106
F6 -0.00028 -0.00019 -0.00106
F7 -0.00002 0.00019 -0.00111
F8 -0.00002 -0.00019 -0.00111
F9 -0.00086 0.00000 -0.00027
F10 -0.00067 0.00000 -0.00199
F11 -0.00006 0.00029 -0.00079
F12 0.00059 -0.00006 -0.00100
F13 0.00058 0.00000 0.00194
F14 -0.00127 0.00000 -0.00127
F15 0.00036 -0.00057 -0.00025
F16 0.00036 0.00057 -0.00025
F17 0.00045 0.00000 0.00201
F18 0.00032 0.00054 -0.00101
F19 0.00046 -0.00027 0.00363
F20 0.00113 0.00000 0.00634
F21 0.00036 0.00000 -0.00117
F22 0.00014 0.00000 -0.00156
F23 -0.00071 0.00000 -0.00013
F24 -0.00007 -0.00025 -0.00097
F25 0.00046 0.00027 0.00363
F26 0.00004 0.00000 0.00006
Dy1 -0.00019 0.00000 0.00254
Dy2 0.00013 0.00000 0.00352
Dy3 -0.00082 0.00000 0.00480
Dy4 -0.00083 0.00000 0.00200
Dy5 0.00130 0.00000 0.00427
Dy6 0.00178 0.00000 0.00159
Au1 -0.00021 0.00000 0.00039
Au2 -0.00119 0.00000 0.00435
Au3 0.00724 0.00000 0.04541
Au4 -0.00003 0.00000 -0.00148
Au5 0.00654 0.00504 -0.00696
Au6 0.00654 -0.00504 -0.00696
Au7 -0.00009 0.00000 0.00228
Au8 -0.02194 0.00000 -0.05457

Au8 moved by -0.00171 0.00000 -0.01490; energy -174363.819251
F1 0.00040 0.00020 0.00100
F2 0.00004 -0.00019 0.00080
F3 0.00026 -0.00089 0.00112
F4 -0.00013 0.00082 0.00108
F5 0.00006 0.00021 0.00091
F6 0.00006 -0.00021 0.00091
F7 -0.00036 0.00027 0.00093
F8 -0.00036 -0.00027 0.00093
F9 -0.00063 0.00000 0.00201
F10 -0.00092 0.00000 0.00019
F11 0.00026 0.00089 0.00112
F12 -0.00013 -0.00082 0.00108
F13 -0.00261 0.00000 -0.00350
F14 -0.00199 0.00000 -0.00117
F15 0.00015 0.00105 0.00005
F16 0.00015 -0.00105 0.00005
F17 -0.00112 0.00000 -0.00211
F18 0.00004 0.00019 0.00080
F19 0.00117 -0.00009 -0.00265
F20 -0.00454 0.00000 -0.00532
F21 0.00001 0.00000 0.00125
F22 0.00040 0.00000 0.00052
F23 -0.00204 0.00000 0.00360
F24 0.00040 -0.00020 0.00100
F25 0.00117 0.00009 -0.00265
F26 -0.00007 0.00000 -0.00072
Dy1 0.00017 0.00000 -0.00160
Dy2 -0.00004 0.00000 -0.00566
Dy3 -0.00120 0.00000 -0.00121
Dy4 -0.00044 0.00000 -0.00428
Dy5 0.00197 0.00000 -0.00131
Dy6 0.00152 0.00000 -0.00559
Au1 0.00252 0.00000 0.00065
Au2 0.00515 0.00000 -0.00641
Au3 -0.00687 0.00000 -0.04246
Au4 0.00138 0.00000 0.00158
Au5 -0.00678 -0.00479 0.00746
Au6 -0.00678 0.00479 0.00746
Au7 -0.00099 0.00000 -0.00176
Au8 0.02072 0.00000 0.05194
```

The force constants are Φ(iα, jβ) = −ΔF(jβ)/Δu(iα), with the forces at rest taken off. In the first cell the force on F1 changes by -0.11532 eV/Å along its shift, so its spring that way is 0.11532/0.015 = 7.688 eV/Å² from this one sense. The two senses are averaged, and symmetry supplies the other atoms.

An exact Φ is symmetric, and each row sums to zero over the atoms, since moving the whole crystal costs nothing. The raw one is asymmetric by 0.00042 eV/Å² in root mean square and 0.011 at most, and its sums miss zero by up to 0.0017. Both faults were taken out. That repair, weighted by the masses and applied to a mode's eigenvector, measures the mode's noise, which is taken as no less than the root-mean-square asymmetry divided by the mode's mean mass, weighted by the squared displacements. For the lowest mode its size is 3.23e-05 eV/Å²/amu, which is worth 521.47 × √3.23e-05 = 3.0 cm⁻¹. A mode whose frequency is under its own noise can't be told from zero.

Each site's own block of Φ gives the springs that hold it when all other atoms stand still, and the frequencies at which it would rattle alone:

| Site | Atoms | Principal springs (eV/Å²) | Lone frequencies (cm⁻¹) |
| --- | --- | --- | --- |
| F1 | 2 | 4.99 8.64 12.62 | 267 352 425 |
| F2 | 2 | 4.99 8.64 12.62 | 267 352 425 |
| F3 | 2 | 4.13 5.77 14.12 | 243 287 450 |
| F4 | 2 | 4.13 5.77 14.12 | 243 287 449 |
| F5 | 2 | 4.74 8.83 13.40 | 260 355 438 |
| F7 | 2 | 4.74 8.83 13.40 | 260 356 438 |
| F9 | 1 | 4.20 5.33 8.77 | 245 276 354 |
| F10 | 1 | 4.20 5.33 8.77 | 245 276 354 |
| F13 | 1 | 2.24 2.57 20.02 | 179 192 535 |
| F14 | 1 | 2.51 3.57 22.91 | 190 226 573 |
| F15 | 2 | 2.96 4.63 16.66 | 206 257 488 |
| F17 | 1 | 2.83 4.86 8.85 | 201 264 356 |
| F19 | 2 | 2.95 4.62 16.66 | 206 257 488 |
| F20 | 1 | 2.23 2.57 20.01 | 179 192 535 |
| F21 | 1 | 4.33 5.60 10.18 | 249 283 382 |
| F22 | 1 | 4.33 5.60 10.19 | 249 283 382 |
| F23 | 1 | 2.51 3.56 22.91 | 190 226 573 |
| F26 | 1 | 2.83 4.86 8.86 | 201 264 356 |
| Dy1 | 1 | 8.69 18.02 20.09 | 121 174 183 |
| Dy2 | 1 | 8.69 18.01 20.09 | 121 174 183 |
| Dy3 | 1 | 9.06 19.42 22.95 | 123 180 196 |
| Dy4 | 1 | 9.06 19.42 22.95 | 123 180 196 |
| Dy5 | 1 | 8.38 18.82 21.64 | 118 177 190 |
| Dy6 | 1 | 8.38 18.82 21.64 | 118 177 190 |
| Au1 | 1 | 9.87 41.56 47.82 | 117 240 257 |
| Au2 | 1 | 9.87 41.56 47.82 | 117 240 257 |
| Au3 | 1 | 3.58 4.20 17.22 | 70 76 154 |
| Au4 | 1 | 3.55 4.26 11.19 | 70 77 124 |
| Au5 | 2 | 2.19 7.64 12.68 | 55 103 132 |
| Au7 | 1 | 3.58 4.21 17.23 | 70 76 154 |
| Au8 | 1 | 3.55 4.26 11.18 | 70 77 124 |

### The modes

Dividing Φ by the square roots of the two masses gives the dynamical matrix, whose eigenvalues are the squared frequencies. Three are the crystal's rigid translations, which leaves 117 optical modes. The matrix was first split by the point group's representations, so that each mode has a label however close two frequencies lie. By symmetry the optical modes are 69A′ + 48A″, allowed in both Raman and infrared spectra.

For the highest mode the eigenvalue is 1.3939 eV/Å²/amu, and 521.47 × √1.3939 = 615.7 cm⁻¹. The number of atoms that take part is the inverse of the sum of the squares of their shares of the kinetic energy.

| Mode | cm⁻¹ | THz | Symmetry | Allowed in | Atoms taking part | Kinetic energy and motion |
| --- | --- | --- | --- | --- | --- | --- |
| 1 | 22.2 | 0.66 | A″ | Raman and infrared | 14.0 | Au 59%, Dy 29% |
| 2 | 22.4 | 0.67 | A′ | Raman and infrared | 13.5 | Au 68%, Dy 22% |
| 3 | 28.5 | 0.86 | A″ | Raman and infrared | 4.3 | Au 99% |
| 4 | 34.6 | 1.04 | A′ | Raman and infrared | 8.5 | Au 52%, F 25%, Dy 23%; shifts AuF₄ groups |
| 5 | 41.9 | 1.26 | A″ | Raman and infrared | 9.0 | Au 42%, Dy 31%, F 26%; shifts AuF₄ groups |
| 6 | 43.6 | 1.31 | A′ | Raman and infrared | 3.9 | Au 98% |
| 7 | 57.1 | 1.71 | A′ | Raman and infrared | 2.9 | Au 94% |
| 8 | 58.9 | 1.77 | A′ | Raman and infrared | 9.4 | Au 73%, Dy 19% |
| 9 | 63.3 | 1.90 | A′ | Raman and infrared | 9.4 | Au 74%, Dy 16% |
| 10 | 63.4 | 1.90 | A′ | Raman and infrared | 9.1 | Au 62%, Dy 23%, F 16% |
| 11 | 64.1 | 1.92 | A″ | Raman and infrared | 8.6 | Au 56%, F 27%, Dy 18%; shifts AuF₄ groups |
| 12 | 69.7 | 2.09 | A″ | Raman and infrared | 3.2 | Au 91%; shifts AuF groups |
| 13 | 75.2 | 2.25 | A′ | Raman and infrared | 5.6 | Au 68%, F 19%; shifts AuF₄ groups |
| 14 | 77.7 | 2.33 | A′ | Raman and infrared | 9.3 | Dy 50%, Au 38% |
| 15 | 77.7 | 2.33 | A″ | Raman and infrared | 5.5 | Au 70%, Dy 16% |
| 16 | 78.3 | 2.35 | A″ | Raman and infrared | 8.4 | Au 86% |
| 17 | 83.4 | 2.50 | A′ | Raman and infrared | 4.3 | Au 98%; shifts AuF groups |
| 18 | 85.3 | 2.56 | A″ | Raman and infrared | 13.2 | Au 60%, Dy 24%, F 16% |
| 19 | 86.5 | 2.59 | A′ | Raman and infrared | 10.9 | Au 64%, Dy 23% |
| 20 | 88.8 | 2.66 | A″ | Raman and infrared | 12.6 | F 83%; turns AuF₄ groups |
| 21 | 89.3 | 2.68 | A′ | Raman and infrared | 8.2 | Dy 83% |
| 22 | 92.0 | 2.76 | A″ | Raman and infrared | 13.2 | F 84%; turns AuF₄ groups |
| 23 | 99.6 | 2.98 | A′ | Raman and infrared | 10.0 | Au 84% |
| 24 | 104.0 | 3.12 | A′ | Raman and infrared | 5.5 | Dy 91% |
| 25 | 104.6 | 3.13 | A″ | Raman and infrared | 2.5 | Au 91% |
| 26 | 105.7 | 3.17 | A′ | Raman and infrared | 6.8 | Dy 87% |
| 27 | 111.6 | 3.35 | A″ | Raman and infrared | 11.0 | Dy 58%, F 36% |
| 28 | 117.5 | 3.52 | A′ | Raman and infrared | 10.0 | Dy 71%, Au 22% |
| 29 | 120.9 | 3.62 | A″ | Raman and infrared | 18.8 | F 87% |
| 30 | 121.0 | 3.63 | A′ | Raman and infrared | 5.1 | Au 74%, Dy 20% |
| 31 | 123.3 | 3.70 | A″ | Raman and infrared | 18.1 | F 71%, Dy 29% |
| 32 | 126.1 | 3.78 | A′ | Raman and infrared | 10.7 | Dy 68%, Au 24% |
| 33 | 132.3 | 3.97 | A′ | Raman and infrared | 8.7 | Dy 61%, F 23%, Au 16% |
| 34 | 142.7 | 4.28 | A′ | Raman and infrared | 5.2 | Au 66%, Dy 23%; shifts AuF groups |
| 35 | 144.0 | 4.32 | A″ | Raman and infrared | 16.8 | F 60%, Dy 40% |
| 36 | 146.0 | 4.38 | A″ | Raman and infrared | 3.3 | Au 99% |
| 37 | 147.0 | 4.41 | A′ | Raman and infrared | 10.3 | Dy 70%, F 24% |
| 38 | 147.7 | 4.43 | A′ | Raman and infrared | 21.4 | F 63%, Dy 34% |
| 39 | 160.6 | 4.81 | A′ | Raman and infrared | 6.0 | Au 82%, F 16% |
| 40 | 165.3 | 4.96 | A′ | Raman and infrared | 21.5 | F 59%, Dy 27% |
| 41 | 166.9 | 5.00 | A″ | Raman and infrared | 17.0 | F 92% |
| 42 | 171.1 | 5.13 | A′ | Raman and infrared | 17.7 | F 84% |
| 43 | 172.0 | 5.16 | A″ | Raman and infrared | 16.3 | F 79%, Dy 19% |
| 44 | 173.5 | 5.20 | A′ | Raman and infrared | 7.4 | Au 76% |
| 45 | 178.9 | 5.36 | A′ | Raman and infrared | 7.7 | F 66%, Dy 30% |
| 46 | 182.2 | 5.46 | A″ | Raman and infrared | 5.7 | F 91% |
| 47 | 183.8 | 5.51 | A′ | Raman and infrared | 6.4 | F 84% |
| 48 | 186.5 | 5.59 | A″ | Raman and infrared | 5.9 | F 87% |
| 49 | 189.0 | 5.67 | A″ | Raman and infrared | 21.6 | F 72%, Dy 28% |
| 50 | 192.0 | 5.76 | A″ | Raman and infrared | 15.0 | F 78%, Dy 21% |
| 51 | 192.3 | 5.77 | A′ | Raman and infrared | 12.2 | Dy 53%, F 37% |
| 52 | 199.5 | 5.98 | A″ | Raman and infrared | 17.6 | F 89% |
| 53 | 200.6 | 6.01 | A′ | Raman and infrared | 7.6 | Dy 77%, F 22% |
| 54 | 204.7 | 6.14 | A″ | Raman and infrared | 12.3 | F 78%, Dy 22%; bends AuF₄ groups |
| 55 | 209.9 | 6.29 | A′ | Raman and infrared | 9.2 | F 86%; bends AuF₄ groups |
| 56 | 211.4 | 6.34 | A″ | Raman and infrared | 15.4 | F 59%, Dy 41% |
| 57 | 212.1 | 6.36 | A′ | Raman and infrared | 9.7 | F 83%; bends AuF₄ groups |
| 58 | 218.6 | 6.55 | A″ | Raman and infrared | 6.3 | F 86% |
| 59 | 225.3 | 6.75 | A″ | Raman and infrared | 7.2 | F 92% |
| 60 | 228.5 | 6.85 | A′ | Raman and infrared | 11.0 | F 95%; stretches Dy–F |
| 61 | 229.9 | 6.89 | A″ | Raman and infrared | 17.5 | F 73%, Dy 27% |
| 62 | 232.3 | 6.96 | A′ | Raman and infrared | 8.1 | F 92%; bends AuF₄ groups |
| 63 | 234.9 | 7.04 | A′ | Raman and infrared | 5.2 | F 90%; bends AuF₄ groups |
| 64 | 238.8 | 7.16 | A″ | Raman and infrared | 6.0 | F 92%; bends AuF₄ groups |
| 65 | 239.1 | 7.17 | A″ | Raman and infrared | 6.3 | F 92%; bends AuF₄ groups |
| 66 | 247.4 | 7.42 | A′ | Raman and infrared | 19.5 | F 79%, Dy 17%; stretches Dy–F |
| 67 | 253.2 | 7.59 | A′ | Raman and infrared | 9.0 | F 96%; stretches Dy–F |
| 68 | 261.2 | 7.83 | A′ | Raman and infrared | 17.7 | F 90%; stretches Dy–F |
| 69 | 271.6 | 8.14 | A″ | Raman and infrared | 21.5 | F 81%, Dy 18% |
| 70 | 272.9 | 8.18 | A′ | Raman and infrared | 17.0 | F 98%; stretches Dy–F |
| 71 | 274.5 | 8.23 | A″ | Raman and infrared | 17.5 | F 98% |
| 72 | 286.2 | 8.58 | A′ | Raman and infrared | 7.7 | F 93%; stretches Dy–F |
| 73 | 287.0 | 8.60 | A′ | Raman and infrared | 10.5 | F 98%; stretches Dy–F |
| 74 | 290.3 | 8.70 | A″ | Raman and infrared | 18.3 | F 86% |
| 75 | 295.3 | 8.85 | A″ | Raman and infrared | 11.1 | F 90% |
| 76 | 297.6 | 8.92 | A′ | Raman and infrared | 7.6 | F 98%; stretches Dy–F |
| 77 | 301.6 | 9.04 | A′ | Raman and infrared | 10.6 | F 97%; stretches Dy–F |
| 78 | 305.5 | 9.16 | A″ | Raman and infrared | 12.5 | F 97%; stretches Dy–F |
| 79 | 306.4 | 9.18 | A″ | Raman and infrared | 13.2 | F 99% |
| 80 | 315.9 | 9.47 | A′ | Raman and infrared | 14.0 | F 97%; stretches Dy–F |
| 81 | 316.8 | 9.50 | A″ | Raman and infrared | 13.5 | F 91% |
| 82 | 316.9 | 9.50 | A′ | Raman and infrared | 8.7 | F 97%; stretches Dy–F |
| 83 | 319.3 | 9.57 | A′ | Raman and infrared | 16.1 | F 97%; stretches Dy–F |
| 84 | 319.8 | 9.59 | A″ | Raman and infrared | 12.7 | F 98%; stretches Dy–F |
| 85 | 331.3 | 9.93 | A′ | Raman and infrared | 18.1 | F 97%; stretches Dy–F |
| 86 | 344.5 | 10.33 | A′ | Raman and infrared | 11.1 | F 97%; stretches Dy–F |
| 87 | 350.4 | 10.51 | A′ | Raman and infrared | 10.1 | F 97%; stretches Dy–F |
| 88 | 351.1 | 10.53 | A″ | Raman and infrared | 9.3 | F 99%; stretches Dy–F |
| 89 | 354.0 | 10.61 | A″ | Raman and infrared | 12.9 | F 100%; stretches Dy–F |
| 90 | 363.5 | 10.90 | A′ | Raman and infrared | 14.5 | F 91%; stretches Dy–F |
| 91 | 364.6 | 10.93 | A′ | Raman and infrared | 13.3 | F 97%; stretches Dy–F |
| 92 | 372.2 | 11.16 | A″ | Raman and infrared | 10.2 | F 98%; stretches Dy–F |
| 93 | 377.9 | 11.33 | A′ | Raman and infrared | 11.9 | F 98%; stretches Dy–F |
| 94 | 380.4 | 11.40 | A″ | Raman and infrared | 11.7 | F 98%; stretches Dy–F |
| 95 | 384.7 | 11.53 | A′ | Raman and infrared | 12.0 | F 99%; stretches Dy–F |
| 96 | 391.4 | 11.73 | A′ | Raman and infrared | 5.6 | F 96%; stretches Au–F |
| 97 | 393.5 | 11.80 | A′ | Raman and infrared | 10.2 | F 96%; stretches Dy–F |
| 98 | 412.8 | 12.37 | A″ | Raman and infrared | 11.4 | F 99%; stretches Dy–F |
| 99 | 425.2 | 12.75 | A′ | Raman and infrared | 12.0 | F 93%; stretches Dy–F |
| 100 | 425.5 | 12.76 | A″ | Raman and infrared | 9.4 | F 96%; stretches Dy–F |
| 101 | 433.6 | 13.00 | A′ | Raman and infrared | 12.6 | F 95%; stretches Dy–F |
| 102 | 438.3 | 13.14 | A″ | Raman and infrared | 11.2 | F 97%; stretches Dy–F |
| 103 | 442.7 | 13.27 | A″ | Raman and infrared | 11.7 | F 97%; stretches Dy–F |
| 104 | 457.5 | 13.71 | A′ | Raman and infrared | 9.9 | F 98%; stretches Dy–F |
| 105 | 460.9 | 13.82 | A′ | Raman and infrared | 10.7 | F 96%; stretches Dy–F |
| 106 | 475.6 | 14.26 | A′ | Raman and infrared | 6.0 | F 98%; stretches Dy–F |
| 107 | 508.0 | 15.23 | A′ | Raman and infrared | 5.5 | F 100%; stretches Au–F |
| 108 | 508.5 | 15.24 | A′ | Raman and infrared | 5.3 | F 100%; stretches Au–F |
| 109 | 514.0 | 15.41 | A″ | Raman and infrared | 5.5 | F 82%, Au 18%; stretches Au–F out of phase |
| 110 | 514.3 | 15.42 | A″ | Raman and infrared | 5.5 | F 82%, Au 18%; stretches Au–F out of phase |
| 111 | 536.6 | 16.09 | A′ | Raman and infrared | 14.4 | F 99%; stretches Dy–F |
| 112 | 544.3 | 16.32 | A′ | Raman and infrared | 14.4 | F 98%; stretches Dy–F |
| 113 | 547.6 | 16.42 | A′ | Raman and infrared | 13.8 | F 99%; stretches Dy–F |
| 114 | 557.3 | 16.71 | A′ | Raman and infrared | 3.1 | F 95%; stretches Au–F |
| 115 | 558.0 | 16.73 | A′ | Raman and infrared | 3.1 | F 95%; stretches Au–F |
| 116 | 604.8 | 18.13 | A′ | Raman and infrared | 3.6 | F 89%; stretches Au–F out of phase |
| 117 | 615.7 | 18.46 | A′ | Raman and infrared | 3.9 | F 88%; stretches Au–F out of phase |

The eigenvectors of the lowest and highest modes follow, weighted by mass and of unit length, with one partner of any degenerate set:

| Atom | 22 cm⁻¹ (A″) | 22 cm⁻¹ (A′) | 29 cm⁻¹ (A″) | 605 cm⁻¹ (A′) | 616 cm⁻¹ (A′) |
| --- | --- | --- | --- | --- | --- |
| F1 | -0.002 -0.077 -0.003 | 0.066 0.001 0.001 | -0.003 -0.004 -0.001 | -0.033 0.061 0.004 | 0.044 -0.056 0.031 |
| F2 | 0.002 -0.076 -0.003 | 0.065 -0.001 -0.001 | 0.003 -0.004 -0.001 | 0.033 0.060 0.004 | 0.044 0.056 -0.031 |
| F3 | -0.004 -0.068 0.005 | 0.064 -0.001 -0.002 | -0.003 0.000 0.005 | -0.068 -0.079 -0.026 | -0.078 -0.088 -0.049 |
| F4 | 0.004 -0.068 0.005 | 0.064 0.001 0.002 | 0.003 0.000 0.004 | 0.069 -0.079 -0.026 | -0.078 0.088 0.049 |
| F5 | 0.000 -0.079 0.000 | 0.070 0.000 0.000 | 0.000 -0.003 0.000 | 0.015 -0.014 0.050 | -0.003 0.010 -0.015 |
| F6 | 0.000 -0.079 0.000 | 0.070 0.000 0.000 | 0.000 -0.003 0.000 | 0.015 0.014 0.050 | -0.003 -0.010 -0.015 |
| F7 | 0.000 -0.079 0.000 | 0.070 0.000 0.000 | 0.000 -0.003 0.000 | -0.015 0.013 0.050 | -0.003 0.010 0.015 |
| F8 | 0.000 -0.079 0.000 | 0.070 0.000 0.000 | 0.000 -0.003 0.000 | -0.015 -0.013 0.050 | -0.003 -0.010 0.015 |
| F9 | 0.000 -0.076 0.000 | 0.069 0.000 0.000 | 0.000 -0.002 0.000 | 0.009 0.000 0.040 | 0.002 0.000 0.008 |
| F10 | 0.000 -0.076 0.000 | 0.069 0.000 0.000 | 0.000 -0.002 0.000 | -0.009 0.000 0.040 | 0.002 0.000 -0.008 |
| F11 | 0.004 -0.068 -0.005 | 0.064 0.001 -0.002 | 0.003 0.000 -0.005 | -0.068 0.079 -0.026 | -0.078 0.088 -0.049 |
| F12 | -0.004 -0.068 -0.005 | 0.064 -0.001 0.002 | -0.003 0.000 -0.004 | 0.069 0.079 -0.026 | -0.078 -0.088 0.049 |
| F13 | 0.000 0.010 0.000 | 0.063 0.000 -0.010 | 0.000 0.051 0.000 | -0.142 0.000 -0.123 | 0.152 0.000 0.137 |
| F14 | 0.000 -0.069 0.000 | 0.057 0.000 0.000 | 0.000 -0.031 0.000 | -0.461 0.000 -0.393 | 0.443 0.000 0.390 |
| F15 | -0.021 -0.030 -0.001 | 0.049 0.000 -0.004 | -0.017 0.000 0.009 | 0.012 -0.020 -0.012 | 0.010 -0.014 -0.020 |
| F16 | 0.021 -0.030 0.001 | 0.049 0.000 -0.004 | 0.017 0.000 -0.009 | 0.012 0.020 -0.012 | 0.010 0.014 -0.020 |
| F17 | 0.000 -0.043 0.000 | 0.053 0.000 -0.003 | 0.000 -0.006 0.000 | 0.002 0.000 -0.014 | -0.002 0.000 0.044 |
| F18 | -0.002 -0.076 0.003 | 0.065 0.001 -0.001 | -0.003 -0.004 0.001 | 0.033 -0.060 0.004 | 0.044 -0.056 -0.031 |
| F19 | 0.021 -0.030 -0.001 | 0.050 0.000 0.005 | 0.017 0.000 0.009 | -0.012 -0.020 -0.013 | 0.010 0.014 0.020 |
| F20 | 0.000 0.009 0.000 | 0.063 0.000 0.010 | 0.000 0.051 0.000 | 0.141 0.000 -0.122 | 0.152 0.000 -0.137 |
| F21 | 0.000 -0.079 0.000 | 0.068 0.000 0.002 | 0.000 -0.003 0.000 | 0.010 0.000 0.004 | -0.022 0.000 0.039 |
| F22 | 0.000 -0.079 0.000 | 0.068 0.000 -0.002 | 0.000 -0.003 0.000 | -0.010 0.000 0.004 | -0.022 0.000 -0.039 |
| F23 | 0.000 -0.069 0.000 | 0.057 0.000 0.000 | 0.000 -0.032 0.000 | 0.460 0.000 -0.392 | 0.445 0.000 -0.391 |
| F24 | 0.002 -0.077 0.003 | 0.066 -0.001 0.001 | 0.003 -0.004 0.001 | -0.033 -0.061 0.004 | 0.044 0.056 0.031 |
| F25 | -0.021 -0.030 0.001 | 0.050 0.000 0.005 | -0.017 0.000 -0.009 | -0.012 0.020 -0.013 | 0.010 -0.014 0.020 |
| F26 | 0.000 -0.043 0.000 | 0.052 0.000 0.003 | 0.000 -0.006 0.000 | -0.002 0.000 -0.014 | -0.001 0.000 -0.044 |
| Dy1 | 0.000 -0.203 0.000 | 0.174 0.000 -0.008 | 0.000 0.006 0.000 | 0.004 0.000 0.015 | 0.003 0.000 0.041 |
| Dy2 | 0.000 -0.203 0.000 | 0.174 0.000 0.008 | 0.000 0.007 0.000 | -0.004 0.000 0.015 | 0.003 0.000 -0.041 |
| Dy3 | 0.000 -0.237 0.000 | 0.208 0.000 -0.001 | 0.000 -0.010 0.000 | -0.004 0.000 -0.032 | 0.001 0.000 0.012 |
| Dy4 | 0.000 -0.237 0.000 | 0.208 0.000 0.001 | 0.000 -0.009 0.000 | 0.004 0.000 -0.032 | 0.001 0.000 -0.013 |
| Dy5 | 0.000 -0.224 0.000 | 0.194 0.000 0.003 | 0.000 -0.005 0.000 | -0.004 0.000 -0.005 | 0.007 0.000 -0.029 |
| Dy6 | 0.000 -0.224 0.000 | 0.193 0.000 -0.003 | 0.000 -0.006 0.000 | 0.004 0.000 -0.005 | 0.007 0.000 0.029 |
| Au1 | 0.000 -0.089 0.000 | 0.182 0.000 -0.002 | 0.000 -0.010 0.000 | 0.175 0.000 0.158 | -0.171 0.000 -0.160 |
| Au2 | 0.000 -0.089 0.000 | 0.181 0.000 0.002 | 0.000 -0.011 0.000 | -0.174 0.000 0.157 | -0.172 0.000 0.161 |
| Au3 | 0.000 0.314 0.000 | -0.288 0.000 -0.011 | 0.000 -0.411 0.000 | -0.002 0.000 0.004 | 0.000 0.000 -0.010 |
| Au4 | 0.000 0.324 0.000 | -0.327 0.000 -0.008 | 0.000 0.177 0.000 | -0.002 0.000 0.000 | 0.001 0.000 0.001 |
| Au5 | 0.000 0.292 0.022 | -0.339 0.000 0.000 | 0.000 0.254 -0.480 | 0.000 -0.001 -0.001 | -0.001 0.000 0.000 |
| Au6 | 0.000 0.292 -0.022 | -0.339 0.000 0.000 | 0.000 0.254 0.480 | 0.000 0.001 -0.001 | -0.001 0.000 0.000 |
| Au7 | 0.000 0.314 0.000 | -0.287 0.000 0.012 | 0.000 -0.411 0.000 | 0.002 0.000 0.004 | 0.000 0.000 0.010 |
| Au8 | 0.000 0.324 0.000 | -0.327 0.000 0.008 | 0.000 0.177 0.000 | 0.002 0.000 0.000 | 0.001 0.000 -0.001 |

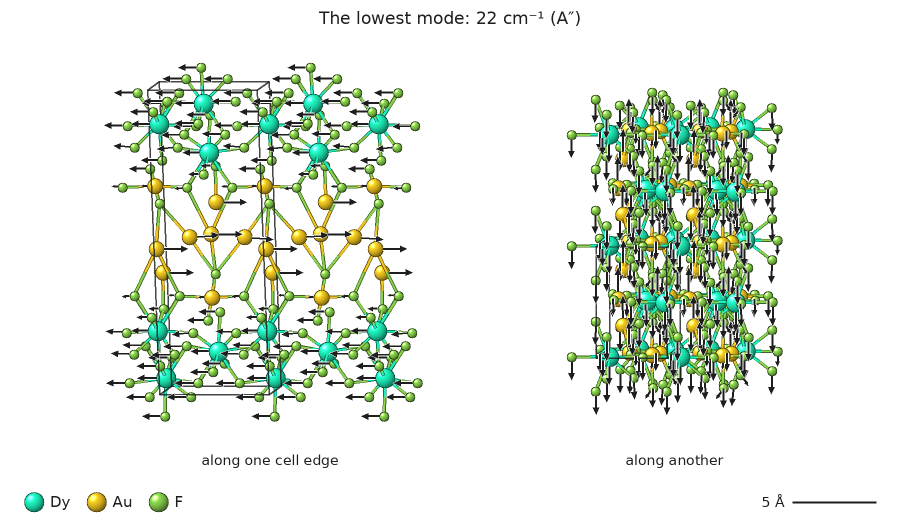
The lowest mode of polymorph S1 of Dy3Au4F13, at 22 cm⁻¹ (A″). Its kinetic energy and motion: Au 59%, Dy 29%. The arrows give the atoms' displacements, much enlarged and seen along two edges of the cell. Those under 15% of the largest are left out.

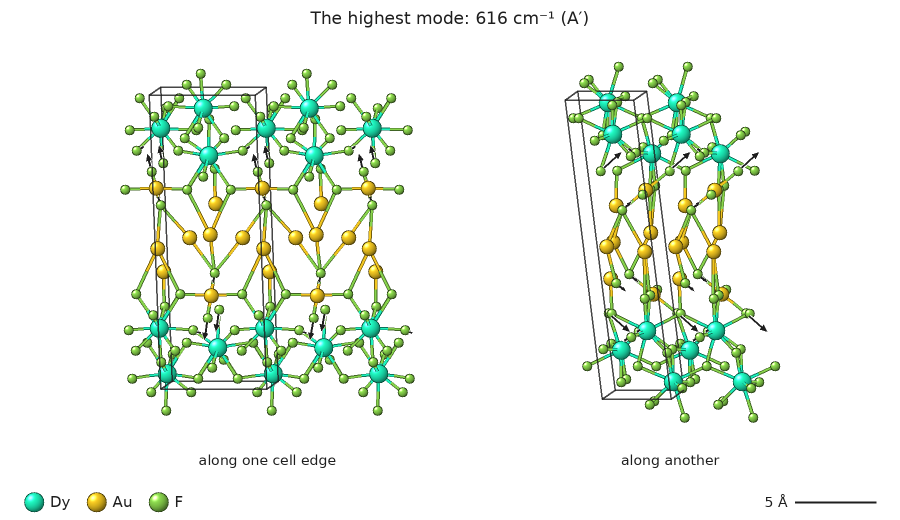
The highest mode of polymorph S1 of Dy3Au4F13, at 616 cm⁻¹ (A′). Its kinetic energy and motion: F 88%; stretches Au–F out of phase. The arrows give the atoms' displacements, much enlarged and seen along two edges of the cell. Those under 15% of the largest are left out.

### Convergence and error bars

To test the settings, a mode was frozen in, by 0.03 Å for the atom that moves most, in both senses. The table has its normal coordinate Q in Å √amu, and the returned forces projected on it, in eV/(Å √amu). The frequency is 521.47 times the root of (F₋ − F₊)/2Q.

| Mode | k-mesh | Cutoff (eV) | Q | F₊ | F₋ | cm⁻¹ |
| --- | --- | --- | --- | --- | --- | --- |
| 22 cm⁻¹ (A″) | 8×5×2 | 500 | 1.30097 | -0.002353 | 0.002353 | 22.18 |
| 22 cm⁻¹ (A″) | 12×8×3 | 500 | 1.30097 | -0.002365 | 0.002365 | 22.23 |
| 22 cm⁻¹ (A″) | 8×5×2 | 650 | 1.30097 | -0.002354 | 0.002354 | 22.18 |
| 616 cm⁻¹ (A′) | 8×5×2 | 500 | 0.22081 | -0.324355 | 0.293374 | 616.75 |
| 616 cm⁻¹ (A′) | 12×8×3 | 500 | 0.22081 | -0.324913 | 0.292845 | 616.76 |
| 616 cm⁻¹ (A′) | 8×5×2 | 650 | 0.22081 | -0.323010 | 0.293574 | 616.17 |

So the mode at 22 cm⁻¹ (A″) moves by 0.06 for the finer mesh, 0.00 for the higher cutoff, 0.01 for freezing the mode in place of single atoms and 0.20 for the noise in the force constants, which add in quadrature to ±0.3 cm⁻¹.

So the mode at 616 cm⁻¹ (A′) moves by 0.01 for the finer mesh, 0.57 for the higher cutoff, 1.09 for freezing the mode in place of single atoms and 0.03 for the noise in the force constants, which add in quadrature to ±1.3 cm⁻¹.

The error bars are numerical, and rounded up. They leave out the functional's own error, which is usually the larger, and all effects of temperature.

### Against the learned potential

The search for structures calculated the same modes in its learned interatomic potential, which is neither PET-MAD nor PET-OMat, and returned the frequencies in the last column.

| Place | DFT (cm⁻¹) | Potential (cm⁻¹) |
| --- | --- | --- |
| 1 | 22 | 23 |
| 2 | 22 | 23 |
| 3 | 29 | 37 |
| 4 | 35 | 40 |
| 5 | 42 | 42 |
| 6 | 44 | 54 |
| 7 | 57 | 56 |
| 8 | 59 | 61 |
| 9 | 63 | 62 |
| 10 | 63 | 62 |
| 11 | 64 | 62 |
| 12 | 70 | 69 |
| 13 | 75 | 75 |
| 14 | 78 | 77 |
| 15 | 78 | 78 |
| 16 | 78 | 84 |
| 17 | 83 | 84 |
| 18 | 85 | 87 |
| 19 | 87 | 90 |
| 20 | 89 | 91 |
| 21 | 89 | 93 |
| 22 | 92 | 95 |
| 23 | 100 | 100 |
| 24 | 104 | 102 |
| 25 | 105 | 103 |
| 26 | 106 | 104 |
| 27 | 112 | 116 |
| 28 | 118 | 119 |
| 29 | 121 | 123 |
| 30 | 121 | 124 |
| 31 | 123 | 126 |
| 32 | 126 | 132 |
| 33 | 132 | 133 |
| 34 | 143 | 138 |
| 35 | 144 | 141 |
| 36 | 146 | 142 |
| 37 | 147 | 147 |
| 38 | 148 | 151 |
| 39 | 161 | 161 |
| 40 | 165 | 163 |
| 41 | 167 | 165 |
| 42 | 171 | 167 |
| 43 | 172 | 171 |
| 44 | 173 | 176 |
| 45 | 179 | 178 |
| 46 | 182 | 185 |
| 47 | 184 | 189 |
| 48 | 186 | 190 |
| 49 | 189 | 191 |
| 50 | 192 | 192 |
| 51 | 192 | 196 |
| 52 | 200 | 196 |
| 53 | 201 | 201 |
| 54 | 205 | 208 |
| 55 | 210 | 211 |
| 56 | 211 | 215 |
| 57 | 212 | 216 |
| 58 | 219 | 217 |
| 59 | 225 | 219 |
| 60 | 229 | 223 |
| 61 | 230 | 224 |
| 62 | 232 | 225 |
| 63 | 235 | 238 |
| 64 | 239 | 245 |
| 65 | 239 | 248 |
| 66 | 247 | 251 |
| 67 | 253 | 252 |
| 68 | 261 | 252 |
| 69 | 272 | 252 |
| 70 | 273 | 267 |
| 71 | 275 | 267 |
| 72 | 286 | 271 |
| 73 | 287 | 275 |
| 74 | 290 | 288 |
| 75 | 295 | 290 |
| 76 | 298 | 297 |
| 77 | 302 | 299 |
| 78 | 305 | 301 |
| 79 | 306 | 303 |
| 80 | 316 | 304 |
| 81 | 317 | 305 |
| 82 | 317 | 310 |
| 83 | 319 | 318 |
| 84 | 320 | 318 |
| 85 | 331 | 319 |
| 86 | 344 | 330 |
| 87 | 350 | 331 |
| 88 | 351 | 335 |
| 89 | 354 | 337 |
| 90 | 363 | 345 |
| 91 | 365 | 353 |
| 92 | 372 | 356 |
| 93 | 378 | 359 |
| 94 | 380 | 363 |
| 95 | 385 | 364 |
| 96 | 391 | 370 |
| 97 | 394 | 371 |
| 98 | 413 | 394 |
| 99 | 425 | 404 |
| 100 | 425 | 408 |
| 101 | 434 | 413 |
| 102 | 438 | 432 |
| 103 | 443 | 433 |
| 104 | 457 | 443 |
| 105 | 461 | 448 |
| 106 | 476 | 456 |
| 107 | 508 | 518 |
| 108 | 509 | 522 |
| 109 | 514 | 527 |
| 110 | 514 | 547 |
| 111 | 537 | 547 |
| 112 | 544 | 549 |
| 113 | 548 | 549 |
| 114 | 557 | 596 |
| 115 | 558 | 598 |
| 116 | 605 | 618 |
| 117 | 616 | 622 |

Paired in order of frequency, the learned potential's 117 optical modes differ from DFT's by 11 cm⁻¹ in root mean square, and by 40 at most. Above 100 cm⁻¹ the potential is 1.1% lower at the median. Its lowest is 23 cm⁻¹ and its highest 622. Each method is on its own relaxed cell.

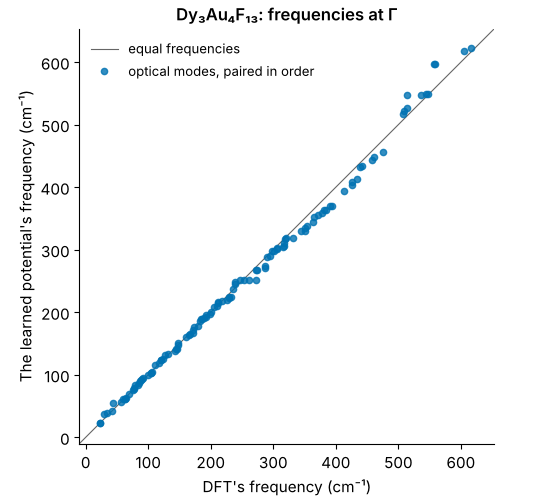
The optical frequencies at Γ of polymorph S1 of Dy3Au4F13, in the learned potential against DFT, paired in order of frequency and not by symmetry. An imaginary frequency is drawn as negative.

```
Our DFT code, r²SCAN+rVV10, a relaxation of the cell and the atoms: 40 atoms (Pm at rest), 8×5×2 k-points, 500 eV, 11 s on one NVIDIA H100 GPU
Our DFT code, r²SCAN+rVV10, the forces and stress at rest: 40 atoms (Pm at rest), 8×5×2 k-points, 500 eV, 5 s on one NVIDIA H100 GPU
Our DFT code, r²SCAN+rVV10, the forces of a displaced cell: 40 atoms (Pm at rest), 8×5×2 k-points, 500 eV, 6 s (median of 142 runs) on one NVIDIA H100 GPU
Our DFT code, r²SCAN+rVV10, the forces of a frozen mode: 40 atoms (Pm at rest), 8×5×2 k-points, 500 eV, 5 s (median of 4 runs) on one NVIDIA H100 GPU
Our DFT code, r²SCAN+rVV10, the forces of a frozen mode: 40 atoms (Pm at rest), 12×8×3 k-points, 500 eV, 11 s (median of 4 runs) on one NVIDIA H100 GPU
Our DFT code, r²SCAN+rVV10, the forces of a frozen mode: 40 atoms (Pm at rest), 8×5×2 k-points, 650 eV, 6 s (median of 4 runs) on one NVIDIA H100 GPU
```

### Limits

Only Γ was calculated, so these modes say nothing of distortions that enlarge the cell. They are harmonic, at 0 K.

## The vibrations under pressure: polymorph S1 of Dy3Au4F13

The modes are from r²SCAN+rVV10, in our DFT code. The log of the vibrations tells of the 4f electrons.

Pressure shortens bonds and usually raises their frequencies, and a mode that falls instead may point to a coming distortion. The elastic constants and the atoms' shifts under strain, from strained cells, gave the cell and the atoms for a small pressure of each sign. Each of those cells then had its force constants calculated as the relaxed one had, by displacements of 0.015 Å in r²SCAN+rVV10, in our DFT code.

The relaxed cell was strained in each of the six ways, in both senses, with the atoms held at their fractional places. The stress in GPa, positive in tension, and the forces in eV/Å are from r²SCAN+rVV10 on a mesh of 9×6×2 k-points. Shears are engineering strains, and tensors are listed as xx, yy, zz, yz, xz and xy. Our DFT code returned:

```
strain xx +1%
stress 1.9845 0.8267 1.1214 0.0000 0.0016 0.0000
F1 -0.02668 -0.01231 -0.01194
F2 -0.02669 0.01219 0.01190
F3 -0.03159 0.02574 -0.03723
F4 -0.03150 -0.02591 0.03754
F5 0.02857 -0.00240 0.00696
F6 0.02857 0.00240 0.00696
F7 0.02848 -0.00237 -0.00704
F8 0.02848 0.00237 -0.00704
F9 -0.00540 0.00000 -0.03084
F10 -0.00545 0.00000 0.03092
F11 -0.03159 -0.02574 -0.03723
F12 -0.03150 0.02591 0.03754
F13 0.18416 0.00000 0.12831
F14 -0.16115 0.00000 -0.10696
F15 0.00489 -0.00609 -0.01106
F16 0.00489 0.00609 -0.01106
F17 -0.00462 0.00000 -0.02450
F18 -0.02669 -0.01219 0.01190
F19 0.00507 0.00600 0.01148
F20 0.18341 0.00000 -0.12759
F21 -0.01198 0.00000 -0.02631
F22 -0.01193 0.00000 0.02594
F23 -0.16095 0.00000 0.10764
F24 -0.02668 0.01231 -0.01194
F25 0.00507 -0.00600 0.01148
F26 -0.00452 0.00000 0.02401
Dy1 0.02219 0.00000 -0.05653
Dy2 0.02216 0.00000 0.05578
Dy3 0.01307 0.00000 -0.02311
Dy4 0.01342 0.00000 0.02353
Dy5 0.02771 0.00000 -0.02351
Dy6 0.02767 0.00000 0.02269
Au1 -0.00291 0.00000 0.00087
Au2 -0.00161 0.00000 -0.00166
Au3 -0.00905 0.00000 -0.05332
Au4 0.00818 0.00000 -0.04561
Au5 -0.01373 -0.00027 -0.00013
Au6 -0.01373 0.00027 -0.00013
Au7 -0.00677 0.00000 0.05440
Au8 0.01074 0.00000 0.04491

strain xx -1%
stress -2.0915 -0.7941 -1.0993 0.0000 0.0003 0.0000
F1 0.02744 0.01407 0.01685
F2 0.02746 -0.01419 -0.01686
F3 0.03230 -0.02141 0.03699
F4 0.03245 0.02124 -0.03671
F5 -0.02934 0.00260 -0.01157
F6 -0.02934 -0.00260 -0.01157
F7 -0.02945 0.00264 0.01147
F8 -0.02945 -0.00264 0.01147
F9 0.00232 0.00000 0.02647
F10 0.00224 0.00000 -0.02644
F11 0.03230 0.02141 0.03699
F12 0.03245 -0.02124 -0.03671
F13 -0.18477 0.00000 -0.14620
F14 0.17087 0.00000 0.12013
F15 -0.00457 0.00194 0.00391
F16 -0.00457 -0.00194 0.00391
F17 0.01034 0.00000 0.01774
F18 0.02746 0.01419 -0.01686
F19 -0.00408 -0.00189 -0.00360
F20 -0.18510 0.00000 0.14633
F21 0.01431 0.00000 0.01898
F22 0.01444 0.00000 -0.01940
F23 0.17108 0.00000 -0.11955
F24 0.02744 -0.01407 0.01685
F25 -0.00408 0.00189 -0.00360
F26 0.01084 0.00000 -0.01820
Dy1 -0.02613 0.00000 0.04192
Dy2 -0.02602 0.00000 -0.04261
Dy3 -0.01610 0.00000 0.02123
Dy4 -0.01570 0.00000 -0.02081
Dy5 -0.02148 0.00000 0.02170
Dy6 -0.02148 0.00000 -0.02244
Au1 0.00150 0.00000 -0.00022
Au2 0.00227 0.00000 -0.00024
Au3 -0.00401 0.00000 0.03655
Au4 -0.01252 0.00000 0.02555
Au5 0.01271 -0.00004 -0.00007
Au6 0.01271 0.00004 -0.00007
Au7 -0.00395 0.00000 -0.03535
Au8 -0.01277 0.00000 -0.02598

strain yy +1%
stress 0.8102 2.6371 0.8843 0.0000 0.0009 0.0000
F1 -0.01282 0.04280 0.02180
F2 -0.01281 -0.04291 -0.02184
F3 0.00868 0.05684 -0.01497
F4 0.00878 -0.05696 0.01524
F5 0.00454 0.01329 -0.02024
F6 0.00454 -0.01329 -0.02024
F7 0.00443 0.01330 0.02015
F8 0.00443 -0.01330 0.02015
F9 -0.00126 0.00000 -0.00032
F10 -0.00131 0.00000 0.00037
F11 0.00868 -0.05684 -0.01497
F12 0.00878 0.05696 0.01524
F13 0.01366 0.00000 -0.01736
F14 -0.00096 0.00000 0.00718
F15 0.01085 0.25891 0.00496
F16 0.01085 -0.25891 0.00496
F17 0.00871 0.00000 0.02286
F18 -0.01281 0.04291 -0.02184
F19 0.01105 -0.25894 -0.00459
F20 0.01305 0.00000 0.01779
F21 -0.00047 0.00000 -0.00590
F22 -0.00038 0.00000 0.00548
F23 -0.00074 0.00000 -0.00656
F24 -0.01282 -0.04280 0.02180
F25 0.01105 0.25894 -0.00459
F26 0.00898 0.00000 -0.02332
Dy1 -0.05125 0.00000 -0.06792
Dy2 -0.05121 0.00000 0.06728
Dy3 0.02772 0.00000 -0.00282
Dy4 0.02809 0.00000 0.00325
Dy5 0.00975 0.00000 -0.02492
Dy6 0.00973 0.00000 0.02416
Au1 -0.01365 0.00000 0.05982
Au2 -0.01255 0.00000 -0.06041
Au3 -0.02351 0.00000 -0.09826
Au4 0.01166 0.00000 -0.00512
Au5 -0.00466 -0.00021 -0.00009
Au6 -0.00466 0.00021 -0.00009
Au7 -0.02284 0.00000 0.09939
Au8 0.01270 0.00000 0.00444

strain yy -1%
stress -0.8105 -2.7944 -0.8312 0.0000 0.0012 0.0000
F1 0.00898 -0.03582 -0.02148
F2 0.00898 0.03569 0.02146
F3 -0.01496 -0.06507 0.01093
F4 -0.01483 0.06485 -0.01062
F5 0.00001 -0.00511 0.01999
F6 0.00001 0.00511 0.01999
F7 -0.00008 -0.00506 -0.02007
F8 -0.00008 0.00506 -0.02007
F9 -0.00071 0.00000 0.00010
F10 -0.00076 0.00000 -0.00003
F11 -0.01496 0.06507 0.01093
F12 -0.01483 -0.06485 -0.01062
F13 -0.00390 0.00000 0.01350
F14 0.00049 0.00000 -0.00465
F15 -0.01024 -0.30524 -0.01091
F16 -0.01024 0.30524 -0.01091
F17 -0.00333 0.00000 -0.02545
F18 0.00898 -0.03569 0.02146
F19 -0.00980 0.30523 0.01125
F20 -0.00439 0.00000 -0.01304
F21 0.00022 0.00000 0.00350
F22 0.00032 0.00000 -0.00389
F23 0.00070 0.00000 0.00531
F24 0.00898 0.03582 -0.02148
F25 -0.00980 -0.30523 0.01125
F26 -0.00299 0.00000 0.02496
Dy1 0.06354 0.00000 0.06495
Dy2 0.06359 0.00000 -0.06574
Dy3 -0.04002 0.00000 0.00796
Dy4 -0.03963 0.00000 -0.00757
Dy5 0.00373 0.00000 0.03043
Dy6 0.00373 0.00000 -0.03123
Au1 0.01211 0.00000 -0.05861
Au2 0.01314 0.00000 0.05793
Au3 0.01037 0.00000 0.07869
Au4 -0.01618 0.00000 -0.02091
Au5 0.00321 -0.00011 -0.00013
Au6 0.00321 0.00011 -0.00013
Au7 0.01214 0.00000 -0.07755
Au8 -0.01475 0.00000 0.02044

strain zz +1%
stress 1.1043 0.8719 2.0675 0.0000 0.0012 0.0000
F1 0.01008 0.00976 0.04852
F2 0.01012 -0.00986 -0.04853
F3 -0.00767 0.00243 -0.00526
F4 -0.00753 -0.00260 0.00552
F5 -0.00680 0.01260 -0.04689
F6 -0.00680 -0.01260 -0.04689
F7 -0.00691 0.01265 0.04682
F8 -0.00691 -0.01265 0.04682
F9 -0.02052 0.00000 -0.00683
F10 -0.02058 0.00000 0.00692
F11 -0.00767 -0.00243 -0.00526
F12 -0.00753 0.00260 0.00552
F13 0.11506 0.00000 0.06397
F14 -0.11047 0.00000 -0.07811
F15 -0.00901 0.00314 -0.03587
F16 -0.00901 -0.00314 -0.03587
F17 -0.01677 0.00000 -0.07286
F18 0.01012 0.00986 -0.04853
F19 -0.00881 -0.00316 0.03627
F20 0.11463 0.00000 -0.06367
F21 0.01440 0.00000 -0.02518
F22 0.01450 0.00000 0.02488
F23 -0.11031 0.00000 0.07869
F24 0.01008 -0.00976 0.04852
F25 -0.00881 0.00316 0.03627
F26 -0.01665 0.00000 0.07239
Dy1 0.03952 0.00000 -0.09991
Dy2 0.03953 0.00000 0.09915
Dy3 -0.05038 0.00000 0.02194
Dy4 -0.05002 0.00000 -0.02164
Dy5 0.05272 0.00000 0.07037
Dy6 0.05272 0.00000 -0.07111
Au1 0.00881 0.00000 0.03340
Au2 0.00987 0.00000 -0.03387
Au3 -0.00594 0.00000 -0.03429
Au4 -0.01662 0.00000 -0.06701
Au5 0.01439 -0.00019 -0.00010
Au6 0.01439 0.00019 -0.00010
Au7 -0.00445 0.00000 0.03545
Au8 -0.01478 0.00000 0.06633

strain zz -1%
stress -1.1164 -0.8446 -2.1340 0.0000 0.0008 0.0000
F1 -0.01225 -0.01289 -0.05272
F2 -0.01227 0.01274 0.05268
F3 0.00614 0.00360 -0.00051
F4 0.00624 -0.00376 0.00085
F5 0.00841 -0.01699 0.05105
F6 0.00841 0.01699 0.05105
F7 0.00833 -0.01696 -0.05115
F8 0.00833 0.01696 -0.05115
F9 0.02261 0.00000 0.01648
F10 0.02256 0.00000 -0.01646
F11 0.00614 -0.00360 -0.00051
F12 0.00624 0.00376 0.00085
F13 -0.11167 0.00000 -0.06937
F14 0.11266 0.00000 0.07705
F15 0.01063 -0.00675 0.03289
F16 0.01063 0.00675 0.03289
F17 0.02372 0.00000 0.08750
F18 -0.01227 -0.01274 0.05268
F19 0.01107 0.00672 -0.03256
F20 -0.11237 0.00000 0.06997
F21 -0.01853 0.00000 0.03430
F22 -0.01845 0.00000 -0.03481
F23 0.11293 0.00000 -0.07635
F24 -0.01225 0.01289 -0.05272
F25 0.01107 -0.00672 -0.03256
F26 0.02426 0.00000 -0.08799
Dy1 -0.03984 0.00000 0.09985
Dy2 -0.03976 0.00000 -0.10054
Dy3 0.05046 0.00000 -0.01863
Dy4 0.05085 0.00000 0.01917
Dy5 -0.04811 0.00000 -0.07238
Dy6 -0.04815 0.00000 0.07153
Au1 -0.00831 0.00000 -0.03650
Au2 -0.00725 0.00000 0.03568
Au3 -0.00773 0.00000 0.00582
Au4 0.01405 0.00000 0.04585
Au5 -0.01714 -0.00013 -0.00011
Au6 -0.01714 0.00013 -0.00011
Au7 -0.00685 0.00000 -0.00471
Au8 0.01465 0.00000 -0.04630

strain yz +2%
stress 0.0093 0.0005 -0.0052 1.1082 0.0010 -0.0002
F1 0.00871 0.03648 0.02526
F2 0.00870 -0.03660 -0.02525
F3 -0.02421 -0.01703 -0.00966
F4 -0.02412 0.01685 0.00996
F5 0.01153 -0.03805 0.03840
F6 -0.01395 -0.03076 -0.03626
F7 -0.01405 0.03080 0.03619
F8 0.01144 0.03802 -0.03851
F9 -0.00102 -0.00024 0.00009
F10 -0.00107 0.00024 -0.00003
F11 0.02826 -0.02584 0.01137
F12 0.02839 0.02600 -0.01108
F13 0.00465 0.01684 -0.00177
F14 -0.00041 0.01196 -0.00030
F15 -0.01353 -0.02285 0.01528
F16 0.01396 -0.02183 -0.01915
F17 0.00255 0.02152 -0.00249
F18 -0.00716 -0.04188 0.02780
F19 -0.01324 0.02286 -0.01497
F20 0.00410 -0.01687 0.00222
F21 0.00000 -0.01345 -0.00110
F22 0.00009 0.01344 0.00071
F23 -0.00020 -0.01194 0.00094
F24 -0.00717 0.04201 -0.02787
F25 0.01431 0.02188 0.01956
F26 0.00285 -0.02152 0.00201
Dy1 -0.00396 -0.11031 -0.00724
Dy2 -0.00392 0.11036 0.00652
Dy3 0.00389 -0.00457 -0.00452
Dy4 0.00426 0.00457 0.00494
Dy5 -0.00283 -0.04908 -0.00439
Dy6 -0.00284 0.04902 0.00361
Au1 0.00079 0.00764 -0.00121
Au2 0.00184 -0.00770 0.00058
Au3 -0.00624 -0.14360 0.00314
Au4 -0.00183 0.04235 -0.01117
Au5 -0.02010 -0.00018 -0.00026
Au6 0.01714 0.00014 0.00005
Au7 -0.00501 0.14371 -0.00201
Au8 -0.00060 -0.04241 0.01061

strain yz -2%
stress 0.0093 0.0005 -0.0052 -1.1082 0.0010 0.0002
F1 -0.00717 -0.04201 -0.02787
F2 -0.00716 0.04188 0.02780
F3 0.02826 0.02584 0.01137
F4 0.02839 -0.02600 -0.01108
F5 -0.01395 0.03076 -0.03626
F6 0.01153 0.03805 0.03840
F7 0.01144 -0.03802 -0.03851
F8 -0.01405 -0.03080 0.03619
F9 -0.00102 0.00024 0.00009
F10 -0.00107 -0.00024 -0.00003
F11 -0.02421 0.01703 -0.00966
F12 -0.02412 -0.01685 0.00996
F13 0.00465 -0.01684 -0.00177
F14 -0.00041 -0.01196 -0.00030
F15 0.01396 0.02183 -0.01915
F16 -0.01353 0.02285 0.01528
F17 0.00255 -0.02152 -0.00249
F18 0.00870 0.03660 -0.02525
F19 0.01431 -0.02188 0.01956
F20 0.00410 0.01687 0.00222
F21 0.00000 0.01345 -0.00110
F22 0.00009 -0.01344 0.00071
F23 -0.00020 0.01194 0.00094
F24 0.00871 -0.03648 0.02526
F25 -0.01324 -0.02286 -0.01497
F26 0.00285 0.02152 0.00201
Dy1 -0.00396 0.11031 -0.00724
Dy2 -0.00392 -0.11036 0.00652
Dy3 0.00389 0.00457 -0.00452
Dy4 0.00426 -0.00457 0.00494
Dy5 -0.00283 0.04908 -0.00439
Dy6 -0.00284 -0.04902 0.00361
Au1 0.00079 -0.00764 -0.00121
Au2 0.00184 0.00770 0.00058
Au3 -0.00624 0.14360 0.00314
Au4 -0.00183 -0.04235 -0.01117
Au5 0.01714 -0.00014 0.00005
Au6 -0.02010 0.00018 -0.00026
Au7 -0.00501 -0.14371 -0.00201
Au8 -0.00060 0.04241 0.01061

strain xz +2%
stress -0.0580 0.0247 -0.0081 0.0000 1.4871 0.0000
F1 -0.04019 0.01660 0.00636
F2 0.04526 0.01697 0.00032
F3 -0.07740 -0.02303 -0.02591
F4 0.08272 -0.03143 -0.02708
F5 0.03326 0.01045 -0.00145
F6 0.03326 -0.01045 -0.00145
F7 -0.03836 -0.01224 0.00549
F8 -0.03836 0.01224 0.00549
F9 -0.04793 0.00000 -0.03736
F10 0.04373 0.00000 -0.03344
F11 -0.07740 0.02303 -0.02591
F12 0.08272 0.03143 -0.02708
F13 0.29613 0.00000 0.16898
F14 -0.23643 0.00000 -0.20164
F15 -0.03591 0.00353 -0.02397
F16 -0.03591 -0.00353 -0.02397
F17 0.00281 0.00000 -0.01704
F18 0.04526 -0.01697 0.00032
F19 0.03649 0.00887 -0.01786
F20 -0.32527 0.00000 0.20564
F21 -0.03310 0.00000 0.02670
F22 0.03670 0.00000 0.03286
F23 0.27286 0.00000 -0.23170
F24 -0.04019 -0.01660 0.00636
F25 0.03649 -0.00887 -0.01786
F26 0.00031 0.00000 -0.01195
Dy1 -0.11251 0.00000 0.11105
Dy2 0.10249 0.00000 0.11229
Dy3 -0.06681 0.00000 -0.14990
Dy4 0.06789 0.00000 -0.15937
Dy5 -0.08842 0.00000 0.14892
Dy6 0.09061 0.00000 0.14043
Au1 0.02904 0.00000 0.00164
Au2 -0.03084 0.00000 0.00480
Au3 -0.05489 0.00000 -0.02150
Au4 0.00942 0.00000 0.01461
Au5 -0.00097 0.00373 0.03259
Au6 -0.00097 -0.00373 0.03259
Au7 0.04327 0.00000 -0.01181
Au8 -0.00886 0.00000 0.01091

strain xz -2%
stress -0.0608 0.0249 -0.0087 0.0000 -1.4892 0.0000
F1 0.04527 -0.01715 -0.00035
F2 -0.04014 -0.01672 -0.00654
F3 0.08258 0.03122 0.02734
F4 -0.07726 0.02298 0.02602
F5 -0.03829 -0.01227 -0.00571
F6 -0.03829 0.01227 -0.00571
F7 0.03316 0.01048 0.00130
F8 0.03316 -0.01048 0.00130
F9 0.04376 0.00000 0.03338
F10 -0.04799 0.00000 0.03729
F11 0.08258 -0.03122 0.02734
F12 -0.07726 -0.02298 0.02602
F13 -0.32504 0.00000 -0.20600
F14 0.27263 0.00000 0.23195
F15 0.03578 -0.00894 0.01821
F16 0.03578 0.00894 0.01821
F17 -0.00024 0.00000 0.01162
F18 -0.04014 0.01672 -0.00654
F19 -0.03521 -0.00322 0.02419
F20 0.29517 0.00000 -0.16943
F21 0.03663 0.00000 -0.03332
F22 -0.03301 0.00000 -0.02722
F23 -0.23610 0.00000 0.20229
F24 0.04527 0.01715 -0.00035
F25 -0.03521 0.00322 0.02419
F26 0.00299 0.00000 0.01666
Dy1 0.10247 0.00000 -0.11296
Dy2 -0.11239 0.00000 -0.11160
Dy3 0.06748 0.00000 0.16009
Dy4 -0.06649 0.00000 0.15061
Dy5 0.09062 0.00000 -0.14079
Dy6 -0.08837 0.00000 -0.14943
Au1 -0.03151 0.00000 -0.00509
Au2 0.02967 0.00000 -0.00195
Au3 0.04452 0.00000 0.01388
Au4 -0.00627 0.00000 -0.00936
Au5 -0.00086 -0.00331 -0.03213
Au6 -0.00086 0.00331 -0.03213
Au7 -0.05589 0.00000 0.02137
Au8 0.00730 0.00000 -0.01667

strain xy +2%
stress -0.0170 -0.0060 0.0298 -0.0002 0.0009 1.2723
F1 -0.00620 -0.00936 0.01613
F2 0.00883 -0.01450 0.01247
F3 0.02603 0.02723 -0.02834
F4 -0.02281 0.02697 -0.02792
F5 0.00261 0.00642 0.00945
F6 -0.00499 0.00185 -0.01339
F7 0.00251 0.00644 -0.00953
F8 -0.00509 0.00179 0.01329
F9 -0.00140 -0.01011 0.00038
F10 -0.00146 -0.01011 -0.00033
F11 -0.02292 0.02716 0.02821
F12 0.02615 0.02739 0.02863
F13 0.00495 0.03067 -0.00166
F14 -0.00069 -0.02033 -0.00020
F15 -0.01472 -0.00530 -0.02151
F16 0.01424 -0.00376 0.01502
F17 0.00213 0.01157 -0.00027
F18 -0.00618 -0.00922 -0.01616
F19 0.01447 -0.00375 -0.01464
F20 0.00440 0.03056 0.00203
F21 0.00024 0.00875 -0.00067
F22 0.00033 0.00875 0.00026
F23 -0.00047 -0.02034 0.00082
F24 0.00883 -0.01439 -0.01250
F25 -0.01424 -0.00527 0.02183
F26 0.00244 0.01151 -0.00020
Dy1 -0.00363 -0.13907 0.00149
Dy2 -0.00358 -0.13900 -0.00220
Dy3 0.00254 0.11733 0.00749
Dy4 0.00292 0.11733 -0.00706
Dy5 -0.00076 -0.06042 0.00873
Dy6 -0.00077 -0.06044 -0.00949
Au1 -0.00011 0.03160 0.00046
Au2 0.00091 0.03200 -0.00107
Au3 -0.00562 -0.00918 -0.01284
Au4 -0.00335 0.02016 -0.01567
Au5 0.00063 -0.01099 -0.00647
Au6 0.00074 -0.01073 0.00630
Au7 -0.00455 -0.00950 0.01397
Au8 -0.00240 0.02045 0.01513

strain xy -2%
stress -0.0170 -0.0060 0.0298 0.0002 0.0009 -1.2723
F1 0.00883 0.01439 -0.01250
F2 -0.00618 0.00922 -0.01616
F3 -0.02292 -0.02716 0.02821
F4 0.02615 -0.02739 0.02863
F5 -0.00499 -0.00185 -0.01339
F6 0.00261 -0.00642 0.00945
F7 -0.00509 -0.00179 0.01329
F8 0.00251 -0.00644 -0.00953
F9 -0.00140 0.01011 0.00038
F10 -0.00146 0.01011 -0.00033
F11 0.02603 -0.02723 -0.02834
F12 -0.02281 -0.02697 -0.02792
F13 0.00495 -0.03067 -0.00166
F14 -0.00069 0.02033 -0.00020
F15 0.01424 0.00376 0.01502
F16 -0.01472 0.00530 -0.02151
F17 0.00213 -0.01157 -0.00027
F18 0.00883 0.01450 0.01247
F19 -0.01424 0.00527 0.02183
F20 0.00440 -0.03056 0.00203
F21 0.00024 -0.00875 -0.00067
F22 0.00033 -0.00875 0.00026
F23 -0.00047 0.02034 0.00082
F24 -0.00620 0.00936 0.01613
F25 0.01447 0.00375 -0.01464
F26 0.00244 -0.01151 -0.00020
Dy1 -0.00363 0.13907 0.00149
Dy2 -0.00358 0.13900 -0.00220
Dy3 0.00254 -0.11733 0.00749
Dy4 0.00292 -0.11733 -0.00706
Dy5 -0.00076 0.06042 0.00873
Dy6 -0.00077 0.06044 -0.00949
Au1 -0.00011 -0.03160 0.00046
Au2 0.00091 -0.03200 -0.00107
Au3 -0.00562 0.00918 -0.01284
Au4 -0.00335 -0.02016 -0.01567
Au5 0.00074 0.01073 0.00630
Au6 0.00063 0.01099 -0.00647
Au7 -0.00455 0.00950 0.01397
Au8 -0.00240 -0.02045 0.01513
```

### The squeezed cell

Its vectors, as rows in Å, are:

```
 4.2772   0.0000   0.0007
 0.0000   6.6417   0.0000
 2.1328   0.0000  18.5550
```

It returned this stress in GPa, positive in tension:

```
-1.2471   0.0000  -0.0006
 0.0000  -1.2492   0.0000
-0.0006   0.0000  -1.2414
```

So its pressure is +1.2436 GPa from the relaxed cell's 0.0023, at a volume -1.20% from it. The largest force left on an atom is 3.2 meV/Å. Its displaced cells returned these forces in eV/Å, with the shifts in Å:

```
at rest
F1 0.00008 0.00103 0.00046
F2 0.00010 -0.00117 -0.00053
F3 0.00037 0.00008 -0.00014
F4 0.00049 -0.00021 0.00038
F5 -0.00034 0.00084 -0.00040
F6 -0.00034 -0.00084 -0.00040
F7 -0.00043 0.00088 0.00026
F8 -0.00043 -0.00088 0.00026
F9 -0.00015 0.00000 -0.00001
F10 -0.00019 0.00000 0.00002
F11 0.00037 -0.00008 -0.00014
F12 0.00049 0.00021 0.00038
F13 0.00241 0.00000 0.00076
F14 -0.00312 0.00000 0.00017
F15 0.00052 0.00112 -0.00123
F16 0.00052 -0.00112 -0.00123
F17 -0.00040 0.00000 -0.00308
F18 0.00010 0.00117 -0.00053
F19 0.00099 -0.00110 0.00162
F20 0.00196 0.00000 -0.00095
F21 -0.00083 0.00000 -0.00081
F22 -0.00076 0.00000 0.00037
F23 -0.00296 0.00000 0.00034
F24 0.00008 -0.00103 0.00046
F25 0.00099 0.00110 0.00162
F26 -0.00018 0.00000 0.00262
Dy1 -0.00046 0.00000 -0.00260
Dy2 -0.00044 0.00000 0.00191
Dy3 0.00040 0.00000 0.00152
Dy4 0.00078 0.00000 -0.00097
Dy5 0.00110 0.00000 0.00091
Dy6 0.00110 0.00000 -0.00152
Au1 0.00009 0.00000 -0.00120
Au2 0.00083 0.00000 0.00090
Au3 -0.00148 0.00000 -0.00167
Au4 0.00037 0.00000 -0.00221
Au5 0.00005 0.00001 0.00008
Au6 0.00005 -0.00001 0.00008
Au7 -0.00156 0.00000 0.00278
Au8 -0.00017 0.00000 0.00172

F1 moved by 0.01500 0.00000 0.00000
F1 -0.11735 0.04883 -0.02649
F2 0.00006 -0.00113 0.00004
F3 0.00046 0.00009 0.00040
F4 0.00378 -0.00691 -0.00403
F5 -0.00001 -0.00073 0.00054
F6 0.00353 -0.00698 0.01497
F7 -0.00045 0.00134 0.00014
F8 -0.00163 -0.00026 0.00101
F9 0.00006 0.00010 0.00042
F10 0.00244 0.00558 -0.00368
F11 0.00046 -0.00010 0.00039
F12 0.05113 0.00175 -0.00565
F13 0.00240 -0.00002 0.00088
F14 -0.00350 -0.00003 -0.00099
F15 0.00055 0.00111 -0.00094
F16 0.00055 -0.00111 -0.00094
F17 0.00095 0.00222 -0.00573
F18 -0.00002 0.00112 0.00012
F19 0.00108 -0.00017 0.00209
F20 0.00180 0.00000 -0.00064
F21 0.03137 -0.00813 -0.00925
F22 -0.00069 -0.00014 0.00135
F23 -0.00324 0.00000 0.00093
F24 -0.00664 -0.00522 -0.00209
F25 0.00072 -0.00069 0.00334
F26 -0.00015 0.00000 0.00340
Dy1 -0.00040 0.00000 -0.00448
Dy2 0.01709 -0.01663 0.02550
Dy3 -0.00130 0.00115 0.00041
Dy4 0.00655 -0.00173 0.00388
Dy5 0.01068 -0.01389 0.00968
Dy6 0.00099 0.00007 -0.00325
Au1 0.00027 0.00052 -0.00041
Au2 0.00116 0.00000 0.00012
Au3 -0.00145 -0.00003 -0.00231
Au4 0.00036 0.00000 -0.00235
Au5 0.00005 0.00002 -0.00007
Au6 0.00005 0.00000 -0.00008
Au7 -0.00157 -0.00001 0.00228
Au8 -0.00016 -0.00001 0.00148

F1 moved by -0.01500 0.00000 0.00000
F1 0.11898 -0.04687 0.02932
F2 0.00014 -0.00120 -0.00112
F3 0.00027 0.00006 -0.00069
F4 -0.00286 0.00658 0.00490
F5 -0.00069 0.00240 -0.00132
F6 -0.00434 0.00524 -0.01562
F7 -0.00041 0.00041 0.00037
F8 0.00079 -0.00150 -0.00050
F9 -0.00037 -0.00009 -0.00050
F10 -0.00280 -0.00563 0.00376
F11 0.00027 -0.00006 -0.00069
F12 -0.05007 -0.00225 0.00532
F13 0.00241 0.00002 0.00063
F14 -0.00274 0.00006 0.00138
F15 0.00049 0.00113 -0.00153
F16 0.00049 -0.00113 -0.00153
F17 -0.00179 -0.00224 -0.00040
F18 0.00022 0.00121 -0.00120
F19 0.00091 -0.00202 0.00113
F20 0.00213 0.00000 -0.00128
F21 -0.03331 0.00884 0.00826
F22 -0.00083 0.00014 -0.00063
F23 -0.00267 0.00000 -0.00027
F24 0.00680 0.00285 0.00305
F25 0.00128 0.00294 -0.00015
F26 -0.00020 0.00000 0.00182
Dy1 -0.00053 0.00000 -0.00067
Dy2 -0.01916 0.01786 -0.02314
Dy3 0.00210 -0.00116 0.00268
Dy4 -0.00502 0.00170 -0.00601
Dy5 -0.00832 0.01328 -0.00800
Dy6 0.00122 -0.00007 0.00026
Au1 -0.00012 -0.00052 -0.00199
Au2 0.00049 0.00000 0.00170
Au3 -0.00150 0.00003 -0.00102
Au4 0.00038 0.00000 -0.00206
Au5 0.00006 0.00000 0.00024
Au6 0.00005 -0.00002 0.00025
Au7 -0.00156 0.00001 0.00330
Au8 -0.00018 0.00001 0.00196

F1 moved by 0.00000 0.01500 0.00000
F1 0.04756 -0.16055 0.00018
F2 0.00007 -0.00201 -0.00101
F3 0.00042 0.00045 0.00010
F4 -0.00482 0.01139 0.00748
F5 0.00143 0.00919 -0.00582
F6 -0.00640 -0.00356 -0.01669
F7 -0.00189 -0.00272 0.00102
F8 -0.00297 0.00317 0.00203
F9 0.00144 -0.00081 0.00483
F10 0.00550 0.00995 -0.01002
F11 0.00043 -0.00048 0.00010
F12 -0.00254 -0.00668 0.01383
F13 0.00338 -0.00004 0.00200
F14 -0.00105 0.00382 0.00755
F15 0.00054 0.00107 -0.00121
F16 0.00054 -0.00107 -0.00121
F17 -0.00112 0.00073 -0.01399
F18 0.00005 0.00208 -0.00089
F19 0.00072 -0.00325 0.00159
F20 0.00192 0.00000 -0.00090
F21 -0.01044 0.00617 0.00914
F22 -0.00069 0.00019 -0.00077
F23 -0.00303 0.00000 0.00051
F24 0.00408 0.05263 0.00187
F25 0.00111 0.00386 0.00046
F26 -0.00021 0.00001 0.00264
Dy1 -0.00046 -0.00006 -0.00203
Dy2 -0.01622 0.02626 -0.00771
Dy3 0.00117 -0.00219 0.00960
Dy4 0.00223 0.02398 0.01118
Dy5 -0.01754 0.02896 -0.00811
Dy6 0.00115 0.00046 -0.00328
Au1 -0.00258 -0.00123 -0.00620
Au2 0.00090 0.00001 0.00074
Au3 -0.00148 0.00027 0.00104
Au4 0.00030 0.00001 -0.00238
Au5 0.00004 0.00010 -0.00005
Au6 0.00004 -0.00009 -0.00007
Au7 -0.00148 -0.00002 0.00274
Au8 -0.00005 0.00000 0.00172

F1 moved by 0.00000 -0.01500 0.00000
F1 -0.04818 0.16398 -0.00055
F2 0.00013 -0.00031 -0.00004
F3 0.00031 -0.00030 -0.00037
F4 0.00596 -0.01204 -0.00696
F5 -0.00215 -0.00765 0.00520
F6 0.00569 0.00212 0.01592
F7 0.00103 0.00450 -0.00054
F8 0.00213 -0.00497 -0.00152
F9 -0.00171 0.00080 -0.00482
F10 -0.00605 -0.01011 0.01037
F11 0.00030 0.00033 -0.00037
F12 0.00362 0.00755 -0.01307
F13 0.00142 0.00004 -0.00049
F14 -0.00522 -0.00386 -0.00738
F15 0.00050 0.00117 -0.00125
F16 0.00050 -0.00117 -0.00125
F17 0.00025 -0.00080 0.00783
F18 0.00014 0.00025 -0.00017
F19 0.00127 0.00106 0.00167
F20 0.00201 0.00000 -0.00101
F21 0.00866 -0.00636 -0.01070
F22 -0.00082 -0.00019 0.00152
F23 -0.00290 0.00000 0.00018
F24 -0.00399 -0.05305 -0.00093
F25 0.00089 -0.00167 0.00278
F26 -0.00014 -0.00001 0.00260
Dy1 -0.00046 0.00006 -0.00318
Dy2 0.01410 -0.02502 0.01026
Dy3 -0.00038 0.00212 -0.00665
Dy4 -0.00055 -0.02296 -0.01138
Dy5 0.02183 -0.03395 0.01067
Dy6 0.00106 -0.00045 0.00024
Au1 0.00280 0.00118 0.00381
Au2 0.00077 -0.00001 0.00105
Au3 -0.00147 -0.00027 -0.00440
Au4 0.00045 -0.00001 -0.00203
Au5 0.00007 -0.00009 0.00021
Au6 0.00007 0.00008 0.00023
Au7 -0.00164 0.00002 0.00282
Au8 -0.00029 0.00000 0.00171

F1 moved by 0.00171 0.00000 0.01490
F1 -0.04081 0.00524 -0.12804
F2 -0.00049 -0.00165 0.00316
F3 0.00108 0.00066 0.00343
F4 0.00475 -0.00934 -0.00847
F5 0.00099 0.00695 -0.00533
F6 0.01569 -0.01808 0.02450
F7 -0.00187 0.00006 0.00424
F8 -0.00444 0.00202 0.00413
F9 0.00157 -0.00059 0.00750
F10 -0.00286 -0.00615 -0.00489
F11 0.00106 -0.00066 0.00346
F12 0.00848 0.01434 0.00002
F13 0.00301 -0.00008 0.00222
F14 -0.00301 0.00453 0.00233
F15 0.00073 0.00105 0.00061
F16 0.00073 -0.00104 0.00061
F17 -0.00228 -0.00692 0.01301
F18 -0.00058 0.00152 0.00315
F19 0.00121 -0.00040 0.00328
F20 0.00088 0.00000 0.00108
F21 -0.00180 0.00810 -0.01183
F22 -0.00014 -0.00029 0.00433
F23 -0.00483 0.00000 0.00431
F24 -0.00321 -0.00300 -0.01377
F25 0.00081 -0.00018 0.00302
F26 -0.00008 -0.00001 0.00748
Dy1 0.00007 0.00006 -0.01356
Dy2 0.01913 -0.00295 0.04394
Dy3 -0.00158 0.00332 -0.00484
Dy4 0.00754 0.01354 0.04555
Dy5 0.00153 -0.00852 0.03918
Dy6 0.00039 -0.00032 -0.01454
Au1 -0.00185 -0.00129 -0.00391
Au2 0.00301 -0.00001 -0.00419
Au3 -0.00155 0.00008 -0.00672
Au4 0.00035 0.00000 -0.00315
Au5 0.00008 -0.00012 -0.00086
Au6 0.00005 0.00006 -0.00083
Au7 -0.00157 0.00002 -0.00032
Au8 -0.00019 0.00003 0.00070

F1 moved by -0.00171 0.00000 -0.01490
F1 0.04160 -0.00637 0.12613
F2 0.00068 -0.00069 -0.00422
F3 -0.00034 -0.00050 -0.00370
F4 -0.00383 0.00912 0.00938
F5 -0.00163 -0.00509 0.00437
F6 -0.01576 0.01580 -0.02437
F7 0.00098 0.00166 -0.00372
F8 0.00348 -0.00371 -0.00359
F9 -0.00184 0.00056 -0.00746
F10 0.00250 0.00615 0.00475
F11 -0.00032 0.00050 -0.00373
F12 -0.00787 -0.01407 0.00107
F13 0.00181 0.00008 -0.00069
F14 -0.00320 -0.00463 -0.00199
F15 0.00032 0.00119 -0.00307
F16 0.00032 -0.00119 -0.00307
F17 0.00162 0.00717 -0.01955
F18 0.00077 0.00082 -0.00421
F19 0.00077 -0.00183 -0.00002
F20 0.00304 0.00000 -0.00298
F21 0.00027 -0.00816 0.00995
F22 -0.00137 0.00029 -0.00360
F23 -0.00109 0.00000 -0.00362
F24 0.00342 0.00070 0.01467
F25 0.00118 0.00241 0.00023
F26 -0.00027 0.00001 -0.00223
Dy1 -0.00099 -0.00007 0.00834
Dy2 -0.02152 0.00438 -0.04138
Dy3 0.00235 -0.00330 0.00800
Dy4 -0.00561 -0.01112 -0.04389
Dy5 0.00069 0.00836 -0.03743
Dy6 0.00182 0.00032 0.01145
Au1 0.00202 0.00128 0.00143
Au2 -0.00134 0.00001 0.00597
Au3 -0.00140 -0.00007 0.00342
Au4 0.00039 0.00000 -0.00127
Au5 0.00002 0.00014 0.00102
Au6 0.00005 -0.00008 0.00099
Au7 -0.00155 -0.00002 0.00587
Au8 -0.00014 -0.00003 0.00273

F2 moved by 0.01500 0.00000 0.00000
F1 0.00005 0.00099 -0.00011
F2 -0.11735 -0.04896 0.02638
F3 0.00366 0.00677 0.00428
F4 0.00058 -0.00023 -0.00015
F5 -0.00155 0.00023 -0.00115
F6 -0.00036 -0.00131 -0.00028
F7 0.00344 0.00701 -0.01511
F8 -0.00010 0.00070 -0.00068
F9 0.00248 -0.00558 0.00369
F10 0.00002 -0.00010 -0.00041
F11 0.05100 -0.00162 0.00591
F12 0.00059 0.00023 -0.00015
F13 0.00224 0.00000 0.00045
F14 -0.00340 0.00000 -0.00042
F15 0.00061 0.00019 -0.00170
F16 0.00024 0.00068 -0.00295
F17 -0.00038 0.00000 -0.00386
F18 -0.00663 0.00536 0.00201
F19 0.00103 -0.00110 0.00133
F20 0.00196 0.00002 -0.00108
F21 -0.00076 0.00014 -0.00180
F22 0.03144 0.00813 0.00881
F23 -0.00334 0.00003 0.00150
F24 -0.00004 -0.00098 -0.00019
F25 0.00102 0.00110 0.00133
F26 0.00117 -0.00222 0.00527
Dy1 0.01707 0.01663 -0.02618
Dy2 -0.00038 0.00000 0.00379
Dy3 0.00618 0.00173 -0.00333
Dy4 -0.00092 -0.00115 0.00015
Dy5 0.00099 -0.00007 0.00264
Dy6 0.01069 0.01388 -0.01029
Au1 0.00042 0.00000 -0.00042
Au2 0.00101 -0.00052 0.00010
Au3 -0.00148 0.00001 -0.00117
Au4 0.00038 0.00001 -0.00197
Au5 0.00005 0.00000 0.00024
Au6 0.00005 -0.00002 0.00024
Au7 -0.00153 0.00003 0.00343
Au8 -0.00018 0.00000 0.00186

F2 moved by -0.01500 0.00000 0.00000
F1 0.00012 0.00106 0.00105
F2 0.11901 0.04673 -0.02935
F3 -0.00298 -0.00672 -0.00465
F4 0.00040 -0.00019 0.00093
F5 0.00088 0.00147 0.00036
F6 -0.00032 -0.00038 -0.00051
F7 -0.00443 -0.00521 0.01548
F8 -0.00078 -0.00243 0.00118
F9 -0.00276 0.00563 -0.00375
F10 -0.00041 0.00009 0.00050
F11 -0.05019 0.00239 -0.00509
F12 0.00039 0.00019 0.00093
F13 0.00258 0.00000 0.00108
F14 -0.00283 0.00000 0.00079
F15 0.00044 0.00204 -0.00074
F16 0.00081 -0.00296 0.00054
F17 -0.00043 0.00000 -0.00228
F18 0.00682 -0.00272 -0.00312
F19 0.00096 -0.00111 0.00192
F20 0.00196 -0.00002 -0.00083
F21 -0.00090 -0.00014 0.00019
F22 -0.03324 -0.00884 -0.00872
F23 -0.00257 -0.00006 -0.00087
F24 0.00020 -0.00108 0.00113
F25 0.00096 0.00111 0.00192
F26 -0.00156 0.00224 -0.00006
Dy1 -0.01919 -0.01786 0.02244
Dy2 -0.00050 0.00000 -0.00002
Dy3 -0.00540 -0.00170 0.00656
Dy4 0.00247 0.00116 -0.00212
Dy5 0.00122 0.00007 -0.00088
Dy6 -0.00833 -0.01329 0.00739
Au1 -0.00025 0.00000 -0.00201
Au2 0.00062 0.00052 0.00168
Au3 -0.00147 -0.00001 -0.00218
Au4 0.00036 -0.00001 -0.00245
Au5 0.00006 0.00002 -0.00008
Au6 0.00005 0.00000 -0.00009
Au7 -0.00159 -0.00003 0.00213
Au8 -0.00016 0.00000 0.00157

F2 moved by 0.00000 0.01500 0.00000
F1 0.00012 0.00018 -0.00003
F2 -0.04817 -0.16411 0.00046
F3 0.00583 0.01190 0.00720
F4 0.00044 0.00017 0.00062
F5 0.00221 0.00494 0.00138
F6 0.00112 -0.00446 0.00040
F7 0.00561 -0.00208 -0.01606
F8 -0.00224 0.00762 -0.00534
F9 -0.00601 0.01011 -0.01036
F10 -0.00176 -0.00081 0.00482
F11 0.00349 -0.00742 0.01331
F12 0.00043 -0.00020 0.00061
F13 0.00245 0.00000 0.00082
F14 -0.00306 0.00000 0.00034
F15 0.00080 -0.00104 -0.00128
F16 0.00042 0.00165 -0.00239
F17 -0.00037 0.00001 -0.00306
F18 -0.00398 0.05319 0.00086
F19 0.00097 -0.00115 0.00164
F20 0.00097 -0.00004 0.00030
F21 -0.00089 0.00019 -0.00196
F22 0.00873 0.00636 0.01026
F23 -0.00506 0.00386 0.00789
F24 0.00013 -0.00011 0.00010
F25 0.00097 0.00115 0.00164
F26 0.00049 0.00080 -0.00829
Dy1 0.01408 0.02502 -0.01094
Dy2 -0.00044 -0.00006 0.00249
Dy3 -0.00093 0.02295 0.01193
Dy4 0.00000 -0.00212 0.00720
Dy5 0.00106 0.00045 -0.00085
Dy6 0.02184 0.03395 -0.01128
Au1 0.00002 0.00001 -0.00135
Au2 0.00354 -0.00118 -0.00412
Au3 -0.00155 -0.00002 -0.00170
Au4 0.00025 0.00000 -0.00220
Au5 0.00007 0.00011 -0.00005
Au6 0.00007 -0.00009 -0.00007
Au7 -0.00156 0.00027 0.00552
Au8 -0.00009 0.00001 0.00154

F2 moved by 0.00000 -0.01500 0.00000
F1 0.00005 0.00187 0.00094
F2 0.04757 0.16041 -0.00024
F3 -0.00495 -0.01153 -0.00724
F4 0.00055 -0.00059 0.00014
F5 -0.00288 -0.00321 -0.00217
F6 -0.00180 0.00275 -0.00116
F7 -0.00650 0.00360 0.01655
F8 0.00134 -0.00922 0.00568
F9 0.00553 -0.00995 0.01002
F10 0.00140 0.00081 -0.00482
F11 -0.00266 0.00682 -0.01359
F12 0.00056 0.00062 0.00015
F13 0.00236 0.00000 0.00070
F14 -0.00319 0.00000 0.00001
F15 0.00025 0.00327 -0.00120
F16 0.00063 -0.00388 -0.00007
F17 -0.00044 -0.00001 -0.00310
F18 0.00410 -0.05250 -0.00194
F19 0.00102 -0.00105 0.00160
F20 0.00294 0.00004 -0.00220
F21 -0.00076 -0.00019 0.00033
F22 -0.01037 -0.00617 -0.00959
F23 -0.00089 -0.00382 -0.00704
F24 0.00003 -0.00194 0.00082
F25 0.00101 0.00106 0.00160
F26 -0.00090 -0.00073 0.01353
Dy1 -0.01624 -0.02626 0.00701
Dy2 -0.00044 0.00006 0.00134
Dy3 0.00185 -0.02398 -0.01062
Dy4 0.00155 0.00219 -0.00904
Dy5 0.00115 -0.00046 0.00267
Dy6 -0.01754 -0.02896 0.00749
Au1 0.00016 -0.00001 -0.00104
Au2 -0.00184 0.00123 0.00589
Au3 -0.00140 0.00002 -0.00162
Au4 0.00049 0.00000 -0.00221
Au5 0.00004 -0.00009 0.00021
Au6 0.00004 0.00008 0.00023
Au7 -0.00156 -0.00027 0.00008
Au8 -0.00024 -0.00001 0.00190

F2 moved by 0.00171 0.00000 0.01490
F1 0.00066 0.00055 0.00401
F2 0.01419 -0.00494 -0.11976
F3 -0.00319 -0.00768 -0.00810
F4 -0.00020 0.00036 0.00381
F5 0.00330 0.00354 0.00328
F6 0.00106 -0.00174 0.00360
F7 -0.01499 -0.01443 0.02086
F8 -0.00164 0.00541 -0.00473
F9 0.00312 -0.00740 -0.00391
F10 -0.00183 -0.00058 0.00735
F11 0.00387 0.01375 0.00046
F12 -0.00018 -0.00036 0.00384
F13 0.00344 0.00000 0.00271
F14 -0.00133 0.00000 0.00399
F15 0.00032 0.00164 0.00030
F16 0.00064 -0.00200 -0.00024
F17 -0.00049 -0.00001 0.00159
F18 0.00190 0.00035 -0.01414
F19 0.00080 -0.00117 0.00339
F20 0.00137 -0.00007 0.00046
F21 -0.00142 -0.00026 0.00292
F22 0.00760 0.01005 -0.00840
F23 -0.00313 0.00465 0.00278
F24 0.00073 -0.00067 0.00398
F25 0.00080 0.00118 0.00339
F26 0.00216 -0.00770 0.01974
Dy1 -0.01710 -0.00011 0.03480
Dy2 -0.00095 0.00007 -0.00859
Dy3 -0.00463 0.01158 0.04342
Dy4 0.00234 0.00304 -0.00717
Dy5 0.00180 -0.00033 -0.01165
Dy6 0.00282 -0.00536 0.03476
Au1 -0.00201 -0.00001 -0.00609
Au2 0.00281 -0.00140 -0.00192
Au3 -0.00147 0.00002 -0.00464
Au4 0.00040 0.00003 -0.00316
Au5 0.00002 -0.00013 -0.00082
Au6 0.00005 0.00006 -0.00079
Au7 -0.00148 0.00008 -0.00215
Au8 -0.00016 0.00000 0.00081

F2 moved by -0.00171 0.00000 -0.01490
F1 -0.00049 0.00152 -0.00310
F2 -0.01424 0.00534 0.12160
F3 0.00387 0.00770 0.00771
F4 0.00119 -0.00079 -0.00306
F5 -0.00406 -0.00191 -0.00410
F6 -0.00178 0.00008 -0.00441
F7 0.01467 0.01665 -0.02100
F8 0.00083 -0.00734 0.00540
F9 -0.00343 0.00747 0.00403
F10 0.00148 0.00061 -0.00740
F11 -0.00293 -0.01375 -0.00100
F12 0.00116 0.00079 -0.00309
F13 0.00136 0.00000 -0.00120
F14 -0.00493 0.00000 -0.00366
F15 0.00072 0.00062 -0.00278
F16 0.00040 -0.00024 -0.00224
F17 -0.00031 0.00001 -0.00776
F18 -0.00167 0.00220 0.01312
F19 0.00119 -0.00103 -0.00015
F20 0.00257 0.00007 -0.00239
F21 -0.00023 0.00026 -0.00455
F22 -0.00927 -0.01010 0.00938
F23 -0.00277 -0.00454 -0.00208
F24 -0.00056 -0.00140 -0.00307
F25 0.00119 0.00103 -0.00015
F26 -0.00235 0.00741 -0.01404
Dy1 0.01527 -0.00068 -0.03938
Dy2 0.00007 -0.00007 0.01243
Dy3 0.00590 -0.01385 -0.04373
Dy4 -0.00081 -0.00305 0.00514
Dy5 0.00041 0.00033 0.01353
Dy6 -0.00067 0.00531 -0.03780
Au1 0.00219 0.00001 0.00370
Au2 -0.00116 0.00141 0.00378
Au3 -0.00148 -0.00002 0.00132
Au4 0.00034 -0.00003 -0.00124
Au5 0.00009 0.00014 0.00099
Au6 0.00005 -0.00008 0.00096
Au7 -0.00165 -0.00009 0.00769
Au8 -0.00018 0.00000 0.00263

F3 moved by 0.01500 0.00000 0.00000
F1 0.00017 0.00109 0.00116
F2 0.00339 0.00420 -0.00442
F3 -0.10724 -0.05736 -0.03336
F4 0.00038 -0.00018 0.00097
F5 -0.00032 0.00047 -0.00006
F6 -0.00044 -0.00037 -0.00001
F7 -0.00173 0.00436 0.00510
F8 -0.00041 -0.00265 0.00179
F9 0.00181 -0.00287 -0.00368
F10 -0.00019 0.00008 0.00057
F11 -0.00808 0.00936 -0.00459
F12 0.00038 0.00018 0.00097
F13 0.00258 0.00000 0.00111
F14 -0.00281 0.00000 0.00084
F15 0.00060 0.00124 -0.00008
F16 0.00063 0.00056 0.00955
F17 -0.00043 -0.00001 -0.00223
F18 0.05065 -0.00144 -0.00351
F19 0.00096 -0.00111 0.00194
F20 0.00273 -0.00040 -0.00142
F21 -0.00091 -0.00004 0.00011
F22 -0.00111 0.00003 -0.00259
F23 0.01484 0.00034 -0.00488
F24 0.00018 -0.00109 0.00114
F25 0.00096 0.00111 0.00194
F26 0.00282 -0.00479 -0.00041
Dy1 0.01511 0.02465 0.00854
Dy2 -0.00052 0.00001 -0.00011
Dy3 -0.00006 -0.00083 0.00287
Dy4 0.00172 0.00043 -0.00367
Dy5 0.00124 -0.00006 -0.00104
Dy6 0.02535 0.02204 0.02678
Au1 -0.00028 0.00000 -0.00207
Au2 0.00092 0.00329 0.00289
Au3 -0.00147 0.00003 -0.00221
Au4 0.00036 -0.00001 -0.00257
Au5 0.00007 0.00001 -0.00008
Au6 0.00005 0.00000 -0.00006
Au7 -0.00175 -0.00027 0.00323
Au8 -0.00015 -0.00001 0.00155

F3 moved by -0.01500 0.00000 0.00000
F1 -0.00001 0.00097 -0.00025
F2 -0.00326 -0.00658 0.00345
F3 0.10937 0.05772 0.03511
F4 0.00060 -0.00025 -0.00021
F5 -0.00037 0.00122 -0.00075
F6 -0.00025 -0.00132 -0.00080
F7 0.00089 -0.00267 -0.00469
F8 -0.00044 0.00091 -0.00129
F9 -0.00213 0.00289 0.00368
F10 -0.00018 -0.00008 -0.00055
F11 0.00881 -0.00933 0.00432
F12 0.00060 0.00025 -0.00022
F13 0.00223 0.00000 0.00041
F14 -0.00344 0.00000 -0.00050
F15 0.00044 0.00099 -0.00239
F16 0.00031 -0.00277 -0.01199
F17 -0.00038 0.00001 -0.00393
F18 -0.05054 0.00472 0.00128
F19 0.00103 -0.00110 0.00130
F20 0.00116 0.00041 -0.00045
F21 -0.00074 0.00004 -0.00175
F22 -0.00043 -0.00009 0.00341
F23 -0.02089 -0.00075 0.00601
F24 -0.00002 -0.00097 -0.00023
F25 0.00103 0.00109 0.00130
F26 -0.00318 0.00485 0.00566
Dy1 -0.01604 -0.02403 -0.01377
Dy2 -0.00036 -0.00001 0.00395
Dy3 0.00085 0.00082 0.00019
Dy4 -0.00018 -0.00045 0.00175
Dy5 0.00096 0.00006 0.00289
Dy6 -0.02416 -0.02345 -0.03125
Au1 0.00046 0.00000 -0.00033
Au2 0.00083 -0.00337 -0.00116
Au3 -0.00148 -0.00003 -0.00112
Au4 0.00038 0.00001 -0.00184
Au5 0.00004 0.00000 0.00024
Au6 0.00006 -0.00002 0.00023
Au7 -0.00138 0.00028 0.00236
Au8 -0.00019 0.00001 0.00189

F3 moved by 0.00000 0.01500 0.00000
F1 0.00010 0.00141 0.00104
F2 0.00693 0.01062 -0.00917
F3 -0.05804 -0.17074 -0.03002
F4 0.00046 -0.00031 0.00066
F5 -0.00066 -0.00065 -0.00094
F6 -0.00073 0.00089 -0.00084
F7 -0.00131 0.00663 0.00446
F8 0.00014 -0.00532 0.00178
F9 0.00134 0.00168 0.01131
F10 -0.00007 0.00007 -0.00046
F11 -0.00906 0.04519 -0.00515
F12 0.00046 0.00031 0.00066
F13 0.00249 0.00000 0.00094
F14 -0.00295 0.00000 0.00052
F15 -0.00045 0.00697 0.00156
F16 0.00302 -0.00900 0.00931
F17 -0.00043 0.00000 -0.00262
F18 0.00216 -0.00619 -0.01455
F19 0.00099 -0.00108 0.00180
F20 0.00381 -0.00022 -0.00350
F21 -0.00081 -0.00005 0.00001
F22 -0.00126 0.00593 -0.01167
F23 0.00230 0.00334 -0.00982
F24 0.00010 -0.00144 0.00104
F25 0.00099 0.00108 0.00180
F26 -0.00369 0.00627 0.01494
Dy1 0.03701 0.07552 0.01680
Dy2 -0.00051 0.00001 0.00054
Dy3 0.00028 -0.00242 0.01092
Dy4 0.00071 0.00062 -0.00625
Dy5 0.00120 -0.00008 0.00048
Dy6 0.02092 0.02413 0.01673
Au1 -0.00012 0.00000 -0.00168
Au2 -0.00250 0.00715 0.00447
Au3 -0.00136 0.00000 -0.00193
Au4 0.00052 -0.00004 -0.00256
Au5 0.00004 -0.00015 0.00019
Au6 0.00004 0.00019 0.00015
Au7 -0.00174 -0.00032 -0.00299
Au8 -0.00026 0.00000 0.00203

F3 moved by 0.00000 -0.01500 0.00000
F1 0.00007 0.00065 -0.00013
F2 -0.00656 -0.01281 0.00786
F3 0.05713 0.16581 0.03008
F4 0.00053 -0.00012 0.00010
F5 -0.00003 0.00233 0.00014
F6 0.00005 -0.00258 0.00003
F7 0.00047 -0.00488 -0.00398
F8 -0.00100 0.00358 -0.00123
F9 -0.00173 -0.00158 -0.01140
F10 -0.00030 -0.00007 0.00050
F11 0.00964 -0.04617 0.00480
F12 0.00053 0.00011 0.00010
F13 0.00233 -0.00001 0.00058
F14 -0.00329 0.00000 -0.00018
F15 0.00149 -0.00465 -0.00391
F16 -0.00202 0.00662 -0.01186
F17 -0.00037 0.00000 -0.00354
F18 -0.00186 0.00804 0.01358
F19 0.00100 -0.00112 0.00144
F20 0.00012 0.00023 0.00158
F21 -0.00084 0.00005 -0.00164
F22 -0.00026 -0.00592 0.01216
F23 -0.00821 -0.00322 0.01053
F24 0.00006 -0.00062 -0.00012
F25 0.00100 0.00112 0.00144
F26 0.00327 -0.00623 -0.00940
Dy1 -0.03471 -0.06763 -0.02070
Dy2 -0.00037 -0.00001 0.00328
Dy3 0.00052 0.00258 -0.00788
Dy4 0.00084 -0.00065 0.00431
Dy5 0.00101 0.00008 0.00134
Dy6 -0.02027 -0.02587 -0.02149
Au1 0.00030 0.00000 -0.00072
Au2 0.00421 -0.00746 -0.00230
Au3 -0.00159 0.00000 -0.00140
Au4 0.00022 0.00004 -0.00185
Au5 0.00007 0.00017 -0.00003
Au6 0.00006 -0.00021 0.00001
Au7 -0.00138 0.00036 0.00848
Au8 -0.00008 0.00000 0.00141

F3 moved by 0.00171 0.00000 0.01490
F1 0.00063 0.00127 0.00404
F2 0.00488 0.00653 -0.00934
F3 -0.04529 -0.03531 -0.09735
F4 -0.00011 0.00007 0.00342
F5 -0.00001 0.00002 0.00282
F6 0.00000 -0.00013 0.00283
F7 -0.00132 0.00331 0.00443
F8 -0.00015 -0.00213 0.00420
F9 -0.00133 0.00610 0.01180
F10 -0.00049 -0.00001 0.00334
F11 -0.00498 0.00595 -0.01145
F12 -0.00011 -0.00007 0.00341
F13 0.00335 0.00000 0.00256
F14 -0.00150 0.00000 0.00360
F15 0.00073 -0.00253 -0.00248
F16 0.01042 0.00932 0.02391
F17 -0.00050 -0.00001 0.00125
F18 0.01115 -0.01248 -0.00056
F19 0.00081 -0.00115 0.00324
F20 0.00181 -0.00017 0.00039
F21 -0.00129 0.00004 0.00330
F22 -0.00217 -0.00757 0.00110
F23 -0.00174 -0.00527 -0.00475
F24 0.00063 -0.00127 0.00407
F25 0.00081 0.00116 0.00325
F26 -0.00374 0.00553 -0.00068
Dy1 0.00270 0.00980 0.03132
Dy2 -0.00093 -0.00001 -0.00815
Dy3 -0.00057 0.00313 -0.00360
Dy4 0.00120 -0.00041 -0.01406
Dy5 0.00181 0.00006 -0.00971
Dy6 0.02898 0.01727 0.04525
Au1 -0.00182 -0.00001 -0.00562
Au2 0.00117 0.00048 0.00986
Au3 -0.00156 0.00007 -0.00444
Au4 0.00014 -0.00003 -0.00335
Au5 0.00011 0.00007 -0.00090
Au6 0.00006 0.00000 -0.00082
Au7 -0.00177 -0.00158 0.00317
Au8 0.00001 -0.00007 0.00070

F3 moved by -0.00171 0.00000 -0.01490
F1 -0.00047 0.00079 -0.00312
F2 -0.00475 -0.00905 0.00839
F3 0.04745 0.03752 0.09706
F4 0.00109 -0.00049 -0.00265
F5 -0.00067 0.00168 -0.00360
F6 -0.00068 -0.00157 -0.00362
F7 0.00045 -0.00158 -0.00392
F8 -0.00073 0.00041 -0.00370
F9 0.00115 -0.00629 -0.01209
F10 0.00011 0.00001 -0.00329
F11 0.00579 -0.00606 0.01122
F12 0.00110 0.00049 -0.00265
F13 0.00146 0.00000 -0.00104
F14 -0.00474 0.00000 -0.00325
F15 0.00034 0.00467 -0.00001
F16 -0.00888 -0.01102 -0.02523
F17 -0.00030 0.00001 -0.00740
F18 -0.01133 0.01494 -0.00022
F19 0.00118 -0.00106 0.00001
F20 0.00213 0.00016 -0.00231
F21 -0.00037 -0.00004 -0.00493
F22 0.00069 0.00771 -0.00037
F23 -0.00410 0.00523 0.00527
F24 -0.00046 -0.00079 -0.00315
F25 0.00118 0.00104 -0.00001
F26 0.00335 -0.00549 0.00575
Dy1 -0.00378 -0.00998 -0.03672
Dy2 0.00005 0.00001 0.01195
Dy3 0.00137 -0.00309 0.00651
Dy4 0.00035 0.00041 0.01216
Dy5 0.00040 -0.00006 0.01151
Dy6 -0.02852 -0.01920 -0.04963
Au1 0.00199 0.00001 0.00321
Au2 0.00061 -0.00086 -0.00743
Au3 -0.00139 -0.00007 0.00111
Au4 0.00060 0.00003 -0.00107
Au5 0.00000 -0.00006 0.00107
Au6 0.00004 -0.00002 0.00098
Au7 -0.00137 0.00155 0.00248
Au8 -0.00034 0.00007 0.00273

F4 moved by 0.01500 0.00000 0.00000
F1 0.00337 -0.00433 0.00435
F2 0.00019 -0.00122 -0.00123
F3 0.00025 0.00004 -0.00073
F4 -0.10711 0.05722 0.03357
F5 -0.00032 0.00262 -0.00193
F6 -0.00164 -0.00432 -0.00524
F7 -0.00053 0.00041 -0.00014
F8 -0.00040 -0.00050 -0.00008
F9 -0.00015 -0.00008 -0.00057
F10 0.00177 0.00287 0.00369
F11 0.00026 -0.00004 -0.00073
F12 -0.00796 -0.00923 0.00483
F13 0.00317 0.00040 0.00123
F14 0.01467 -0.00034 0.00540
F15 0.00049 0.00112 -0.00155
F16 0.00049 -0.00113 -0.00155
F17 0.00259 0.00479 -0.00005
F18 0.00019 0.00123 -0.00121
F19 0.00107 -0.00122 0.00048
F20 0.00214 0.00000 -0.00130
F21 -0.00118 -0.00003 0.00214
F22 -0.00084 0.00004 -0.00056
F23 -0.00265 0.00000 -0.00032
F24 0.05064 0.00157 0.00345
F25 0.00110 -0.00058 -0.00916
F26 -0.00020 0.00001 0.00177
Dy1 -0.00055 -0.00001 -0.00058
Dy2 0.01514 -0.02465 -0.00922
Dy3 0.00134 -0.00043 0.00423
Dy4 0.00032 0.00083 -0.00231
Dy5 0.02536 -0.02204 -0.02738
Dy6 0.00124 0.00006 0.00043
Au1 0.00018 -0.00329 -0.00320
Au2 0.00046 0.00000 0.00176
Au3 -0.00165 0.00027 -0.00211
Au4 0.00039 0.00001 -0.00203
Au5 0.00007 0.00000 0.00024
Au6 0.00005 -0.00002 0.00022
Au7 -0.00156 -0.00003 0.00333
Au8 -0.00018 0.00001 0.00208

F4 moved by -0.01500 0.00000 0.00000
F1 -0.00327 0.00645 -0.00352
F2 0.00001 -0.00111 0.00018
F3 0.00048 0.00011 0.00046
F4 0.10950 -0.05785 -0.03483
F5 -0.00035 -0.00094 0.00115
F6 0.00098 0.00270 0.00455
F7 -0.00034 0.00135 0.00066
F8 -0.00046 -0.00125 0.00061
F9 -0.00014 0.00008 0.00056
F10 -0.00217 -0.00289 -0.00367
F11 0.00048 -0.00011 0.00046
F12 0.00894 0.00946 -0.00408
F13 0.00160 -0.00041 0.00026
F14 -0.02105 0.00075 -0.00550
F15 0.00056 0.00112 -0.00091
F16 0.00056 -0.00111 -0.00091
F17 -0.00340 -0.00485 -0.00612
F18 0.00000 0.00110 0.00016
F19 0.00092 -0.00097 0.00278
F20 0.00178 0.00000 -0.00061
F21 -0.00050 0.00009 -0.00385
F22 -0.00067 -0.00004 0.00131
F23 -0.00328 0.00000 0.00101
F24 -0.05055 -0.00458 -0.00137
F25 0.00078 0.00275 0.01238
F26 -0.00015 -0.00001 0.00347
Dy1 -0.00038 0.00001 -0.00464
Dy2 -0.01602 0.02402 0.01307
Dy3 -0.00056 0.00045 -0.00120
Dy4 0.00123 -0.00082 0.00036
Dy5 -0.02417 0.02345 0.03062
Dy6 0.00096 -0.00007 -0.00350
Au1 0.00009 0.00337 0.00085
Au2 0.00120 -0.00001 0.00002
Au3 -0.00130 -0.00028 -0.00125
Au4 0.00035 -0.00001 -0.00238
Au5 0.00004 0.00001 -0.00008
Au6 0.00006 0.00000 -0.00007
Au7 -0.00157 0.00003 0.00224
Au8 -0.00016 -0.00001 0.00135

F4 moved by 0.00000 0.01500 0.00000
F1 -0.00658 0.01268 -0.00794
F2 0.00008 -0.00079 0.00005
F3 0.00040 -0.00002 0.00014
F4 0.05726 -0.16593 -0.02981
F5 -0.00091 -0.00362 0.00109
F6 0.00055 0.00491 0.00384
F7 -0.00004 0.00261 -0.00017
F8 -0.00011 -0.00237 -0.00028
F9 -0.00026 0.00007 -0.00049
F10 -0.00178 0.00158 0.01140
F11 0.00040 0.00002 0.00014
F12 0.00976 0.04630 -0.00455
F13 0.00056 -0.00023 -0.00177
F14 -0.00837 0.00322 -0.01001
F15 0.00052 0.00114 -0.00105
F16 0.00052 -0.00114 -0.00105
F17 0.00303 0.00624 0.00894
F18 0.00007 0.00076 0.00005
F19 0.00196 0.00466 0.00430
F20 0.00188 0.00000 -0.00077
F21 -0.00033 0.00592 -0.01260
F22 -0.00077 -0.00005 0.00119
F23 -0.00313 0.00000 0.00069
F24 -0.00186 -0.00791 -0.01365
F25 -0.00155 -0.00664 0.01225
F26 -0.00015 0.00000 0.00308
Dy1 -0.00040 0.00001 -0.00397
Dy2 -0.03469 0.06762 0.01999
Dy3 0.00047 0.00065 -0.00375
Dy4 0.00089 -0.00258 0.00844
Dy5 -0.02027 0.02586 0.02087
Dy6 0.00101 -0.00009 -0.00196
Au1 0.00346 0.00746 0.00199
Au2 0.00104 0.00000 0.00042
Au3 -0.00129 -0.00036 -0.00736
Au4 0.00046 0.00000 -0.00190
Au5 0.00007 -0.00015 0.00019
Au6 0.00007 0.00019 0.00015
Au7 -0.00167 0.00000 0.00252
Au8 -0.00032 -0.00004 0.00136

F4 moved by 0.00000 -0.01500 0.00000
F1 0.00691 -0.01075 0.00910
F2 0.00011 -0.00155 -0.00112
F3 0.00033 0.00017 -0.00042
F4 -0.05791 0.17059 0.03024
F5 0.00023 0.00529 -0.00192
F6 -0.00122 -0.00659 -0.00460
F7 -0.00082 -0.00086 0.00070
F8 -0.00075 0.00062 0.00080
F9 -0.00003 -0.00007 0.00047
F10 0.00131 -0.00168 -0.01131
F11 0.00033 -0.00018 -0.00042
F12 -0.00893 -0.04505 0.00539
F13 0.00425 0.00022 0.00330
F14 0.00213 -0.00334 0.01034
F15 0.00052 0.00110 -0.00141
F16 0.00052 -0.00110 -0.00141
F17 -0.00392 -0.00627 -0.01540
F18 0.00012 0.00157 -0.00111
F19 0.00002 -0.00695 -0.00117
F20 0.00204 0.00000 -0.00114
F21 -0.00133 -0.00593 0.01122
F22 -0.00074 0.00005 -0.00046
F23 -0.00279 0.00000 -0.00001
F24 0.00214 0.00633 0.01448
F25 0.00349 0.00899 -0.00892
F26 -0.00021 0.00000 0.00216
Dy1 -0.00053 -0.00001 -0.00123
Dy2 0.03704 -0.07551 -0.01748
Dy3 0.00033 -0.00062 0.00681
Dy4 0.00066 0.00242 -0.01036
Dy5 0.02092 -0.02414 -0.01733
Dy6 0.00120 0.00008 -0.00109
Au1 -0.00324 -0.00716 -0.00477
Au2 0.00062 0.00000 0.00138
Au3 -0.00166 0.00032 0.00411
Au4 0.00028 0.00000 -0.00252
Au5 0.00004 0.00017 -0.00003
Au6 0.00004 -0.00021 0.00001
Au7 -0.00145 0.00000 0.00305
Au8 -0.00001 0.00004 0.00207

F4 moved by 0.00171 0.00000 0.01490
F1 -0.00400 0.00764 -0.00755
F2 -0.00043 -0.00094 0.00289
F3 0.00094 0.00035 0.00276
F4 0.02237 -0.02419 -0.08875
F5 -0.00064 -0.00003 0.00320
F6 0.00023 0.00080 0.00264
F7 -0.00079 0.00150 0.00339
F8 -0.00075 -0.00163 0.00338
F9 0.00015 -0.00003 0.00316
F10 0.00157 0.00698 0.01298
F11 0.00094 -0.00035 0.00275
F12 0.00399 0.00407 -0.00995
F13 0.00275 -0.00007 0.00222
F14 -0.00026 -0.00534 -0.00353
F15 0.00070 0.00108 0.00031
F16 0.00070 -0.00106 0.00032
F17 0.00379 0.00656 -0.00554
F18 -0.00043 0.00094 0.00292
F19 0.00083 -0.00469 0.00014
F20 0.00106 0.00000 0.00077
F21 0.00054 -0.00773 0.00062
F22 -0.00032 0.00005 0.00427
F23 -0.00451 0.00000 0.00361
F24 0.00050 -0.01410 0.00071
F25 -0.00838 0.01065 0.02326
F26 -0.00008 -0.00001 0.00674
Dy1 0.00001 -0.00001 -0.01217
Dy2 -0.00025 0.00454 0.03343
Dy3 0.00020 -0.00051 -0.01097
Dy4 0.00165 0.00329 -0.00626
Dy5 -0.02252 0.01356 0.04201
Dy6 0.00043 0.00007 -0.01167
Au1 -0.00013 0.00007 0.00672
Au2 0.00265 -0.00001 -0.00331
Au3 -0.00133 -0.00149 -0.00145
Au4 0.00020 -0.00007 -0.00318
Au5 0.00001 0.00007 -0.00086
Au6 0.00004 0.00000 -0.00079
Au7 -0.00148 0.00006 0.00014
Au8 0.00005 -0.00003 0.00067

F4 moved by -0.00171 0.00000 -0.01490
F1 0.00411 -0.00546 0.00838
F2 0.00063 -0.00139 -0.00396
F3 -0.00021 -0.00020 -0.00304
F4 -0.02087 0.02229 0.08998
F5 -0.00007 0.00170 -0.00399
F6 -0.00093 -0.00248 -0.00347
F7 -0.00007 0.00027 -0.00288
F8 -0.00011 -0.00014 -0.00288
F9 -0.00044 0.00003 -0.00320
F10 -0.00180 -0.00673 -0.01260
F11 -0.00021 0.00020 -0.00304
F12 -0.00293 -0.00367 0.01069
F13 0.00207 0.00007 -0.00070
F14 -0.00608 0.00541 0.00400
F15 0.00034 0.00116 -0.00278
F16 0.00034 -0.00117 -0.00279
F17 -0.00468 -0.00667 -0.00049
F18 0.00062 0.00139 -0.00399
F19 0.00118 0.00257 0.00313
F20 0.00286 0.00000 -0.00268
F21 -0.00216 0.00758 -0.00222
F22 -0.00119 -0.00005 -0.00354
F23 -0.00141 0.00000 -0.00294
F24 -0.00015 0.01192 -0.00004
F25 0.01085 -0.00893 -0.02094
F26 -0.00027 0.00001 -0.00152
Dy1 -0.00094 0.00001 0.00700
Dy2 -0.00088 -0.00410 -0.02952
Dy3 0.00061 0.00051 0.01401
Dy4 -0.00009 -0.00331 0.00445
Dy5 0.02366 -0.01249 -0.03957
Dy6 0.00178 -0.00008 0.00866
Au1 0.00042 0.00026 -0.00965
Au2 -0.00099 0.00001 0.00512
Au3 -0.00163 0.00152 -0.00194
Au4 0.00055 0.00007 -0.00123
Au5 0.00010 -0.00006 0.00103
Au6 0.00006 -0.00002 0.00095
Au7 -0.00165 -0.00007 0.00543
Au8 -0.00040 0.00003 0.00278

F5 moved by 0.01500 0.00000 0.00000
F1 0.00043 0.00281 0.00173
F2 -0.00113 0.00141 0.00336
F3 0.00040 -0.00024 0.00020
F4 0.00050 -0.00078 0.00010
F5 -0.11295 -0.05011 -0.03283
F6 -0.00700 0.00435 -0.00311
F7 0.00226 0.00566 -0.00303
F8 0.03920 -0.00294 -0.00238
F9 -0.00034 0.00001 -0.00212
F10 0.03275 0.00788 -0.00767
F11 0.00028 0.00031 0.00022
F12 -0.00084 -0.00068 0.00112
F13 0.00257 0.00000 0.00109
F14 -0.00286 -0.00009 0.00056
F15 0.00055 0.00114 -0.00090
F16 0.00055 -0.00113 -0.00092
F17 -0.00044 0.00014 -0.00184
F18 0.00007 -0.00030 0.00091
F19 0.00095 -0.00106 0.00196
F20 0.00179 0.00000 -0.00061
F21 0.00187 -0.00615 -0.00467
F22 0.00159 -0.00278 -0.00313
F23 -0.00323 0.00004 0.00094
F24 0.00407 0.00500 0.01576
F25 0.00100 0.00107 0.00189
F26 -0.00015 -0.00003 0.00363
Dy1 0.00034 0.00036 -0.00503
Dy2 -0.00226 -0.00111 0.00089
Dy3 0.02096 0.01972 0.02490
Dy4 0.01265 0.01693 0.00735
Dy5 0.00743 0.00139 0.00564
Dy6 0.00079 -0.00077 -0.00094
Au1 -0.00027 -0.00002 -0.00198
Au2 0.00120 -0.00002 0.00006
Au3 -0.00148 0.00001 -0.00233
Au4 0.00036 0.00000 -0.00238
Au5 0.00005 0.00000 -0.00009
Au6 0.00005 0.00000 -0.00009
Au7 -0.00156 0.00000 0.00218
Au8 -0.00016 0.00000 0.00154

F5 moved by -0.01500 0.00000 0.00000
F1 -0.00025 -0.00077 -0.00083
F2 0.00130 -0.00369 -0.00433
F3 0.00034 0.00039 -0.00046
F4 0.00047 0.00036 0.00068
F5 0.11084 0.05154 0.03028
F6 0.00632 -0.00633 0.00227
F7 -0.00307 -0.00385 0.00347
F8 -0.04008 0.00039 0.00387
F9 0.00006 0.00001 0.00205
F10 -0.03288 -0.00714 0.00709
F11 0.00046 -0.00047 -0.00048
F12 0.00179 0.00109 -0.00035
F13 0.00225 0.00000 0.00044
F14 -0.00337 0.00010 -0.00018
F15 0.00050 0.00110 -0.00155
F16 0.00049 -0.00111 -0.00154
F17 -0.00037 -0.00014 -0.00430
F18 0.00011 0.00262 -0.00195
F19 0.00103 -0.00115 0.00129
F20 0.00213 0.00000 -0.00129
F21 -0.00354 0.00609 0.00299
F22 -0.00306 0.00277 0.00386
F23 -0.00271 -0.00004 -0.00024
F24 -0.00379 -0.00710 -0.01499
F25 0.00099 0.00114 0.00136
F26 -0.00020 0.00003 0.00163
Dy1 -0.00125 -0.00035 -0.00022
Dy2 0.00138 0.00110 0.00289
Dy3 -0.01915 -0.01855 -0.02052
Dy4 -0.01115 -0.01746 -0.00916
Dy5 -0.00517 -0.00143 -0.00359
Dy6 0.00140 0.00079 -0.00216
Au1 0.00043 0.00002 -0.00045
Au2 0.00047 0.00002 0.00171
Au3 -0.00147 -0.00001 -0.00102
Au4 0.00038 0.00000 -0.00203
Au5 0.00005 0.00002 0.00025
Au6 0.00005 -0.00002 0.00024
Au7 -0.00157 0.00000 0.00337
Au8 -0.00017 0.00000 0.00189

F5 moved by 0.00000 0.01500 0.00000
F1 -0.00147 0.00938 0.00660
F2 -0.00053 0.00289 0.00228
F3 -0.00001 -0.00141 -0.00093
F4 0.00226 -0.00465 -0.00067
F5 -0.05068 -0.17262 -0.00499
F6 -0.00564 0.05169 -0.00196
F7 0.00425 0.01047 -0.00566
F8 0.00119 -0.00498 -0.01276
F9 -0.00041 0.00556 -0.00916
F10 0.00858 0.00665 -0.00994
F11 -0.00011 0.00165 -0.00081
F12 0.00399 0.00594 -0.00166
F13 0.00207 0.00001 0.00045
F14 -0.00496 -0.00034 -0.00290
F15 0.00049 0.00131 -0.00117
F16 0.00049 -0.00132 -0.00118
F17 -0.00069 0.00019 -0.00174
F18 0.00056 -0.00244 0.00031
F19 0.00106 -0.00055 0.00178
F20 0.00204 0.00000 -0.00104
F21 -0.00709 0.01006 0.00999
F22 0.00100 0.00063 0.01022
F23 -0.00272 0.00004 -0.00018
F24 0.00620 -0.00375 0.01679
F25 0.00104 0.00057 0.00189
F26 -0.00003 -0.00005 0.00293
Dy1 -0.00069 0.00069 -0.00595
Dy2 -0.00135 -0.00241 -0.00666
Dy3 0.01750 0.02688 0.01221
Dy4 0.02512 0.04154 0.00740
Dy5 -0.00155 0.02140 -0.01140
Dy6 0.00109 -0.00310 0.00686
Au1 0.00105 0.00010 -0.00037
Au2 0.00066 -0.00004 0.00123
Au3 -0.00146 -0.00003 -0.00224
Au4 0.00039 0.00000 -0.00217
Au5 0.00006 -0.00001 0.00011
Au6 0.00006 0.00002 0.00011
Au7 -0.00158 0.00000 0.00264
Au8 -0.00019 0.00000 0.00171

F5 moved by 0.00000 -0.01500 0.00000
F1 0.00166 -0.00746 -0.00587
F2 0.00071 -0.00525 -0.00334
F3 0.00074 0.00158 0.00065
F4 -0.00129 0.00426 0.00148
F5 0.05103 0.17681 0.00538
F6 0.00504 -0.05193 0.00116
F7 -0.00526 -0.00887 0.00640
F8 -0.00215 0.00362 0.01326
F9 0.00012 -0.00560 0.00936
F10 -0.00883 -0.00685 0.00991
F11 0.00084 -0.00182 0.00054
F12 -0.00303 -0.00556 0.00245
F13 0.00274 -0.00002 0.00107
F14 -0.00130 0.00034 0.00322
F15 0.00055 0.00093 -0.00129
F16 0.00055 -0.00092 -0.00128
F17 -0.00011 -0.00018 -0.00443
F18 -0.00037 0.00478 -0.00141
F19 0.00093 -0.00166 0.00146
F20 0.00189 0.00000 -0.00087
F21 0.00563 -0.01022 -0.01194
F22 -0.00244 -0.00071 -0.00948
F23 -0.00319 -0.00004 0.00086
F24 -0.00601 0.00194 -0.01590
F25 0.00095 0.00164 0.00136
F26 -0.00032 0.00005 0.00231
Dy1 -0.00023 -0.00068 0.00079
Dy2 0.00047 0.00233 0.01057
Dy3 -0.01547 -0.02565 -0.00777
Dy4 -0.02601 -0.04744 -0.01014
Dy5 0.00366 -0.02036 0.01147
Dy6 0.00112 0.00298 -0.00994
Au1 -0.00086 -0.00010 -0.00204
Au2 0.00100 0.00004 0.00057
Au3 -0.00150 0.00002 -0.00109
Au4 0.00035 0.00000 -0.00224
Au5 0.00005 0.00003 0.00005
Au6 0.00005 -0.00003 0.00005
Au7 -0.00154 0.00000 0.00293
Au8 -0.00014 0.00000 0.00172

F5 moved by 0.00171 0.00000 0.01490
F1 0.00103 -0.00416 -0.00427
F2 -0.00079 0.00091 0.00368
F3 0.00071 -0.00051 0.00306
F4 -0.00102 0.00120 0.00412
F5 -0.04487 -0.01181 -0.13090
F6 -0.00381 0.00123 -0.01441
F7 0.00313 0.00750 -0.00761
F8 0.00737 -0.01406 0.00202
F9 -0.00133 -0.00686 0.00113
F10 -0.00040 -0.00795 -0.01054
F11 0.00074 0.00041 0.00307
F12 -0.00446 -0.00403 0.00406
F13 0.00367 -0.00002 0.00295
F14 -0.00005 0.00013 0.00589
F15 0.00072 0.00116 0.00066
F16 0.00072 -0.00117 0.00068
F17 -0.00032 0.00028 0.00141
F18 0.00022 0.00021 0.00363
F19 0.00076 -0.00140 0.00333
F20 0.00092 0.00000 0.00105
F21 -0.00334 0.00606 -0.00575
F22 -0.00169 0.00649 0.01428
F23 -0.00465 -0.00001 0.00393
F24 0.01542 0.01557 0.02444
F25 0.00079 0.00144 0.00336
F26 0.00002 0.00004 0.00775
Dy1 -0.00031 -0.00043 -0.01618
Dy2 -0.00222 -0.00347 -0.00331
Dy3 0.02321 0.01018 0.04389
Dy4 0.00312 0.01023 0.03769
Dy5 0.00895 -0.01071 0.04563
Dy6 0.00031 0.00333 -0.00866
Au1 -0.00268 0.00021 -0.00659
Au2 0.00288 0.00003 -0.00402
Au3 -0.00152 -0.00001 -0.00460
Au4 0.00030 0.00000 -0.00327
Au5 0.00005 -0.00003 -0.00092
Au6 0.00005 0.00003 -0.00092
Au7 -0.00152 0.00000 -0.00046
Au8 -0.00009 0.00000 0.00069

F5 moved by -0.00171 0.00000 -0.01490
F1 -0.00091 0.00638 0.00535
F2 0.00099 -0.00321 -0.00474
F3 0.00002 0.00064 -0.00336
F4 0.00203 -0.00166 -0.00336
F5 0.04337 0.01005 0.13271
F6 0.00306 -0.00310 0.01361
F7 -0.00393 -0.00557 0.00800
F8 -0.00791 0.01217 -0.00176
F9 0.00102 0.00674 -0.00115
F10 -0.00010 0.00788 0.01082
F11 -0.00002 -0.00054 -0.00337
F12 0.00557 0.00456 -0.00333
F13 0.00113 0.00002 -0.00144
F14 -0.00622 -0.00014 -0.00558
F15 0.00032 0.00107 -0.00313
F16 0.00032 -0.00107 -0.00315
F17 -0.00049 -0.00028 -0.00757
F18 -0.00001 0.00209 -0.00468
F19 0.00124 -0.00080 -0.00008
F20 0.00301 0.00000 -0.00296
F21 0.00166 -0.00604 0.00431
F22 0.00005 -0.00629 -0.01323
F23 -0.00126 0.00001 -0.00327
F24 -0.01587 -0.01822 -0.02444
F25 0.00119 0.00076 -0.00011
F26 -0.00037 -0.00004 -0.00252
Dy1 -0.00062 0.00043 0.01097
Dy2 0.00137 0.00349 0.00699
Dy3 -0.02083 -0.00857 -0.03945
Dy4 -0.00153 -0.01031 -0.03951
Dy5 -0.00707 0.01315 -0.04743
Dy6 0.00189 -0.00337 0.00576
Au1 0.00288 -0.00022 0.00421
Au2 -0.00123 -0.00003 0.00582
Au3 -0.00143 0.00001 0.00127
Au4 0.00045 0.00000 -0.00114
Au5 0.00006 0.00005 0.00108
Au6 0.00005 -0.00005 0.00108
Au7 -0.00160 0.00000 0.00604
Au8 -0.00025 0.00000 0.00275

F7 moved by 0.01500 0.00000 0.00000
F1 0.00006 -0.00044 -0.00099
F2 0.00409 0.00486 -0.01583
F3 -0.00096 -0.00082 -0.00088
F4 0.00040 0.00018 0.00003
F5 0.00234 0.00562 0.00289
F6 0.03929 -0.00291 0.00225
F7 -0.11305 -0.05008 0.03266
F8 -0.00709 0.00432 0.00297
F9 0.03279 0.00788 0.00769
F10 -0.00038 0.00002 0.00213
F11 0.00038 -0.00065 0.00015
F12 0.00052 -0.00011 0.00005
F13 0.00223 0.00000 0.00042
F14 -0.00339 0.00004 -0.00043
F15 0.00052 0.00109 -0.00150
F16 0.00048 -0.00107 -0.00157
F17 -0.00038 -0.00003 -0.00409
F18 0.00044 0.00295 -0.00180
F19 0.00102 -0.00112 0.00131
F20 0.00213 0.00000 -0.00128
F21 0.00151 -0.00278 0.00268
F22 0.00194 -0.00616 0.00423
F23 -0.00269 -0.00009 -0.00005
F24 -0.00115 0.00155 -0.00343
F25 0.00102 0.00112 0.00130
F26 -0.00021 0.00014 0.00138
Dy1 -0.00228 -0.00111 -0.00159
Dy2 0.00036 0.00036 0.00434
Dy3 0.01228 0.01694 -0.00679
Dy4 0.02135 0.01972 -0.02434
Dy5 0.00080 -0.00076 0.00032
Dy6 0.00743 0.00139 -0.00625
Au1 0.00046 -0.00002 -0.00037
Au2 0.00047 -0.00002 0.00168
Au3 -0.00147 0.00000 -0.00106
Au4 0.00038 0.00000 -0.00203
Au5 0.00005 0.00002 0.00025
Au6 0.00005 -0.00002 0.00025
Au7 -0.00157 0.00001 0.00345
Au8 -0.00018 0.00000 0.00189

F7 moved by -0.01500 0.00000 0.00000
F1 0.00010 0.00249 0.00188
F2 -0.00378 -0.00724 0.01492
F3 0.00166 0.00096 0.00060
F4 0.00059 -0.00061 0.00073
F5 -0.00299 -0.00388 -0.00361
F6 -0.03999 0.00043 -0.00402
F7 0.11077 0.05158 -0.03039
F8 0.00623 -0.00636 -0.00241
F9 -0.03284 -0.00715 -0.00710
F10 0.00002 0.00001 -0.00204
F11 0.00034 0.00049 -0.00044
F12 0.00047 0.00053 0.00071
F13 0.00258 0.00000 0.00109
F14 -0.00287 -0.00004 0.00076
F15 0.00052 0.00115 -0.00097
F16 0.00056 -0.00117 -0.00090
F17 -0.00043 0.00003 -0.00209
F18 -0.00024 -0.00064 0.00075
F19 0.00097 -0.00109 0.00193
F20 0.00180 0.00000 -0.00064
F21 -0.00313 0.00277 -0.00431
F22 -0.00346 0.00609 -0.00344
F23 -0.00320 0.00010 0.00069
F24 0.00128 -0.00355 0.00426
F25 0.00097 0.00109 0.00194
F26 -0.00014 -0.00014 0.00384
Dy1 0.00135 0.00110 -0.00358
Dy2 -0.00122 -0.00035 -0.00047
Dy3 -0.01153 -0.01746 0.00971
Dy4 -0.01878 -0.01855 0.02107
Dy5 0.00140 0.00079 0.00155
Dy6 -0.00517 -0.00144 0.00298
Au1 -0.00027 0.00002 -0.00201
Au2 0.00117 0.00002 0.00014
Au3 -0.00148 0.00000 -0.00225
Au4 0.00037 0.00000 -0.00238
Au5 0.00005 0.00000 -0.00008
Au6 0.00005 0.00000 -0.00008
Au7 -0.00156 -0.00001 0.00213
Au8 -0.00016 0.00000 0.00155

F7 moved by 0.00000 0.01500 0.00000
F1 0.00055 -0.00257 -0.00038
F2 0.00622 -0.00388 -0.01686
F3 0.00387 0.00580 0.00191
F4 0.00002 0.00152 0.00105
F5 0.00434 0.01043 0.00552
F6 0.00127 -0.00495 0.01262
F7 -0.05077 -0.17260 0.00483
F8 -0.00573 0.05165 0.00182
F9 0.00862 0.00665 0.00995
F10 -0.00045 0.00556 0.00917
F11 0.00214 -0.00452 0.00092
F12 0.00012 -0.00127 0.00118
F13 0.00248 0.00000 0.00084
F14 -0.00289 0.00004 0.00069
F15 0.00056 0.00059 -0.00150
F16 0.00058 -0.00057 -0.00139
F17 -0.00026 -0.00005 -0.00338
F18 -0.00146 0.00952 -0.00667
F19 0.00097 -0.00130 0.00157
F20 0.00163 0.00002 -0.00065
F21 0.00094 0.00063 -0.01067
F22 -0.00702 0.01006 -0.01044
F23 -0.00480 -0.00034 0.00341
F24 -0.00054 0.00303 -0.00235
F25 0.00097 0.00129 0.00156
F26 -0.00046 0.00019 0.00128
Dy1 -0.00138 -0.00242 0.00596
Dy2 -0.00067 0.00069 0.00526
Dy3 0.02475 0.04155 -0.00684
Dy4 0.01789 0.02688 -0.01165
Dy5 0.00109 -0.00310 -0.00748
Dy6 -0.00155 0.02140 0.01078
Au1 -0.00008 -0.00004 -0.00153
Au2 0.00179 0.00010 0.00006
Au3 -0.00150 0.00000 -0.00152
Au4 0.00035 0.00000 -0.00220
Au5 0.00006 0.00003 0.00005
Au6 0.00006 -0.00003 0.00005
Au7 -0.00154 -0.00003 0.00336
Au8 -0.00015 0.00000 0.00168

F7 moved by 0.00000 -0.01500 0.00000
F1 -0.00039 0.00464 0.00133
F2 -0.00600 0.00180 0.01582
F3 -0.00316 -0.00570 -0.00220
F4 0.00096 -0.00196 -0.00029
F5 -0.00517 -0.00890 -0.00655
F6 -0.00205 0.00365 -0.01340
F7 0.05094 0.17686 -0.00551
F8 0.00495 -0.05196 -0.00130
F9 -0.00879 -0.00685 -0.00991
F10 0.00008 -0.00560 -0.00936
F11 -0.00142 0.00439 -0.00123
F12 0.00087 0.00171 -0.00041
F13 0.00233 0.00000 0.00068
F14 -0.00336 -0.00004 -0.00034
F15 0.00048 0.00166 -0.00097
F16 0.00046 -0.00168 -0.00107
F17 -0.00055 0.00005 -0.00276
F18 0.00167 -0.00733 0.00580
F19 0.00102 -0.00090 0.00167
F20 0.00229 -0.00002 -0.00126
F21 -0.00252 -0.00071 0.00903
F22 0.00570 -0.01022 0.01149
F23 -0.00114 0.00034 -0.00271
F24 0.00070 -0.00512 0.00327
F25 0.00102 0.00092 0.00168
F26 0.00011 -0.00018 0.00397
Dy1 0.00045 0.00232 -0.01127
Dy2 -0.00021 -0.00067 -0.00149
Dy3 -0.02640 -0.04745 0.01068
Dy4 -0.01510 -0.02565 0.00832
Dy5 0.00112 0.00299 0.00933
Dy6 0.00366 -0.02036 -0.01209
Au1 0.00026 0.00004 -0.00088
Au2 -0.00013 -0.00010 0.00174
Au3 -0.00145 0.00000 -0.00181
Au4 0.00040 0.00000 -0.00221
Au5 0.00005 -0.00002 0.00011
Au6 0.00005 0.00001 0.00011
Au7 -0.00158 0.00002 0.00220
Au8 -0.00019 0.00000 0.00175

F7 moved by 0.00171 0.00000 0.01490
F1 -0.00002 0.00162 0.00429
F2 -0.01493 -0.01691 0.02071
F3 0.00513 0.00421 0.00340
F4 0.00008 -0.00059 0.00353
F5 -0.00324 -0.00454 -0.00741
F6 0.00099 0.01182 0.00232
F7 0.01812 -0.00132 -0.12572
F8 0.00145 -0.00190 -0.01315
F9 0.00758 0.00965 -0.00912
F10 0.00093 0.00673 0.00163
F11 0.00191 -0.00166 0.00368
F12 0.00015 0.00070 0.00353
F13 0.00341 0.00000 0.00269
F14 -0.00149 0.00002 0.00365
F15 0.00072 0.00077 0.00044
F16 0.00075 -0.00081 0.00040
F17 -0.00059 -0.00005 0.00183
F18 -0.00082 0.00693 -0.00571
F19 0.00080 -0.00105 0.00347
F20 0.00073 0.00002 0.00117
F21 0.00049 -0.00690 0.01355
F22 0.00237 -0.00748 -0.00386
F23 -0.00601 -0.00016 0.00601
F24 0.00070 -0.00250 0.00381
F25 0.00080 0.00106 0.00345
F26 -0.00027 -0.00025 0.00683
Dy1 0.00093 0.00323 -0.00746
Dy2 -0.00042 0.00051 -0.01112
Dy3 0.00084 -0.00627 0.03822
Dy4 -0.01617 -0.00453 0.03513
Dy5 0.00183 -0.00354 -0.00651
Dy6 -0.00570 0.01341 0.04566
Au1 -0.00189 -0.00004 -0.00594
Au2 0.00354 -0.00022 -0.00434
Au3 -0.00152 0.00000 -0.00479
Au4 0.00029 0.00000 -0.00320
Au5 0.00006 -0.00003 -0.00088
Au6 0.00006 0.00003 -0.00088
Au7 -0.00152 0.00001 0.00000
Au8 -0.00010 0.00000 0.00069

F7 moved by -0.00171 0.00000 -0.01490
F1 0.00021 0.00041 -0.00337
F2 0.01458 0.01411 -0.02112
F3 -0.00430 -0.00397 -0.00366
F4 0.00089 0.00018 -0.00275
F5 0.00260 0.00635 0.00671
F6 -0.00184 -0.01364 -0.00290
F7 -0.01900 0.00008 0.12344
F8 -0.00237 -0.00002 0.01364
F9 -0.00773 -0.00963 0.00886
F10 -0.00133 -0.00686 -0.00161
F11 -0.00115 0.00146 -0.00393
F12 0.00083 -0.00030 -0.00274
F13 0.00140 0.00000 -0.00116
F14 -0.00475 -0.00002 -0.00328
F15 0.00032 0.00146 -0.00290
F16 0.00029 -0.00142 -0.00286
F17 -0.00021 0.00005 -0.00797
F18 0.00096 -0.00443 0.00450
F19 0.00119 -0.00115 -0.00022
F20 0.00319 -0.00002 -0.00307
F21 -0.00230 0.00716 -0.01556
F22 -0.00387 0.00742 0.00444
F23 0.00006 0.00015 -0.00529
F24 -0.00052 0.00045 -0.00286
F25 0.00119 0.00114 -0.00019
F26 -0.00008 0.00025 -0.00159
Dy1 -0.00184 -0.00322 0.00237
Dy2 -0.00048 -0.00052 0.01493
Dy3 0.00006 0.00640 -0.03521
Dy4 0.01870 0.00546 -0.03780
Dy5 0.00038 0.00352 0.00819
Dy6 0.00747 -0.01110 -0.04529
Au1 0.00205 0.00004 0.00352
Au2 -0.00186 0.00022 0.00611
Au3 -0.00143 0.00000 0.00145
Au4 0.00045 0.00000 -0.00122
Au5 0.00005 0.00005 0.00104
Au6 0.00005 -0.00005 0.00104
Au7 -0.00160 -0.00001 0.00556
Au8 -0.00024 0.00000 0.00274

F9 moved by 0.00812 0.01261 0.00000
F1 0.00028 0.00122 0.00091
F2 -0.00319 0.00416 -0.00466
F3 -0.00098 0.00225 0.00455
F4 0.00042 -0.00022 0.00053
F5 -0.00046 0.00541 -0.00684
F6 -0.00046 0.00399 0.00468
F7 0.02320 0.01110 0.00960
F8 0.01133 0.00010 -0.00512
F9 -0.06243 -0.05308 -0.01415
F10 -0.00013 0.00115 -0.00016
F11 0.00387 0.00041 -0.00634
F12 0.00056 0.00033 0.00057
F13 0.00247 0.00000 0.00089
F14 -0.00302 -0.00003 0.00041
F15 0.00043 0.00125 -0.00133
F16 0.00061 -0.00110 -0.00087
F17 -0.00041 0.00000 -0.00271
F18 0.00635 0.01294 0.00699
F19 0.00098 -0.00110 0.00175
F20 0.00194 0.00000 -0.00085
F21 -0.00105 -0.00071 -0.00096
F22 -0.00099 0.00397 -0.00027
F23 -0.00298 -0.00037 -0.00008
F24 0.00012 -0.00258 0.00188
F25 0.00098 0.00110 0.00174
F26 -0.00014 0.00068 0.00324
Dy1 0.00048 -0.00795 -0.00325
Dy2 -0.00071 0.00003 0.00112
Dy3 -0.00047 -0.01824 0.00442
Dy4 0.00634 0.01427 0.00300
Dy5 0.00127 -0.00228 0.00094
Dy6 0.01769 0.02270 0.00140
Au1 -0.00006 -0.00001 -0.00153
Au2 0.00088 0.00069 0.00052
Au3 -0.00148 0.00000 -0.00189
Au4 0.00037 0.00000 -0.00227
Au5 0.00005 0.00001 0.00002
Au6 0.00005 0.00000 0.00002
Au7 -0.00156 -0.00010 0.00248
Au8 -0.00017 0.00000 0.00165

F9 moved by -0.00812 -0.01261 0.00000
F1 -0.00011 0.00088 0.00006
F2 0.00340 -0.00645 0.00359
F3 0.00173 -0.00216 -0.00489
F4 0.00056 -0.00021 0.00024
F5 -0.00025 -0.00369 0.00592
F6 -0.00024 -0.00568 -0.00557
F7 -0.02497 -0.00968 -0.00953
F8 -0.01158 -0.00184 0.00548
F9 0.06208 0.05306 0.01366
F10 -0.00025 -0.00115 0.00018
F11 -0.00310 -0.00066 0.00629
F12 0.00043 0.00010 0.00021
F13 0.00234 0.00000 0.00063
F14 -0.00322 0.00003 -0.00005
F15 0.00062 0.00099 -0.00112
F16 0.00044 -0.00114 -0.00159
F17 -0.00040 0.00000 -0.00342
F18 -0.00592 -0.01017 -0.00776
F19 0.00101 -0.00110 0.00151
F20 0.00198 0.00000 -0.00105
F21 -0.00059 0.00071 -0.00064
F22 -0.00054 -0.00399 0.00100
F23 -0.00295 0.00036 0.00079
F24 0.00005 0.00049 -0.00094
F25 0.00100 0.00110 0.00151
F26 -0.00021 -0.00068 0.00202
Dy1 -0.00139 0.00796 -0.00199
Dy2 -0.00018 -0.00002 0.00264
Dy3 0.00126 0.01822 -0.00126
Dy4 -0.00479 -0.01422 -0.00494
Dy5 0.00094 0.00227 0.00089
Dy6 -0.01543 -0.02275 -0.00375
Au1 0.00023 0.00001 -0.00089
Au2 0.00079 -0.00070 0.00125
Au3 -0.00148 0.00000 -0.00146
Au4 0.00037 0.00000 -0.00214
Au5 0.00005 0.00001 0.00014
Au6 0.00006 -0.00002 0.00014
Au7 -0.00156 0.00010 0.00307
Au8 -0.00017 0.00000 0.00178

F9 moved by 0.00171 0.00000 0.01490
F1 0.00056 0.00592 0.00801
F2 0.00411 -0.01196 -0.00461
F3 -0.00316 0.01161 0.01213
F4 -0.00007 -0.00069 0.00365
F5 -0.00241 -0.00829 0.00087
F6 -0.00241 0.00829 0.00087
F7 0.01057 0.01170 -0.00897
F8 0.01057 -0.01170 -0.00897
F9 -0.03813 0.00000 -0.10593
F10 0.00013 0.00000 -0.00135
F11 -0.00316 -0.01161 0.01213
F12 -0.00007 0.00069 0.00365
F13 0.00356 0.00000 0.00295
F14 -0.00121 0.00000 0.00424
F15 0.00090 0.00039 0.00069
F16 0.00090 -0.00039 0.00069
F17 -0.00058 0.00000 0.00256
F18 0.00411 0.01196 -0.00461
F19 0.00078 -0.00108 0.00366
F20 0.00067 0.00000 0.00151
F21 -0.00027 0.00000 0.00393
F22 -0.00216 0.00000 -0.00861
F23 -0.00465 0.00000 0.00497
F24 0.00056 -0.00592 0.00801
F25 0.00078 0.00108 0.00366
F26 -0.00072 0.00000 0.00660
Dy1 -0.00136 0.00000 -0.00199
Dy2 -0.00188 0.00000 -0.01193
Dy3 0.00220 0.00000 0.02854
Dy4 0.00827 0.00000 0.03039
Dy5 0.00242 0.00000 -0.00662
Dy6 0.01283 0.00000 0.04289
Au1 -0.00224 0.00000 -0.00657
Au2 0.00329 0.00000 -0.00631
Au3 -0.00154 0.00000 -0.00521
Au4 0.00027 0.00000 -0.00333
Au5 0.00006 -0.00003 -0.00102
Au6 0.00006 0.00003 -0.00102
Au7 -0.00151 0.00000 -0.00009
Au8 -0.00008 0.00000 0.00055

F9 moved by -0.00171 0.00000 -0.01490
F1 -0.00039 -0.00402 -0.00724
F2 -0.00388 0.00961 0.00350
F3 0.00372 -0.01130 -0.01226
F4 0.00105 0.00029 -0.00291
F5 0.00178 0.01017 -0.00162
F6 0.00178 -0.01017 -0.00162
F7 -0.01161 -0.01002 0.00980
F8 -0.01161 0.01002 0.00980
F9 0.03915 0.00000 0.10929
F10 -0.00051 0.00000 0.00146
F11 0.00372 0.01130 -0.01226
F12 0.00105 -0.00029 -0.00291
F13 0.00124 0.00000 -0.00146
F14 -0.00505 0.00000 -0.00393
F15 0.00014 0.00185 -0.00317
F16 0.00014 -0.00185 -0.00317
F17 -0.00022 0.00000 -0.00878
F18 -0.00388 -0.00961 0.00350
F19 0.00121 -0.00112 -0.00043
F20 0.00327 0.00000 -0.00343
F21 -0.00143 0.00000 -0.00559
F22 0.00066 0.00000 0.00937
F23 -0.00123 0.00000 -0.00436
F24 -0.00039 0.00402 -0.00724
F25 0.00121 0.00112 -0.00043
F26 0.00036 0.00000 -0.00142
Dy1 0.00040 0.00000 -0.00306
Dy2 0.00103 0.00000 0.01591
Dy3 -0.00143 0.00000 -0.02578
Dy4 -0.00808 0.00000 -0.03693
Dy5 -0.00024 0.00000 0.00839
Dy6 -0.00999 0.00000 -0.04521
Au1 0.00244 0.00000 0.00422
Au2 -0.00166 0.00000 0.00815
Au3 -0.00142 0.00000 0.00192
Au4 0.00048 0.00000 -0.00107
Au5 0.00005 0.00005 0.00120
Au6 0.00005 -0.00005 0.00120
Au7 -0.00161 0.00000 0.00570
Au8 -0.00026 0.00000 0.00290

F10 moved by 0.00812 0.01261 0.00000
F1 0.00634 0.01281 -0.00706
F2 0.00013 -0.00271 -0.00196
F3 0.00043 0.00020 -0.00032
F4 0.00399 0.00028 0.00659
F5 0.02329 0.01107 -0.00973
F6 0.01142 0.00013 0.00498
F7 -0.00055 0.00544 0.00670
F8 -0.00055 0.00395 -0.00482
F9 -0.00009 0.00115 0.00016
F10 -0.06247 -0.05308 0.01414
F11 0.00030 -0.00009 -0.00029
F12 -0.00085 0.00238 -0.00431
F13 0.00238 0.00000 0.00066
F14 -0.00314 -0.00037 0.00059
F15 0.00051 0.00112 -0.00135
F16 0.00051 -0.00112 -0.00136
F17 -0.00037 0.00068 -0.00370
F18 0.00029 0.00136 -0.00098
F19 0.00108 -0.00108 0.00126
F20 0.00203 0.00000 -0.00109
F21 -0.00106 0.00398 -0.00017
F22 -0.00098 -0.00071 0.00052
F23 -0.00285 -0.00003 0.00010
F24 -0.00321 0.00430 0.00458
F25 0.00090 0.00123 0.00173
F26 -0.00018 0.00000 0.00225
Dy1 -0.00074 0.00003 -0.00181
Dy2 0.00051 -0.00795 0.00256
Dy3 0.00596 0.01427 -0.00244
Dy4 -0.00009 -0.01824 -0.00386
Dy5 0.01769 0.02270 -0.00201
Dy6 0.00127 -0.00228 -0.00155
Au1 0.00014 0.00069 -0.00083
Au2 0.00069 -0.00001 0.00123
Au3 -0.00147 -0.00010 -0.00137
Au4 0.00037 0.00000 -0.00214
Au5 0.00005 0.00002 0.00014
Au6 0.00005 -0.00001 0.00014
Au7 -0.00156 0.00000 0.00301
Au8 -0.00017 0.00000 0.00179

F10 moved by -0.00812 -0.01261 0.00000
F1 -0.00593 -0.01031 0.00769
F2 0.00006 0.00035 0.00087
F3 0.00030 -0.00004 0.00003
F4 -0.00297 -0.00079 -0.00604
F5 -0.02488 -0.00971 0.00938
F6 -0.01149 -0.00180 -0.00563
F7 -0.00034 -0.00366 -0.00606
F8 -0.00033 -0.00571 0.00543
F9 -0.00021 -0.00115 -0.00017
F10 0.06205 0.05306 -0.01363
F11 0.00044 -0.00007 0.00000
F12 0.00185 -0.00202 0.00514
F13 0.00243 0.00000 0.00085
F14 -0.00312 0.00036 -0.00027
F15 0.00053 0.00112 -0.00112
F16 0.00053 -0.00112 -0.00112
F17 -0.00043 -0.00068 -0.00248
F18 -0.00010 0.00102 -0.00014
F19 0.00091 -0.00112 0.00198
F20 0.00190 0.00000 -0.00083
F21 -0.00061 -0.00399 -0.00144
F22 -0.00052 0.00071 0.00020
F23 -0.00306 0.00003 0.00057
F24 0.00339 -0.00632 -0.00366
F25 0.00109 0.00098 0.00151
F26 -0.00017 0.00000 0.00296
Dy1 -0.00020 -0.00003 -0.00333
Dy2 -0.00137 0.00796 0.00129
Dy3 -0.00516 -0.01422 0.00550
Dy4 0.00164 0.01822 0.00182
Dy5 -0.01543 -0.02275 0.00313
Dy6 0.00094 0.00227 -0.00150
Au1 0.00005 -0.00070 -0.00156
Au2 0.00097 0.00001 0.00058
Au3 -0.00148 0.00010 -0.00195
Au4 0.00037 0.00000 -0.00227
Au5 0.00006 0.00000 0.00002
Au6 0.00005 -0.00001 0.00002
Au7 -0.00156 0.00000 0.00257
Au8 -0.00017 0.00000 0.00165

F10 moved by 0.00171 0.00000 0.01490
F1 -0.00331 -0.00845 -0.00424
F2 -0.00033 0.00351 0.00676
F3 0.00092 -0.00040 0.00309
F4 0.00428 0.01080 0.01281
F5 -0.00388 -0.00802 -0.01084
F6 -0.00388 0.00802 -0.01084
F7 0.00164 0.01014 0.00176
F8 0.00164 -0.01014 0.00176
F9 -0.00044 0.00000 -0.00138
F10 0.01315 0.00000 -0.10303
F11 0.00092 0.00040 0.00309
F12 0.00428 -0.01080 0.01281
F13 0.00370 0.00000 0.00320
F14 -0.00140 0.00000 0.00505
F15 0.00073 0.00114 0.00077
F16 0.00073 -0.00114 0.00077
F17 0.00015 0.00000 0.00070
F18 -0.00033 -0.00351 0.00676
F19 0.00062 -0.00185 0.00351
F20 0.00082 0.00000 0.00121
F21 0.00050 0.00000 -0.00955
F22 -0.00146 0.00000 0.00522
F23 -0.00485 0.00000 0.00434
F24 -0.00331 0.00845 -0.00424
F25 0.00062 0.00185 0.00351
F26 0.00000 0.00000 0.00816
Dy1 0.00089 0.00000 -0.01627
Dy2 0.00082 0.00000 0.00263
Dy3 -0.00606 0.00000 0.03547
Dy4 -0.00142 0.00000 0.02514
Dy5 -0.00357 0.00000 0.04352
Dy6 -0.00016 0.00000 -0.00903
Au1 -0.00238 0.00000 -0.00830
Au2 0.00312 0.00000 -0.00438
Au3 -0.00153 0.00000 -0.00446
Au4 0.00028 0.00000 -0.00336
Au5 0.00005 -0.00003 -0.00101
Au6 0.00005 0.00003 -0.00101
Au7 -0.00151 0.00000 -0.00071
Au8 -0.00006 0.00000 0.00061

F10 moved by -0.00171 0.00000 -0.01490
F1 0.00348 0.01047 0.00524
F2 0.00053 -0.00571 -0.00771
F3 -0.00019 0.00053 -0.00334
F4 -0.00349 -0.01141 -0.01226
F5 0.00328 0.00971 0.00972
F6 0.00328 -0.00971 0.00972
F7 -0.00246 -0.00820 -0.00126
F8 -0.00246 0.00820 -0.00126
F9 0.00014 0.00000 0.00129
F10 -0.01158 0.00000 0.10043
F11 -0.00019 -0.00053 -0.00334
F12 -0.00349 0.01141 -0.01226
F13 0.00112 0.00000 -0.00166
F14 -0.00481 0.00000 -0.00464
F15 0.00031 0.00110 -0.00322
F16 0.00031 -0.00110 -0.00322
F17 -0.00096 0.00000 -0.00680
F18 0.00053 0.00571 -0.00771
F19 0.00137 -0.00035 -0.00025
F20 0.00309 0.00000 -0.00309
F21 -0.00214 0.00000 0.00789
F22 -0.00011 0.00000 -0.00444
F23 -0.00109 0.00000 -0.00363
F24 0.00348 -0.01047 0.00524
F25 0.00137 0.00035 -0.00025
F26 -0.00035 0.00000 -0.00287
Dy1 -0.00179 0.00000 0.01092
Dy2 -0.00174 0.00000 0.00103
Dy3 0.00561 0.00000 -0.02847
Dy4 0.00295 0.00000 -0.02678
Dy5 0.00528 0.00000 -0.04241
Dy6 0.00235 0.00000 0.00601
Au1 0.00253 0.00000 0.00585
Au2 -0.00144 0.00000 0.00614
Au3 -0.00142 0.00000 0.00110
Au4 0.00047 0.00000 -0.00106
Au5 0.00006 0.00004 0.00116
Au6 0.00006 -0.00004 0.00116
Au7 -0.00162 0.00000 0.00624
Au8 -0.00027 0.00000 0.00282

F13 moved by 0.00812 0.01261 0.00000
F1 0.00006 0.00152 0.00072
F2 0.00001 -0.00114 0.00005
F3 0.00046 0.00012 0.00036
F4 0.00126 -0.00139 0.00042
F5 -0.00025 0.00068 0.00027
F6 -0.00026 -0.00065 0.00030
F7 -0.00053 0.00092 0.00082
F8 -0.00053 -0.00092 0.00082
F9 -0.00008 0.00000 0.00062
F10 -0.00021 0.00000 0.00072
F11 0.00046 -0.00012 0.00037
F12 0.00057 0.00101 0.00062
F13 -0.10224 -0.03215 -0.07140
F14 -0.00285 -0.01340 0.00586
F15 0.00057 0.00118 -0.00100
F16 0.00050 -0.00124 -0.00101
F17 -0.00043 0.00060 -0.00477
F18 0.00000 0.00114 0.00005
F19 0.00724 0.00031 0.00547
F20 0.00150 -0.00002 -0.00049
F21 -0.00085 -0.00001 -0.00052
F22 -0.00068 0.00000 0.00103
F23 -0.00331 -0.00001 0.00099
F24 0.00010 -0.00160 0.00085
F25 -0.00543 -0.00114 -0.00392
F26 -0.00014 -0.00003 0.00331
Dy1 -0.00038 0.00001 -0.00423
Dy2 -0.00037 -0.00045 0.00311
Dy3 0.00026 0.00001 -0.00037
Dy4 0.00090 0.00001 -0.00248
Dy5 0.00048 -0.00027 -0.00299
Dy6 0.00099 -0.00001 -0.00335
Au1 0.10430 0.04307 0.07035
Au2 0.00124 0.00002 0.00007
Au3 -0.00141 -0.00047 -0.00043
Au4 0.00157 -0.00113 -0.00368
Au5 -0.00175 0.00243 -0.00329
Au6 0.00145 0.00229 0.00194
Au7 -0.00197 0.00015 0.00237
Au8 -0.00024 0.00067 0.00243

F13 moved by -0.00812 -0.01261 0.00000
F1 0.00010 0.00053 0.00020
F2 0.00019 -0.00119 -0.00111
F3 0.00027 0.00003 -0.00064
F4 -0.00027 0.00098 0.00034
F5 -0.00043 0.00101 -0.00107
F6 -0.00043 -0.00104 -0.00109
F7 -0.00034 0.00084 -0.00030
F8 -0.00034 -0.00084 -0.00030
F9 -0.00021 0.00000 -0.00064
F10 -0.00017 0.00000 -0.00069
F11 0.00027 -0.00004 -0.00064
F12 0.00040 -0.00061 0.00014
F13 0.10444 0.03283 0.07032
F14 -0.00313 0.01314 -0.00515
F15 0.00047 0.00105 -0.00146
F16 0.00055 -0.00100 -0.00145
F17 -0.00036 -0.00061 -0.00137
F18 0.00019 0.00119 -0.00111
F19 -0.00495 -0.00234 -0.00194
F20 0.00242 0.00002 -0.00140
F21 -0.00080 0.00001 -0.00111
F22 -0.00083 0.00000 -0.00029
F23 -0.00261 0.00001 -0.00031
F24 0.00007 -0.00046 0.00007
F25 0.00743 0.00325 0.00713
F26 -0.00022 0.00003 0.00193
Dy1 -0.00055 -0.00001 -0.00097
Dy2 -0.00051 0.00046 0.00067
Dy3 0.00053 -0.00001 0.00341
Dy4 0.00065 -0.00001 0.00054
Dy5 0.00173 0.00026 0.00482
Dy6 0.00121 0.00000 0.00030
Au1 -0.10205 -0.04358 -0.07061
Au2 0.00043 -0.00002 0.00171
Au3 -0.00158 0.00048 -0.00292
Au4 -0.00088 0.00115 -0.00076
Au5 0.00183 -0.00241 0.00338
Au6 -0.00134 -0.00229 -0.00181
Au7 -0.00113 -0.00016 0.00319
Au8 -0.00006 -0.00068 0.00100

F13 moved by 0.00171 0.00000 0.01490
F1 0.00021 0.00239 0.00197
F2 -0.00024 -0.00110 0.00159
F3 0.00073 0.00027 0.00173
F4 0.00107 -0.00295 0.00180
F5 -0.00001 0.00050 0.00191
F6 -0.00001 -0.00050 0.00191
F7 -0.00079 0.00097 0.00235
F8 -0.00079 -0.00097 0.00235
F9 0.00010 0.00000 0.00230
F10 -0.00037 0.00000 0.00262
F11 0.00073 -0.00027 0.00173
F12 0.00107 0.00295 0.00180
F13 -0.15478 0.00000 -0.16392
F14 0.00033 0.00000 0.00399
F15 0.00115 0.00103 -0.00020
F16 0.00115 -0.00103 -0.00020
F17 -0.00032 0.00000 -0.00805
F18 -0.00024 0.00110 0.00159
F19 0.00037 0.00420 -0.00105
F20 0.00104 0.00000 0.00041
F21 -0.00099 0.00000 0.00074
F22 -0.00046 0.00000 0.00276
F23 -0.00403 0.00000 0.00254
F24 0.00021 -0.00239 0.00197
F25 0.00037 -0.00420 -0.00105
F26 -0.00061 0.00000 0.00545
Dy1 -0.00014 0.00000 -0.00852
Dy2 -0.00060 0.00000 0.00349
Dy3 -0.00003 0.00000 -0.00531
Dy4 0.00119 0.00000 -0.00697
Dy5 -0.00005 0.00000 -0.01102
Dy6 0.00068 0.00000 -0.00814
Au1 0.15108 0.00000 0.15011
Au2 0.00219 0.00000 -0.00179
Au3 -0.00341 0.00000 0.00242
Au4 -0.00910 0.00000 0.00258
Au5 0.00403 -0.00744 0.00396
Au6 0.00403 0.00744 0.00396
Au7 0.00282 0.00000 0.00167
Au8 0.00240 0.00000 0.00455

F13 moved by -0.00171 0.00000 -0.01490
F1 -0.00004 -0.00031 -0.00104
F2 0.00043 -0.00123 -0.00264
F3 0.00000 -0.00011 -0.00200
F4 -0.00007 0.00251 -0.00107
F5 -0.00068 0.00118 -0.00269
F6 -0.00068 -0.00118 -0.00269
F7 -0.00008 0.00079 -0.00182
F8 -0.00008 -0.00079 -0.00182
F9 -0.00040 0.00000 -0.00232
F10 -0.00001 0.00000 -0.00257
F11 0.00000 0.00011 -0.00200
F12 -0.00007 -0.00251 -0.00107
F13 0.14896 0.00000 0.15863
F14 -0.00565 0.00000 -0.00301
F15 -0.00014 0.00120 -0.00225
F16 -0.00014 -0.00120 -0.00225
F17 -0.00049 0.00000 0.00186
F18 0.00043 0.00123 -0.00264
F19 0.00154 -0.00621 0.00415
F20 0.00288 0.00000 -0.00232
F21 -0.00066 0.00000 -0.00237
F22 -0.00105 0.00000 -0.00201
F23 -0.00188 0.00000 -0.00186
F24 -0.00004 0.00031 -0.00104
F25 0.00154 0.00621 0.00415
F26 0.00028 0.00000 -0.00019
Dy1 -0.00078 0.00000 0.00328
Dy2 -0.00026 0.00000 0.00036
Dy3 0.00083 0.00000 0.00832
Dy4 0.00036 0.00000 0.00501
Dy5 0.00220 0.00000 0.01268
Dy6 0.00152 0.00000 0.00506
Au1 -0.14090 0.00000 -0.14558
Au2 -0.00054 0.00000 0.00357
Au3 0.00054 0.00000 -0.00565
Au4 0.01030 0.00000 -0.00716
Au5 -0.00409 0.00781 -0.00388
Au6 -0.00409 -0.00781 -0.00388
Au7 -0.00614 0.00000 0.00384
Au8 -0.00283 0.00000 -0.00111

F14 moved by 0.00812 0.01261 0.00000
F1 -0.00016 0.00540 0.00445
F2 -0.00005 -0.00113 0.00046
F3 0.00054 0.00017 0.00072
F4 0.00952 -0.00033 -0.00359
F5 -0.00029 -0.00043 0.00139
F6 -0.00013 -0.00015 0.00113
F7 -0.00054 0.00103 0.00117
F8 -0.00060 -0.00097 0.00115
F9 -0.00005 -0.00003 0.00102
F10 -0.00021 -0.00036 0.00093
F11 0.00054 -0.00017 0.00072
F12 0.01083 0.00585 0.00547
F13 0.00238 -0.01313 0.00215
F14 -0.12325 -0.03196 -0.07634
F15 0.00059 0.00110 -0.00077
F16 0.00059 -0.00109 -0.00078
F17 -0.00049 0.00299 -0.00570
F18 -0.00006 0.00113 0.00046
F19 -0.00475 -0.00393 -0.00487
F20 0.00161 -0.00001 -0.00041
F21 -0.00081 0.00062 -0.00076
F22 -0.00062 0.00000 0.00151
F23 -0.00341 0.00000 0.00130
F24 -0.00008 0.00107 -0.00332
F25 0.00554 0.00149 0.00418
F26 -0.00018 -0.00001 0.00388
Dy1 -0.00033 0.00000 -0.00541
Dy2 -0.00016 -0.00958 0.00579
Dy3 0.00002 0.00007 -0.00178
Dy4 0.00105 -0.00138 -0.00292
Dy5 0.00148 0.00576 -0.00031
Dy6 0.00091 -0.00002 -0.00454
Au1 0.10202 0.03926 0.07143
Au2 0.00136 -0.00001 -0.00035
Au3 -0.00181 -0.00133 0.00089
Au4 0.00026 0.00003 -0.00253
Au5 0.00013 -0.00010 0.00004
Au6 0.00008 0.00015 0.00028
Au7 -0.00141 0.00001 0.00195
Au8 -0.00001 -0.00001 0.00188

F14 moved by -0.00812 -0.01261 0.00000
F1 0.00033 -0.00332 -0.00346
F2 0.00025 -0.00120 -0.00154
F3 0.00019 -0.00002 -0.00101
F4 -0.00890 -0.00016 0.00447
F5 -0.00040 0.00212 -0.00219
F6 -0.00056 -0.00155 -0.00195
F7 -0.00032 0.00072 -0.00067
F8 -0.00026 -0.00078 -0.00064
F9 -0.00025 0.00003 -0.00105
F10 -0.00018 0.00037 -0.00093
F11 0.00020 0.00001 -0.00101
F12 -0.00944 -0.00535 -0.00448
F13 0.00210 0.01341 -0.00108
F14 0.11938 0.03108 0.07911
F15 0.00045 0.00114 -0.00169
F16 0.00045 -0.00115 -0.00169
F17 -0.00029 -0.00296 -0.00043
F18 0.00025 0.00120 -0.00154
F19 0.00673 0.00185 0.00817
F20 0.00232 0.00001 -0.00150
F21 -0.00084 -0.00062 -0.00086
F22 -0.00089 0.00000 -0.00079
F23 -0.00250 0.00000 -0.00063
F24 0.00026 -0.00313 0.00429
F25 -0.00378 0.00060 -0.00116
F26 -0.00017 0.00001 0.00134
Dy1 -0.00060 0.00000 0.00024
Dy2 -0.00069 0.00964 -0.00211
Dy3 0.00078 -0.00007 0.00487
Dy4 0.00050 0.00139 0.00101
Dy5 0.00075 -0.00578 0.00207
Dy6 0.00130 0.00001 0.00153
Au1 -0.10375 -0.03874 -0.07595
Au2 0.00029 0.00001 0.00215
Au3 -0.00114 0.00131 -0.00421
Au4 0.00049 -0.00003 -0.00188
Au5 -0.00002 0.00011 0.00014
Au6 0.00003 -0.00016 -0.00010
Au7 -0.00171 -0.00001 0.00362
Au8 -0.00032 0.00001 0.00156

F14 moved by 0.00171 0.00000 0.01490
F1 -0.00116 0.00878 0.00277
F2 -0.00054 -0.00099 0.00360
F3 0.00107 0.00044 0.00341
F4 0.00808 -0.01101 -0.00402
F5 0.00005 -0.00246 0.00570
F6 0.00005 0.00246 0.00570
F7 -0.00105 0.00143 0.00400
F8 -0.00105 -0.00143 0.00400
F9 0.00030 0.00000 0.00426
F10 0.00063 0.00000 0.00499
F11 0.00107 -0.00044 0.00341
F12 0.00808 0.01101 -0.00402
F13 0.01215 0.00000 0.00319
F14 -0.16673 0.00000 -0.19204
F15 0.00080 0.00103 0.00067
F16 0.00080 -0.00103 0.00067
F17 -0.00072 0.00000 -0.01421
F18 -0.00054 0.00099 0.00360
F19 0.00030 -0.00765 -0.00381
F20 0.00069 0.00000 0.00124
F21 -0.00072 0.00000 -0.00117
F22 -0.00021 0.00000 0.00510
F23 -0.00484 0.00000 0.00433
F24 -0.00116 -0.00878 0.00277
F25 0.00030 0.00765 -0.00381
F26 -0.00013 0.00000 0.00777
Dy1 0.00011 0.00000 -0.01423
Dy2 0.00112 0.00000 0.02418
Dy3 -0.00078 0.00000 -0.01249
Dy4 0.00170 0.00000 -0.00953
Dy5 0.00434 0.00000 0.01873
Dy6 0.00029 0.00000 -0.01400
Au1 0.13754 0.00000 0.16272
Au2 0.00306 0.00000 -0.00426
Au3 -0.00240 0.00000 0.00568
Au4 0.00002 0.00000 -0.00413
Au5 0.00002 0.00007 -0.00091
Au6 0.00002 -0.00007 -0.00091
Au7 -0.00098 0.00000 -0.00055
Au8 0.00042 0.00000 0.00162

F14 moved by -0.00171 0.00000 -0.01490
F1 0.00129 -0.00654 -0.00185
F2 0.00073 -0.00134 -0.00461
F3 -0.00033 -0.00029 -0.00365
F4 -0.00683 0.01041 0.00455
F5 -0.00074 0.00404 -0.00639
F6 -0.00074 -0.00404 -0.00639
F7 0.00018 0.00034 -0.00344
F8 0.00018 -0.00034 -0.00344
F9 -0.00060 0.00000 -0.00424
F10 -0.00096 0.00000 -0.00491
F11 -0.00033 0.00029 -0.00365
F12 -0.00683 -0.01041 0.00455
F13 -0.00812 0.00000 -0.00217
F14 0.16980 0.00000 0.19652
F15 0.00025 0.00121 -0.00311
F16 0.00025 -0.00121 -0.00311
F17 -0.00010 0.00000 0.00800
F18 0.00073 0.00134 -0.00461
F19 0.00177 0.00546 0.00707
F20 0.00322 0.00000 -0.00313
F21 -0.00093 0.00000 -0.00051
F22 -0.00130 0.00000 -0.00430
F23 -0.00110 0.00000 -0.00361
F24 0.00129 0.00654 -0.00185
F25 0.00177 -0.00546 0.00707
F26 -0.00022 0.00000 -0.00247
Dy1 -0.00103 0.00000 0.00890
Dy2 -0.00198 0.00000 -0.02006
Dy3 0.00155 0.00000 0.01535
Dy4 -0.00013 0.00000 0.00758
Dy5 -0.00120 0.00000 -0.01401
Dy6 0.00191 0.00000 0.01081
Au1 -0.14750 0.00000 -0.17171
Au2 -0.00139 0.00000 0.00600
Au3 -0.00055 0.00000 -0.00900
Au4 0.00074 0.00000 -0.00027
Au5 0.00009 -0.00007 0.00109
Au6 0.00009 0.00007 0.00109
Au7 -0.00216 0.00000 0.00607
Au8 -0.00077 0.00000 0.00179

F15 moved by 0.01500 0.00000 0.00000
F1 0.00011 0.00105 0.00066
F2 0.00018 -0.00089 -0.00074
F3 0.00045 -0.00089 0.00005
F4 0.00046 -0.00021 0.00057
F5 -0.00032 0.00082 -0.00020
F6 -0.00032 -0.00082 -0.00020
F7 -0.00043 0.00092 0.00047
F8 -0.00047 -0.00094 0.00050
F9 -0.00016 -0.00011 0.00037
F10 -0.00021 0.00000 0.00023
F11 0.00059 -0.00259 0.00957
F12 0.00046 0.00021 0.00057
F13 0.00243 0.00004 0.00141
F14 -0.00299 0.00000 0.00044
F15 -0.04488 0.00906 -0.00380
F16 -0.01191 0.00221 -0.00164
F17 -0.00032 0.00002 -0.00290
F18 -0.00019 0.00128 -0.00038
F19 0.00085 -0.00112 0.00173
F20 0.00164 -0.00734 -0.00034
F21 -0.00085 0.00000 -0.00058
F22 -0.00074 0.00012 0.00037
F23 -0.00394 0.00626 0.00090
F24 0.00011 -0.00105 0.00067
F25 0.00083 0.00109 0.00171
F26 0.01594 -0.00327 -0.00002
Dy1 0.00241 -0.00085 -0.00148
Dy2 -0.00048 0.00000 0.00137
Dy3 0.00035 0.00001 0.00104
Dy4 0.00081 0.00000 -0.00169
Dy5 0.00114 0.00000 0.00025
Dy6 0.00023 0.00089 -0.00198
Au1 -0.00025 0.00003 -0.00161
Au2 0.03911 -0.00190 -0.00855
Au3 -0.00244 -0.00011 -0.00175
Au4 -0.00319 -0.00029 -0.00236
Au5 -0.00003 -0.00042 0.00040
Au6 0.00175 0.00032 -0.00050
Au7 0.00302 -0.00169 0.00571
Au8 0.00123 0.00016 0.00171

F15 moved by -0.01500 0.00000 0.00000
F1 0.00005 0.00101 0.00026
F2 0.00001 -0.00144 -0.00032
F3 0.00029 0.00105 -0.00033
F4 0.00053 -0.00021 0.00020
F5 -0.00037 0.00087 -0.00060
F6 -0.00037 -0.00087 -0.00059
F7 -0.00043 0.00083 0.00006
F8 -0.00039 -0.00081 0.00002
F9 -0.00014 0.00011 -0.00039
F10 -0.00017 0.00000 -0.00019
F11 0.00027 0.00245 -0.00983
F12 0.00053 0.00021 0.00020
F13 0.00239 -0.00004 0.00011
F14 -0.00325 0.00000 -0.00009
F15 0.04573 -0.00544 0.00123
F16 0.01302 -0.00411 -0.00076
F17 -0.00048 -0.00001 -0.00325
F18 0.00037 0.00106 -0.00069
F19 0.00114 -0.00109 0.00152
F20 0.00226 0.00756 -0.00145
F21 -0.00080 0.00000 -0.00104
F22 -0.00077 -0.00012 0.00038
F23 -0.00194 -0.00611 -0.00034
F24 0.00005 -0.00101 0.00026
F25 0.00116 0.00111 0.00154
F26 -0.01624 0.00282 0.00483
Dy1 -0.00331 0.00082 -0.00361
Dy2 -0.00041 0.00000 0.00243
Dy3 0.00045 -0.00001 0.00198
Dy4 0.00074 -0.00001 -0.00027
Dy5 0.00106 0.00000 0.00155
Dy6 0.00196 -0.00087 -0.00107
Au1 0.00042 -0.00003 -0.00080
Au2 -0.03761 0.00035 0.01038
Au3 -0.00052 0.00009 -0.00160
Au4 0.00394 0.00027 -0.00205
Au5 0.00013 0.00045 -0.00023
Au6 -0.00164 -0.00036 0.00062
Au7 -0.00607 0.00163 0.00016
Au8 -0.00156 -0.00014 0.00173

F15 moved by 0.00000 0.01500 0.00000
F1 0.00008 0.00098 0.00039
F2 -0.00081 -0.00330 0.00009
F3 0.00048 0.00587 -0.00383
F4 0.00050 -0.00019 0.00034
F5 -0.00033 0.00103 -0.00036
F6 -0.00033 -0.00104 -0.00035
F7 -0.00046 0.00035 -0.00008
F8 -0.00048 -0.00033 -0.00004
F9 -0.00005 0.00008 -0.00074
F10 -0.00019 0.00000 0.00004
F11 -0.00123 -0.00789 -0.00998
F12 0.00050 0.00019 0.00032
F13 0.00258 -0.00003 0.00065
F14 -0.00317 0.00000 0.00009
F15 0.00795 -0.26018 0.00500
F16 -0.00263 0.02211 -0.01119
F17 -0.00039 -0.00008 -0.00298
F18 -0.00171 0.00392 0.00055
F19 0.00101 -0.00103 0.00153
F20 -0.00138 -0.00062 0.00400
F21 -0.00083 0.00000 -0.00092
F22 0.00028 -0.00062 0.00332
F23 0.00022 -0.00156 -0.00599
F24 0.00008 -0.00098 0.00039
F25 0.00098 0.00116 0.00166
F26 -0.00322 0.00801 0.01027
Dy1 -0.00105 -0.00248 -0.00763
Dy2 -0.00043 0.00002 0.00211
Dy3 0.00042 0.00016 0.00071
Dy4 0.00076 -0.00002 -0.00034
Dy5 0.00109 0.00000 0.00102
Dy6 0.00183 -0.00086 0.00410
Au1 0.00022 -0.00009 -0.00103
Au2 0.00259 0.24121 0.01215
Au3 -0.00139 0.00047 -0.00199
Au4 0.00125 0.00114 -0.00236
Au5 0.00019 0.00008 -0.00086
Au6 -0.00038 0.00026 -0.00007
Au7 -0.00206 -0.00527 0.00102
Au8 -0.00046 -0.00048 0.00101

F15 moved by 0.00000 -0.01500 0.00000
F1 0.00009 0.00108 0.00053
F2 0.00104 0.00102 -0.00114
F3 0.00023 -0.00574 0.00345
F4 0.00049 -0.00023 0.00043
F5 -0.00036 0.00066 -0.00044
F6 -0.00036 -0.00064 -0.00045
F7 -0.00040 0.00141 0.00061
F8 -0.00039 -0.00143 0.00057
F9 -0.00025 -0.00009 0.00074
F10 -0.00019 0.00000 -0.00001
F11 0.00210 0.00773 0.01010
F12 0.00048 0.00023 0.00044
F13 0.00223 0.00003 0.00087
F14 -0.00308 0.00000 0.00026
F15 -0.00656 0.24128 -0.00611
F16 0.00369 -0.02363 0.00872
F17 -0.00041 0.00008 -0.00318
F18 0.00192 -0.00161 -0.00164
F19 0.00098 -0.00118 0.00172
F20 0.00511 0.00042 -0.00572
F21 -0.00083 0.00000 -0.00070
F22 -0.00182 0.00064 -0.00266
F23 -0.00595 0.00134 0.00648
F24 0.00009 -0.00108 0.00054
F25 0.00100 0.00104 0.00159
F26 0.00295 -0.00793 -0.00525
Dy1 0.00015 0.00170 0.00219
Dy2 -0.00045 -0.00002 0.00170
Dy3 0.00038 -0.00019 0.00234
Dy4 0.00080 0.00002 -0.00160
Dy5 0.00112 0.00000 0.00080
Dy6 0.00031 0.00102 -0.00717
Au1 -0.00005 0.00009 -0.00138
Au2 -0.00144 -0.21965 -0.01141
Au3 -0.00156 -0.00047 -0.00133
Au4 -0.00055 -0.00115 -0.00206
Au5 -0.00007 -0.00005 0.00100
Au6 0.00049 -0.00028 0.00025
Au7 -0.00104 0.00509 0.00452
Au8 0.00014 0.00049 0.00241

F15 moved by 0.00171 0.00000 0.01490
F1 0.00038 0.00105 0.00228
F2 -0.00037 -0.00117 0.00104
F3 0.00151 0.00263 -0.00145
F4 0.00017 -0.00003 0.00198
F5 -0.00002 0.00090 0.00147
F6 -0.00003 -0.00089 0.00150
F7 -0.00069 0.00062 0.00198
F8 -0.00077 -0.00073 0.00195
F9 0.00008 -0.00029 0.00193
F10 -0.00041 0.00000 0.00206
F11 0.01084 -0.01066 0.02376
F12 0.00017 0.00003 0.00199
F13 0.00282 0.00001 0.00181
F14 -0.00227 0.00000 0.00199
F15 -0.00691 0.00828 -0.07128
F16 -0.00131 0.00925 -0.01772
F17 -0.00044 0.00010 -0.00090
F18 -0.00165 0.00232 0.00068
F19 0.00088 -0.00120 0.00254
F20 0.00357 0.00464 -0.00332
F21 -0.00109 0.00000 0.00122
F22 0.00004 -0.00015 0.00386
F23 0.00048 -0.00468 -0.00458
F24 0.00038 -0.00105 0.00228
F25 0.00089 0.00107 0.00241
F26 -0.00046 0.00595 -0.00526
Dy1 0.00116 -0.00469 0.01024
Dy2 -0.00069 -0.00002 -0.00327
Dy3 0.00002 -0.00034 -0.00431
Dy4 0.00110 0.00006 -0.00661
Dy5 0.00147 -0.00001 -0.00486
Dy6 -0.00126 0.00304 -0.00315
Au1 -0.00100 0.00007 -0.00364
Au2 -0.00688 -0.00793 0.04373
Au3 -0.00165 -0.00054 -0.00292
Au4 -0.00057 -0.00253 0.00114
Au5 0.00025 -0.00018 0.00074
Au6 0.00047 -0.00073 -0.00008
Au7 0.00167 -0.00286 0.01703
Au8 0.00015 0.00061 0.00175

F15 moved by -0.00171 0.00000 -0.01490
F1 -0.00022 0.00101 -0.00137
F2 0.00057 -0.00116 -0.00210
F3 -0.00080 -0.00258 0.00124
F4 0.00081 -0.00039 -0.00122
F5 -0.00067 0.00079 -0.00228
F6 -0.00066 -0.00080 -0.00231
F7 -0.00017 0.00114 -0.00147
F8 -0.00009 -0.00103 -0.00144
F9 -0.00038 0.00029 -0.00196
F10 0.00003 0.00000 -0.00203
F11 -0.01060 0.01097 -0.02514
F12 0.00082 0.00039 -0.00124
F13 0.00199 -0.00001 -0.00029
F14 -0.00398 0.00000 -0.00166
F15 0.00842 -0.00438 0.07105
F16 0.00240 -0.01125 0.01544
F17 -0.00036 -0.00010 -0.00527
F18 0.00188 -0.00001 -0.00175
F19 0.00111 -0.00101 0.00071
F20 0.00029 -0.00456 0.00137
F21 -0.00057 0.00001 -0.00286
F22 -0.00156 0.00016 -0.00315
F23 -0.00637 0.00476 0.00535
F24 -0.00022 -0.00101 -0.00137
F25 0.00110 0.00114 0.00083
F26 0.00007 -0.00598 0.01059
Dy1 -0.00212 0.00400 -0.01671
Dy2 -0.00018 0.00002 0.00712
Dy3 0.00077 0.00034 0.00738
Dy4 0.00045 -0.00006 0.00471
Dy5 0.00074 0.00001 0.00671
Dy6 0.00350 -0.00310 0.00006
Au1 0.00118 -0.00007 0.00125
Au2 0.00851 0.00646 -0.04228
Au3 -0.00130 0.00053 -0.00040
Au4 0.00128 0.00243 -0.00540
Au5 -0.00013 0.00021 -0.00053
Au6 -0.00035 0.00069 0.00025
Au7 -0.00470 0.00274 -0.01150
Au8 -0.00049 -0.00060 0.00170

F17 moved by 0.00812 0.01261 0.00000
F1 0.00273 0.00128 -0.00677
F2 0.00011 -0.00114 -0.00058
F3 0.00035 0.00006 -0.00020
F4 0.00627 0.00711 0.00776
F5 -0.00025 0.00084 -0.00012
F6 -0.00048 -0.00054 -0.00057
F7 -0.00045 0.00092 0.00012
F8 -0.00039 -0.00099 0.00020
F9 -0.00015 0.00000 -0.00010
F10 -0.00016 0.00068 0.00033
F11 0.00036 -0.00006 -0.00017
F12 -0.00194 0.00360 -0.00263
F13 0.00236 0.00060 0.00080
F14 -0.00324 0.00296 0.00000
F15 0.00058 0.00105 -0.00117
F16 0.00055 -0.00120 -0.00134
F17 -0.04409 -0.03568 -0.00590
F18 0.00011 0.00115 -0.00057
F19 0.01201 0.00715 0.00798
F20 0.00200 -0.00003 -0.00070
F21 -0.00110 -0.00059 -0.00239
F22 -0.00077 0.00002 0.00033
F23 -0.00297 -0.00001 0.00032
F24 -0.00105 -0.00003 0.00546
F25 0.00734 0.00618 -0.00264
F26 -0.00017 0.00018 0.00254
Dy1 -0.00047 -0.00004 -0.00244
Dy2 0.01856 0.01855 -0.00041
Dy3 0.00041 -0.00021 0.00150
Dy4 0.00077 0.00185 -0.00070
Dy5 0.00193 -0.00636 0.00029
Dy6 0.00112 0.00004 -0.00134
Au1 0.00124 -0.01043 -0.00055
Au2 0.00093 0.00014 0.00089
Au3 -0.00177 0.00175 0.00033
Au4 -0.00033 0.00000 -0.00221
Au5 -0.00046 0.00130 0.00162
Au6 -0.00022 0.00146 -0.00161
Au7 -0.00140 -0.00087 0.00287
Au8 0.00216 -0.00071 0.00177

F17 moved by -0.00812 -0.01261 0.00000
F1 -0.00251 0.00074 0.00788
F2 0.00009 -0.00119 -0.00046
F3 0.00039 0.00009 -0.00007
F4 -0.00509 -0.00718 -0.00675
F5 -0.00044 0.00085 -0.00067
F6 -0.00021 -0.00115 -0.00021
F7 -0.00042 0.00084 0.00041
F8 -0.00047 -0.00076 0.00033
F9 -0.00014 0.00000 0.00009
F10 -0.00022 -0.00068 -0.00027
F11 0.00038 -0.00009 -0.00009
F12 0.00292 -0.00315 0.00339
F13 0.00243 -0.00061 0.00070
F14 -0.00304 -0.00299 0.00032
F15 0.00047 0.00119 -0.00128
F16 0.00049 -0.00104 -0.00112
F17 0.04327 0.03549 -0.00153
F18 0.00008 0.00118 -0.00048
F19 -0.01052 -0.00956 -0.00501
F20 0.00192 0.00003 -0.00120
F21 -0.00055 0.00059 0.00081
F22 -0.00074 -0.00002 0.00042
F23 -0.00296 0.00001 0.00037
F24 0.00122 -0.00206 -0.00460
F25 -0.00498 -0.00390 0.00575
F26 -0.00018 -0.00018 0.00271
Dy1 -0.00045 0.00004 -0.00280
Dy2 -0.01958 -0.01852 0.00483
Dy3 0.00039 0.00021 0.00150
Dy4 0.00078 -0.00187 -0.00128
Dy5 0.00030 0.00635 0.00149
Dy6 0.00109 -0.00005 -0.00176
Au1 -0.00103 0.01046 -0.00180
Au2 0.00074 -0.00014 0.00088
Au3 -0.00114 -0.00173 -0.00303
Au4 0.00107 0.00000 -0.00219
Au5 0.00055 -0.00132 -0.00145
Au6 0.00034 -0.00145 0.00178
Au7 -0.00173 0.00087 0.00269
Au8 -0.00250 0.00071 0.00169

F17 moved by 0.00171 0.00000 0.01490
F1 -0.00251 -0.01000 0.01694
F2 -0.00068 -0.00114 0.00420
F3 0.00120 0.00053 0.00406
F4 0.00388 0.01228 -0.00206
F5 0.00087 0.00215 0.00394
F6 0.00087 -0.00215 0.00394
F7 -0.00142 0.00059 0.00524
F8 -0.00142 -0.00059 0.00524
F9 0.00050 0.00000 0.00554
F10 -0.00129 0.00000 0.00393
F11 0.00120 -0.00053 0.00406
F12 0.00388 -0.01228 -0.00206
F13 -0.00071 0.00000 -0.00379
F14 -0.00794 0.00000 -0.01037
F15 0.00070 0.00122 0.00092
F16 0.00070 -0.00122 0.00092
F17 -0.01357 0.00000 -0.13919
F18 -0.00068 0.00114 0.00420
F19 0.00518 0.00696 -0.00568
F20 0.00071 0.00000 0.00176
F21 -0.00102 0.00000 0.00434
F22 -0.00007 0.00000 0.00564
F23 -0.00528 0.00000 0.00516
F24 -0.00251 0.01000 0.01694
F25 0.00518 -0.00696 -0.00568
F26 -0.00002 0.00000 0.00822
Dy1 0.00021 0.00000 -0.01604
Dy2 0.00379 0.00000 0.03106
Dy3 -0.00052 0.00000 -0.01264
Dy4 0.00144 0.00000 -0.01980
Dy5 0.00082 0.00000 0.00142
Dy6 0.00017 0.00000 -0.01670
Au1 0.00669 0.00000 0.01594
Au2 0.00361 0.00000 -0.00526
Au3 0.00009 0.00000 0.08270
Au4 0.00092 0.00000 -0.00193
Au5 0.00026 -0.00305 0.00078
Au6 0.00026 0.00305 0.00078
Au7 -0.00214 0.00000 -0.00074
Au8 -0.00135 0.00000 0.00408

F17 moved by -0.00171 0.00000 -0.01490
F1 0.00249 0.01183 -0.01574
F2 0.00088 -0.00119 -0.00531
F3 -0.00048 -0.00038 -0.00438
F4 -0.00284 -0.01270 0.00278
F5 -0.00157 -0.00046 -0.00478
F6 -0.00157 0.00046 -0.00478
F7 0.00056 0.00117 -0.00476
F8 0.00056 -0.00117 -0.00476
F9 -0.00080 0.00000 -0.00561
F10 0.00092 0.00000 -0.00395
F11 -0.00048 0.00038 -0.00438
F12 -0.00284 0.01270 0.00278
F13 0.00555 0.00000 0.00538
F14 0.00177 0.00000 0.01079
F15 0.00034 0.00101 -0.00340
F16 0.00034 -0.00101 -0.00340
F17 0.01283 0.00000 0.13924
F18 0.00088 0.00119 -0.00531
F19 -0.00327 -0.00917 0.00914
F20 0.00322 0.00000 -0.00370
F21 -0.00063 0.00000 -0.00607
F22 -0.00145 0.00000 -0.00495
F23 -0.00062 0.00000 -0.00453
F24 0.00249 -0.01183 -0.01574
F25 -0.00327 0.00917 0.00914
F26 -0.00033 0.00000 -0.00303
Dy1 -0.00114 0.00000 0.01096
Dy2 -0.00422 0.00000 -0.02649
Dy3 0.00132 0.00000 0.01581
Dy4 0.00010 0.00000 0.01799
Dy5 0.00135 0.00000 0.00055
Dy6 0.00204 0.00000 0.01378
Au1 -0.00663 0.00000 -0.01846
Au2 -0.00198 0.00000 0.00711
Au3 -0.00309 0.00000 -0.09359
Au4 -0.00019 0.00000 -0.00250
Au5 -0.00016 0.00311 -0.00070
Au6 -0.00016 -0.00311 -0.00070
Au7 -0.00097 0.00000 0.00633
Au8 0.00102 0.00000 -0.00078

F19 moved by 0.01500 0.00000 0.00000
F1 0.00017 0.00075 0.00067
F2 0.00013 -0.00119 -0.00073
F3 0.00033 0.00007 -0.00033
F4 0.00058 0.00076 0.00019
F5 -0.00038 0.00091 -0.00064
F6 -0.00034 -0.00089 -0.00060
F7 -0.00040 0.00085 0.00006
F8 -0.00041 -0.00085 0.00006
F9 -0.00017 0.00000 -0.00022
F10 -0.00020 0.00011 -0.00037
F11 0.00033 -0.00007 -0.00033
F12 0.00071 0.00272 -0.00932
F13 0.00208 0.00734 0.00014
F14 -0.00410 -0.00626 -0.00039
F15 0.00038 0.00114 -0.00134
F16 0.00036 -0.00111 -0.00132
F17 0.01571 0.00326 -0.00046
F18 0.00013 0.00118 -0.00074
F19 -0.04440 -0.00905 0.00414
F20 0.00198 -0.00004 -0.00161
F21 -0.00081 -0.00012 -0.00082
F22 -0.00078 0.00000 0.00013
F23 -0.00283 0.00000 0.00007
F24 -0.00020 -0.00114 0.00031
F25 -0.01143 -0.00223 0.00202
F26 -0.00010 -0.00002 0.00244
Dy1 -0.00050 0.00000 -0.00207
Dy2 0.00244 0.00084 0.00078
Dy3 0.00043 0.00000 0.00224
Dy4 0.00073 -0.00001 -0.00049
Dy5 0.00023 -0.00089 0.00136
Dy6 0.00114 0.00000 -0.00086
Au1 0.03839 0.00193 0.00826
Au2 0.00050 -0.00003 0.00130
Au3 0.00310 0.00169 -0.00453
Au4 0.00177 -0.00015 -0.00218
Au5 -0.00002 0.00043 -0.00024
Au6 0.00175 -0.00035 0.00066
Au7 -0.00252 0.00010 0.00285
Au8 -0.00374 0.00029 0.00186

F19 moved by -0.01500 0.00000 0.00000
F1 0.00000 0.00130 0.00024
F2 0.00007 -0.00114 -0.00033
F3 0.00040 0.00008 0.00004
F4 0.00042 -0.00118 0.00057
F5 -0.00031 0.00078 -0.00017
F6 -0.00035 -0.00080 -0.00020
F7 -0.00046 0.00091 0.00045
F8 -0.00046 -0.00091 0.00045
F9 -0.00013 0.00000 0.00020
F10 -0.00018 -0.00011 0.00039
F11 0.00040 -0.00008 0.00004
F12 0.00040 -0.00231 0.01006
F13 0.00271 -0.00756 0.00126
F14 -0.00210 0.00611 0.00085
F15 0.00066 0.00110 -0.00113
F16 0.00068 -0.00113 -0.00115
F17 -0.01646 -0.00281 -0.00527
F18 0.00006 0.00115 -0.00033
F19 0.04619 0.00547 -0.00080
F20 0.00195 0.00004 -0.00030
F21 -0.00084 0.00012 -0.00083
F22 -0.00073 0.00000 0.00059
F23 -0.00309 0.00000 0.00060
F24 0.00036 -0.00092 0.00061
F25 0.01349 0.00409 0.00116
F26 -0.00025 0.00001 0.00279
Dy1 -0.00043 0.00000 -0.00311
Dy2 -0.00329 -0.00081 0.00292
Dy3 0.00037 0.00000 0.00083
Dy4 0.00082 0.00001 -0.00142
Dy5 0.00195 0.00087 0.00046
Dy6 0.00106 0.00000 -0.00216
Au1 -0.03836 -0.00038 -0.01070
Au2 0.00116 0.00003 0.00050
Au3 -0.00598 -0.00163 0.00090
Au4 -0.00102 0.00013 -0.00223
Au5 0.00013 -0.00043 0.00039
Au6 -0.00164 0.00035 -0.00046
Au7 -0.00061 -0.00008 0.00273
Au8 0.00340 -0.00026 0.00157

F19 moved by 0.00000 0.01500 0.00000
F1 0.00102 -0.00115 0.00107
F2 0.00010 -0.00122 -0.00061
F3 0.00036 0.00010 -0.00018
F4 0.00036 0.00561 -0.00321
F5 -0.00030 0.00140 -0.00071
F6 -0.00031 -0.00138 -0.00075
F7 -0.00045 0.00067 0.00031
F8 -0.00045 -0.00069 0.00030
F9 -0.00015 0.00000 0.00001
F10 -0.00029 0.00009 -0.00074
F11 0.00036 -0.00010 -0.00020
F12 0.00222 -0.00760 -0.00985
F13 0.00555 -0.00042 0.00553
F14 -0.00611 -0.00135 -0.00598
F15 0.00050 0.00119 -0.00133
F16 0.00053 -0.00106 -0.00120
F17 0.00269 0.00793 0.00480
F18 0.00010 0.00121 -0.00061
F19 -0.00610 -0.24125 0.00650
F20 0.00179 -0.00004 -0.00106
F21 -0.00189 -0.00064 0.00221
F22 -0.00075 0.00000 0.00026
F23 -0.00291 0.00000 0.00025
F24 0.00191 0.00175 0.00157
F25 0.00416 0.02363 -0.00833
F26 -0.00019 -0.00008 0.00272
Dy1 -0.00047 0.00002 -0.00239
Dy2 0.00017 -0.00171 -0.00289
Dy3 0.00042 -0.00002 0.00216
Dy4 0.00075 0.00019 -0.00178
Dy5 0.00031 -0.00102 0.00656
Dy6 0.00111 -0.00001 -0.00141
Au1 -0.00217 0.21963 0.01111
Au2 0.00069 -0.00009 0.00107
Au3 -0.00096 -0.00509 -0.00339
Au4 0.00068 -0.00049 -0.00289
Au5 -0.00007 0.00007 -0.00085
Au6 0.00048 0.00026 -0.00009
Au7 -0.00165 0.00047 0.00245
Au8 -0.00106 0.00115 0.00156

F19 moved by 0.00000 -0.01500 0.00000
F1 -0.00083 0.00316 -0.00016
F2 0.00009 -0.00111 -0.00046
F3 0.00037 0.00006 -0.00010
F4 0.00061 -0.00601 0.00408
F5 -0.00039 0.00030 -0.00010
F6 -0.00038 -0.00031 -0.00006
F7 -0.00042 0.00108 0.00021
F8 -0.00042 -0.00106 0.00022
F9 -0.00015 0.00000 -0.00003
F10 -0.00009 -0.00008 0.00075
F11 0.00037 -0.00006 -0.00008
F12 -0.00111 0.00803 0.01022
F13 -0.00094 0.00062 -0.00420
F14 0.00006 0.00157 0.00651
F15 0.00054 0.00105 -0.00114
F16 0.00051 -0.00118 -0.00127
F17 -0.00342 -0.00800 -0.01073
F18 0.00009 0.00112 -0.00046
F19 0.00843 0.26018 -0.00461
F20 0.00214 0.00003 -0.00085
F21 0.00021 0.00062 -0.00376
F22 -0.00076 0.00000 0.00048
F23 -0.00301 0.00000 0.00042
F24 -0.00172 -0.00378 -0.00062
F25 -0.00216 -0.02214 0.01158
F26 -0.00017 0.00008 0.00252
Dy1 -0.00045 -0.00002 -0.00281
Dy2 -0.00102 0.00248 0.00694
Dy3 0.00038 0.00002 0.00090
Dy4 0.00080 -0.00016 -0.00015
Dy5 0.00183 0.00086 -0.00471
Dy6 0.00109 0.00000 -0.00164
Au1 0.00184 -0.24119 -0.01246
Au2 0.00096 0.00008 0.00073
Au3 -0.00198 0.00527 0.00009
Au4 0.00008 0.00047 -0.00151
Au5 0.00018 -0.00007 0.00103
Au6 -0.00037 -0.00028 0.00024
Au7 -0.00148 -0.00047 0.00311
Au8 0.00068 -0.00114 0.00188

F19 moved by 0.00171 0.00000 0.01490
F1 0.00057 0.00096 0.00208
F2 -0.00020 -0.00115 0.00126
F3 0.00068 0.00026 0.00142
F4 -0.00065 0.00266 -0.00104
F5 -0.00002 0.00101 0.00124
F6 -0.00008 -0.00111 0.00129
F7 -0.00074 0.00083 0.00212
F8 -0.00075 -0.00081 0.00210
F9 0.00007 0.00000 0.00199
F10 -0.00042 -0.00027 0.00188
F11 0.00068 -0.00026 0.00144
F12 -0.01044 -0.01022 0.02305
F13 0.00065 0.00622 -0.00169
F14 -0.00675 -0.00621 -0.00497
F15 0.00061 0.00103 -0.00034
F16 0.00059 -0.00115 -0.00046
F17 0.00359 0.00669 -0.01050
F18 -0.00020 0.00115 0.00126
F19 -0.00145 0.00278 -0.06995
F20 0.00155 0.00000 -0.00005
F21 -0.00163 -0.00019 0.00271
F22 -0.00050 -0.00001 0.00237
F23 -0.00379 0.00000 0.00211
F24 0.00180 0.00012 0.00164
F25 0.00002 0.01054 -0.01495
F26 -0.00012 0.00010 0.00477
Dy1 -0.00021 -0.00002 -0.00769
Dy2 -0.00146 -0.00383 0.01575
Dy3 0.00008 0.00006 -0.00399
Dy4 0.00114 -0.00034 -0.00672
Dy5 0.00330 0.00289 -0.00057
Dy6 0.00075 -0.00001 -0.00718
Au1 0.01651 -0.00622 0.04413
Au2 0.00185 0.00006 -0.00146
Au3 -0.00362 -0.00237 0.01200
Au4 0.00035 0.00056 -0.00219
Au5 -0.00014 -0.00009 0.00062
Au6 0.00004 -0.00079 0.00003
Au7 -0.00160 -0.00050 0.00153
Au8 -0.00006 -0.00237 0.00495

F19 moved by -0.00171 0.00000 -0.01490
F1 -0.00040 0.00110 -0.00116
F2 0.00039 -0.00118 -0.00231
F3 0.00005 -0.00010 -0.00169
F4 0.00162 -0.00299 0.00173
F5 -0.00067 0.00068 -0.00204
F6 -0.00061 -0.00058 -0.00208
F7 -0.00013 0.00093 -0.00159
F8 -0.00012 -0.00094 -0.00157
F9 -0.00036 0.00000 -0.00200
F10 0.00004 0.00026 -0.00184
F11 0.00005 0.00010 -0.00171
F12 0.01094 0.01025 -0.02140
F13 0.00407 -0.00638 0.00324
F14 0.00055 0.00606 0.00524
F15 0.00043 0.00121 -0.00212
F16 0.00046 -0.00109 -0.00200
F17 -0.00431 -0.00663 0.00425
F18 0.00039 0.00118 -0.00231
F19 0.00395 -0.00657 0.07119
F20 0.00237 0.00000 -0.00185
F21 -0.00003 0.00018 -0.00431
F22 -0.00101 0.00000 -0.00162
F23 -0.00213 0.00000 -0.00142
F24 -0.00160 -0.00216 -0.00072
F25 0.00201 -0.00853 0.01801
F26 -0.00024 -0.00010 0.00048
Dy1 -0.00071 0.00002 0.00246
Dy2 0.00052 0.00450 -0.01069
Dy3 0.00072 -0.00006 0.00700
Dy4 0.00041 0.00034 0.00476
Dy5 -0.00107 -0.00285 0.00243
Dy6 0.00146 0.00000 0.00410
Au1 -0.01640 0.00766 -0.04622
Au2 -0.00019 -0.00006 0.00325
Au3 0.00064 0.00245 -0.01526
Au4 0.00038 -0.00058 -0.00223
Au5 0.00026 0.00010 -0.00050
Au6 0.00007 0.00079 0.00011
Au7 -0.00152 0.00051 0.00402
Au8 -0.00027 0.00247 -0.00167

F20 moved by 0.00812 0.01261 0.00000
F1 -0.00001 0.00100 -0.00012
F2 0.00011 -0.00173 -0.00092
F3 0.00044 0.00088 -0.00037
F4 0.00059 -0.00025 -0.00012
F5 -0.00044 0.00089 -0.00096
F6 -0.00044 -0.00089 -0.00096
F7 -0.00034 0.00071 -0.00041
F8 -0.00035 -0.00068 -0.00044
F9 -0.00017 0.00000 -0.00072
F10 -0.00012 0.00000 -0.00061
F11 0.00113 -0.00126 -0.00018
F12 0.00059 0.00026 -0.00012
F13 0.00194 -0.00002 0.00030
F14 -0.00348 -0.00001 -0.00048
F15 -0.00590 -0.00112 0.00431
F16 0.00677 0.00029 -0.00508
F17 -0.00037 -0.00003 -0.00377
F18 0.00008 0.00166 -0.00079
F19 0.00097 -0.00123 0.00140
F20 -0.10266 -0.03215 0.07118
F21 -0.00075 0.00000 -0.00147
F22 -0.00078 -0.00001 0.00007
F23 -0.00270 -0.01340 -0.00537
F24 -0.00001 -0.00101 -0.00012
F25 0.00104 0.00117 0.00139
F26 -0.00021 0.00060 0.00431
Dy1 -0.00039 -0.00045 -0.00380
Dy2 -0.00036 0.00001 0.00354
Dy3 0.00052 0.00001 0.00303
Dy4 0.00064 0.00000 0.00092
Dy5 0.00100 0.00000 0.00273
Dy6 0.00048 -0.00027 0.00238
Au1 0.00049 0.00002 -0.00038
Au2 0.10503 0.04306 -0.07061
Au3 -0.00189 0.00015 -0.00125
Au4 0.00028 0.00067 -0.00293
Au5 0.00146 0.00231 -0.00177
Au6 -0.00175 0.00241 0.00344
Au7 -0.00149 -0.00046 0.00155
Au8 0.00104 -0.00113 0.00319

F20 moved by -0.00812 -0.01261 0.00000
F1 0.00017 0.00105 0.00104
F2 0.00008 -0.00059 -0.00014
F3 0.00028 -0.00074 0.00010
F4 0.00040 -0.00017 0.00088
F5 -0.00025 0.00080 0.00016
F6 -0.00025 -0.00080 0.00016
F7 -0.00052 0.00104 0.00092
F8 -0.00052 -0.00107 0.00095
F9 -0.00012 0.00000 0.00069
F10 -0.00025 0.00000 0.00064
F11 -0.00040 0.00111 -0.00010
F12 0.00040 0.00017 0.00088
F13 0.00286 0.00002 0.00120
F14 -0.00277 0.00001 0.00082
F15 0.00696 0.00327 -0.00674
F16 -0.00542 -0.00235 0.00232
F17 -0.00044 0.00003 -0.00239
F18 0.00011 0.00067 -0.00027
F19 0.00102 -0.00098 0.00184
F20 0.10398 0.03284 -0.07048
F21 -0.00091 0.00000 -0.00016
F22 -0.00073 0.00001 0.00066
F23 -0.00295 0.01314 0.00568
F24 0.00017 -0.00105 0.00104
F25 0.00095 0.00104 0.00185
F26 -0.00014 -0.00061 0.00091
Dy1 -0.00053 0.00046 -0.00136
Dy2 -0.00052 -0.00001 0.00028
Dy3 0.00028 -0.00001 0.00002
Dy4 0.00091 -0.00001 -0.00285
Dy5 0.00121 0.00000 -0.00091
Dy6 0.00173 0.00026 -0.00543
Au1 -0.00031 -0.00002 -0.00202
Au2 -0.10130 -0.04357 0.07027
Au3 -0.00103 -0.00016 -0.00207
Au4 0.00050 -0.00068 -0.00148
Au5 -0.00135 -0.00228 0.00197
Au6 0.00183 -0.00243 -0.00320
Au7 -0.00167 0.00047 0.00403
Au8 -0.00143 0.00114 0.00027

F20 moved by 0.00171 0.00000 0.01490
F1 0.00038 0.00108 0.00233
F2 -0.00003 -0.00004 0.00084
F3 -0.00002 -0.00224 0.00126
F4 0.00017 -0.00004 0.00204
F5 -0.00003 0.00077 0.00144
F6 -0.00003 -0.00077 0.00144
F7 -0.00073 0.00114 0.00227
F8 -0.00073 -0.00114 0.00227
F9 0.00002 0.00000 0.00229
F10 -0.00041 0.00000 0.00206
F11 -0.00002 0.00224 0.00126
F12 0.00017 0.00004 0.00204
F13 0.00314 0.00000 0.00194
F14 -0.00219 0.00000 0.00211
F15 0.00102 0.00552 -0.00340
F16 0.00102 -0.00552 -0.00340
F17 0.00007 0.00000 -0.00055
F18 -0.00003 0.00004 0.00084
F19 0.00034 -0.00123 0.00255
F20 0.10737 0.00000 -0.13067
F21 -0.00108 0.00000 0.00129
F22 -0.00060 0.00000 0.00180
F23 -0.00558 0.00000 0.00116
F24 0.00038 -0.00108 0.00233
F25 0.00034 0.00123 0.00255
F26 -0.00028 0.00000 -0.00162
Dy1 -0.00025 0.00000 -0.00156
Dy2 -0.00072 0.00000 -0.00330
Dy3 0.00003 0.00000 -0.00383
Dy4 0.00115 0.00000 -0.00698
Dy5 0.00148 0.00000 -0.00492
Dy6 0.00194 0.00000 -0.01169
Au1 -0.00112 0.00000 -0.00354
Au2 -0.09899 0.00000 0.11737
Au3 -0.00629 0.00000 -0.00257
Au4 -0.00235 0.00000 0.00029
Au5 -0.00419 -0.00782 0.00433
Au6 -0.00419 0.00782 0.00433
Au7 0.00050 0.00000 0.00629
Au8 0.01037 0.00000 0.00733

F20 moved by -0.00171 0.00000 -0.01490
F1 -0.00021 0.00098 -0.00141
F2 0.00022 -0.00230 -0.00190
F3 0.00077 0.00239 -0.00150
F4 0.00082 -0.00039 -0.00127
F5 -0.00066 0.00092 -0.00225
F6 -0.00066 -0.00092 -0.00225
F7 -0.00013 0.00061 -0.00176
F8 -0.00013 -0.00061 -0.00176
F9 -0.00032 0.00000 -0.00231
F10 0.00004 0.00000 -0.00203
F11 0.00077 -0.00239 -0.00150
F12 0.00082 0.00039 -0.00127
F13 0.00167 0.00000 -0.00041
F14 -0.00405 0.00000 -0.00175
F15 -0.00002 -0.00340 0.00103
F16 -0.00002 0.00340 0.00103
F17 -0.00086 0.00000 -0.00561
F18 0.00022 0.00230 -0.00190
F19 0.00163 -0.00098 0.00069
F20 -0.10906 0.00000 0.13190
F21 -0.00057 0.00000 -0.00293
F22 -0.00091 0.00000 -0.00106
F23 0.00030 0.00000 -0.00109
F24 -0.00021 -0.00098 -0.00141
F25 0.00163 0.00098 0.00069
F26 -0.00008 0.00000 0.00686
Dy1 -0.00066 0.00000 -0.00365
Dy2 -0.00016 0.00000 0.00713
Dy3 0.00076 0.00000 0.00688
Dy4 0.00040 0.00000 0.00506
Dy5 0.00073 0.00000 0.00674
Dy6 0.00022 0.00000 0.00872
Au1 0.00129 0.00000 0.00113
Au2 0.10583 0.00000 -0.11874
Au3 0.00312 0.00000 -0.00072
Au4 0.00299 0.00000 -0.00471
Au5 0.00413 0.00751 -0.00409
Au6 0.00413 -0.00751 -0.00409
Au7 -0.00354 0.00000 -0.00078
Au8 -0.01020 0.00000 -0.00369

F21 moved by 0.00812 0.01261 0.00000
F1 0.01017 0.00113 0.00552
F2 0.00025 -0.00104 -0.00109
F3 0.00029 0.00005 -0.00033
F4 0.00027 0.00504 -0.00539
F5 -0.00404 0.00591 0.00378
F6 0.00614 0.01089 -0.00750
F7 -0.00151 0.00240 -0.00483
F8 0.00314 -0.00121 0.00667
F9 -0.00038 -0.00071 0.00035
F10 -0.00041 0.00399 0.00075
F11 0.00036 -0.00013 -0.00042
F12 0.00037 0.00491 0.00754
F13 0.00238 -0.00001 0.00068
F14 -0.00311 0.00062 0.00022
F15 0.00051 0.00112 -0.00137
F16 0.00051 -0.00112 -0.00136
F17 -0.00069 -0.00059 -0.00314
F18 0.00002 0.00136 -0.00062
F19 0.00090 -0.00219 0.00105
F20 0.00204 0.00000 -0.00110
F21 -0.06824 -0.05450 0.01754
F22 -0.00078 0.00074 -0.00017
F23 -0.00283 -0.00001 0.00007
F24 0.02518 0.00958 -0.01007
F25 0.00111 0.00112 0.00134
F26 -0.00019 0.00002 0.00225
Dy1 -0.00050 -0.00025 -0.00170
Dy2 0.00533 0.01496 -0.00284
Dy3 0.00128 -0.00696 0.00215
Dy4 0.02285 0.02100 -0.00666
Dy5 0.00031 -0.01764 -0.00213
Dy6 0.00117 0.00202 -0.00059
Au1 0.00017 -0.00063 -0.00135
Au2 0.00068 0.00002 0.00126
Au3 -0.00149 0.00009 -0.00148
Au4 0.00038 0.00000 -0.00214
Au5 0.00006 0.00001 0.00015
Au6 0.00005 -0.00002 0.00015
Au7 -0.00156 0.00000 0.00302
Au8 -0.00017 0.00000 0.00181

F21 moved by -0.00812 -0.01261 0.00000
F1 -0.01058 0.00093 -0.00474
F2 -0.00006 -0.00129 0.00004
F3 0.00045 0.00011 0.00007
F4 0.00073 -0.00547 0.00604
F5 0.00333 -0.00425 -0.00458
F6 -0.00709 -0.01305 0.00700
F7 0.00064 -0.00060 0.00528
F8 -0.00404 -0.00048 -0.00592
F9 0.00009 0.00071 -0.00034
F10 0.00004 -0.00397 -0.00074
F11 0.00038 -0.00003 0.00015
F12 0.00064 -0.00451 -0.00692
F13 0.00243 0.00001 0.00085
F14 -0.00314 -0.00062 0.00011
F15 0.00054 0.00112 -0.00108
F16 0.00054 -0.00112 -0.00109
F17 -0.00014 0.00059 -0.00299
F18 0.00017 0.00097 -0.00043
F19 0.00109 0.00000 0.00221
F20 0.00188 0.00000 -0.00080
F21 0.06679 0.05446 -0.01972
F22 -0.00073 -0.00074 0.00093
F23 -0.00310 0.00000 0.00063
F24 -0.02411 -0.01130 0.01050
F25 0.00089 0.00105 0.00193
F26 -0.00016 -0.00002 0.00300
Dy1 -0.00043 0.00024 -0.00355
Dy2 -0.00621 -0.01501 0.00676
Dy3 -0.00051 0.00695 0.00086
Dy4 -0.02151 -0.02088 0.00548
Dy5 0.00189 0.01765 0.00407
Dy6 0.00103 -0.00200 -0.00250
Au1 0.00000 0.00064 -0.00104
Au2 0.00099 -0.00002 0.00052
Au3 -0.00146 -0.00010 -0.00188
Au4 0.00037 0.00000 -0.00228
Au5 0.00005 0.00001 0.00001
Au6 0.00005 0.00000 0.00001
Au7 -0.00156 0.00000 0.00254
Au8 -0.00016 0.00000 0.00162

F21 moved by 0.00171 0.00000 0.01490
F1 -0.00495 0.00979 -0.00980
F2 -0.00088 -0.00231 0.00323
F3 0.00128 0.00089 0.00380
F4 0.00339 -0.01186 0.00163
F5 -0.00385 0.01098 -0.00535
F6 -0.00385 -0.01098 -0.00535
F7 0.00341 -0.00881 0.01467
F8 0.00341 0.00881 0.01467
F9 -0.00050 0.00000 0.00482
F10 0.00093 0.00000 -0.00866
F11 0.00128 -0.00089 0.00380
F12 0.00339 0.01186 0.00163
F13 0.00295 0.00000 0.00223
F14 -0.00302 0.00000 -0.00012
F15 0.00075 0.00101 0.00075
F16 0.00075 -0.00101 0.00075
F17 -0.00335 0.00000 0.00243
F18 -0.00088 0.00231 0.00323
F19 0.00100 0.00170 0.00501
F20 0.00078 0.00000 0.00126
F21 0.01815 0.00000 -0.11541
F22 0.00024 0.00000 0.00366
F23 -0.00504 0.00000 0.00471
F24 -0.00495 -0.00979 -0.00980
F25 0.00100 -0.00170 0.00501
F26 -0.00009 0.00000 0.00782
Dy1 0.00014 0.00000 -0.01393
Dy2 -0.00475 0.00000 0.04860
Dy3 0.00153 0.00000 0.00134
Dy4 -0.00678 0.00000 0.04320
Dy5 -0.00197 0.00000 0.02766
Dy6 0.00029 0.00000 -0.01853
Au1 -0.00032 0.00000 -0.00318
Au2 0.00321 0.00000 -0.00462
Au3 -0.00143 0.00000 -0.00595
Au4 0.00032 0.00000 -0.00325
Au5 0.00006 -0.00007 -0.00094
Au6 0.00006 0.00007 -0.00094
Au7 -0.00156 0.00000 -0.00055
Au8 -0.00013 0.00000 0.00051

F21 moved by -0.00171 0.00000 -0.01490
F1 0.00505 -0.00774 0.01107
F2 0.00108 -0.00002 -0.00433
F3 -0.00055 -0.00074 -0.00412
F4 -0.00248 0.01170 -0.00084
F5 0.00315 -0.00935 0.00447
F6 0.00315 0.00935 0.00447
F7 -0.00407 0.01037 -0.01390
F8 -0.00407 -0.01037 -0.01390
F9 0.00019 0.00000 -0.00491
F10 -0.00131 0.00000 0.00873
F11 -0.00055 0.00074 -0.00412
F12 -0.00248 -0.01170 -0.00084
F13 0.00187 0.00000 -0.00072
F14 -0.00321 0.00000 0.00053
F15 0.00029 0.00123 -0.00323
F16 0.00029 -0.00123 -0.00323
F17 0.00266 0.00000 -0.00863
F18 0.00108 0.00002 -0.00433
F19 0.00098 -0.00399 -0.00182
F20 0.00316 0.00000 -0.00318
F21 -0.02181 0.00000 0.11751
F22 -0.00176 0.00000 -0.00297
F23 -0.00086 0.00000 -0.00408
F24 0.00505 0.00774 0.01107
F25 0.00098 0.00399 -0.00182
F26 -0.00026 0.00000 -0.00263
Dy1 -0.00107 0.00000 0.00885
Dy2 0.00520 0.00000 -0.04992
Dy3 -0.00069 0.00000 0.00187
Dy4 0.00871 0.00000 -0.04450
Dy5 0.00421 0.00000 -0.02617
Dy6 0.00192 0.00000 0.01560
Au1 0.00048 0.00000 0.00073
Au2 -0.00158 0.00000 0.00646
Au3 -0.00152 0.00000 0.00268
Au4 0.00042 0.00000 -0.00115
Au5 0.00005 0.00008 0.00112
Au6 0.00005 -0.00008 0.00112
Au7 -0.00156 0.00000 0.00615
Au8 -0.00021 0.00000 0.00294

F22 moved by 0.00812 0.01261 0.00000
F1 0.00000 0.00123 0.00054
F2 0.02520 0.00945 0.01001
F3 0.00024 0.00477 -0.00729
F4 0.00048 -0.00026 0.00066
F5 -0.00143 0.00237 0.00469
F6 0.00323 -0.00118 -0.00681
F7 -0.00413 0.00595 -0.00392
F8 0.00605 0.01086 0.00736
F9 -0.00037 0.00399 -0.00074
F10 -0.00042 -0.00071 -0.00034
F11 0.00014 0.00517 0.00563
F12 0.00041 0.00018 0.00058
F13 0.00248 0.00000 0.00091
F14 -0.00299 0.00000 0.00045
F15 0.00063 0.00114 -0.00095
F16 0.00043 -0.00221 -0.00066
F17 -0.00041 0.00002 -0.00271
F18 0.01019 0.00127 -0.00559
F19 0.00098 -0.00110 0.00175
F20 0.00194 -0.00001 -0.00087
F21 -0.00085 0.00074 -0.00028
F22 -0.06815 -0.05451 -0.01802
F23 -0.00295 0.00062 0.00029
F24 0.00024 -0.00090 0.00102
F25 0.00098 0.00110 0.00176
F26 -0.00047 -0.00059 0.00268
Dy1 0.00531 0.01496 0.00216
Dy2 -0.00047 -0.00025 0.00100
Dy3 0.02247 0.02100 0.00723
Dy4 0.00166 -0.00696 -0.00159
Dy5 0.00117 0.00202 -0.00003
Dy6 0.00031 -0.01764 0.00152
Au1 -0.00006 0.00002 -0.00156
Au2 0.00092 -0.00063 0.00105
Au3 -0.00148 0.00000 -0.00190
Au4 0.00037 0.00000 -0.00230
Au5 0.00005 0.00000 0.00001
Au6 0.00006 -0.00001 0.00001
Au7 -0.00158 0.00009 0.00259
Au8 -0.00016 0.00000 0.00165

F22 moved by -0.00812 -0.01261 0.00000
F1 0.00016 0.00083 0.00035
F2 -0.02409 -0.01144 -0.01058
F3 0.00051 -0.00465 0.00717
F4 0.00050 -0.00017 0.00009
F5 0.00072 -0.00063 -0.00542
F6 -0.00396 -0.00044 0.00578
F7 0.00325 -0.00422 0.00444
F8 -0.00718 -0.01308 -0.00714
F9 0.00008 -0.00397 0.00074
F10 0.00005 0.00071 0.00034
F11 0.00061 -0.00533 -0.00580
F12 0.00057 0.00024 0.00017
F13 0.00232 0.00000 0.00061
F14 -0.00326 0.00000 -0.00012
F15 0.00041 0.00107 -0.00154
F16 0.00062 -0.00001 -0.00182
F17 -0.00039 -0.00002 -0.00347
F18 -0.01057 0.00107 0.00466
F19 0.00101 -0.00110 0.00148
F20 0.00199 0.00001 -0.00104
F21 -0.00080 -0.00074 -0.00137
F22 0.06685 0.05446 0.01931
F23 -0.00298 -0.00062 0.00040
F24 -0.00007 -0.00115 -0.00011
F25 0.00101 0.00110 0.00147
F26 0.00008 0.00059 0.00253
Dy1 -0.00624 -0.01501 -0.00746
Dy2 -0.00041 0.00024 0.00286
Dy3 -0.02188 -0.02088 -0.00493
Dy4 -0.00013 0.00695 -0.00030
Dy5 0.00103 -0.00200 0.00189
Dy6 0.00189 0.01765 -0.00469
Au1 0.00025 -0.00002 -0.00082
Au2 0.00075 0.00064 0.00073
Au3 -0.00148 0.00000 -0.00142
Au4 0.00038 0.00000 -0.00211
Au5 0.00006 0.00002 0.00015
Au6 0.00005 -0.00001 0.00016
Au7 -0.00154 -0.00009 0.00300
Au8 -0.00017 0.00000 0.00179

F22 moved by 0.00171 0.00000 0.01490
F1 0.00108 -0.00010 0.00440
F2 0.01260 0.00983 -0.01004
F3 -0.00269 -0.01195 0.00075
F4 -0.00045 0.00061 0.00446
F5 -0.00346 0.01075 0.01353
F6 -0.00346 -0.01075 0.01353
F7 0.00367 -0.01074 -0.00398
F8 0.00367 0.01074 -0.00398
F9 -0.00136 0.00000 -0.00904
F10 0.00005 0.00000 0.00478
F11 -0.00269 0.01195 0.00075
F12 -0.00045 -0.00061 0.00446
F13 0.00363 0.00000 0.00305
F14 -0.00097 0.00000 0.00471
F15 0.00051 0.00426 0.00240
F16 0.00051 -0.00426 0.00240
F17 -0.00049 0.00000 0.00234
F18 0.01260 -0.00983 -0.01004
F19 0.00076 -0.00121 0.00368
F20 0.00141 0.00000 0.00056
F21 -0.00184 0.00000 0.00276
F22 -0.04984 0.00000 -0.12626
F23 -0.00304 0.00000 -0.00004
F24 0.00108 0.00010 0.00440
F25 0.00076 0.00121 0.00368
F26 0.00276 0.00000 0.00820
Dy1 0.00764 0.00000 0.05168
Dy2 -0.00106 0.00000 -0.00994
Dy3 0.01708 0.00000 0.04758
Dy4 0.00006 0.00000 -0.00159
Dy5 0.00196 0.00000 -0.01663
Dy6 0.00387 0.00000 0.02687
Au1 -0.00238 0.00000 -0.00693
Au2 0.00126 0.00000 -0.00096
Au3 -0.00148 0.00000 -0.00514
Au4 0.00033 0.00000 -0.00347
Au5 0.00005 -0.00007 -0.00098
Au6 0.00005 0.00007 -0.00098
Au7 -0.00162 0.00000 -0.00164
Au8 -0.00011 0.00000 0.00063

F22 moved by -0.00171 0.00000 -0.01490
F1 -0.00091 0.00216 -0.00344
F2 -0.01220 -0.01207 0.00865
F3 0.00334 0.01184 -0.00108
F4 0.00143 -0.00103 -0.00366
F5 0.00295 -0.00922 -0.01451
F6 0.00295 0.00922 -0.01451
F7 -0.00457 0.01250 0.00455
F8 -0.00457 -0.01250 0.00455
F9 0.00106 0.00000 0.00898
F10 -0.00044 0.00000 -0.00467
F11 0.00334 -0.01184 -0.00108
F12 0.00143 0.00103 -0.00366
F13 0.00119 0.00000 -0.00151
F14 -0.00525 0.00000 -0.00432
F15 0.00052 -0.00192 -0.00479
F16 0.00052 0.00192 -0.00479
F17 -0.00031 0.00000 -0.00844
F18 -0.01220 0.01207 0.00865
F19 0.00123 -0.00099 -0.00042
F20 0.00251 0.00000 -0.00246
F21 0.00018 0.00000 -0.00433
F22 0.04712 0.00000 0.12252
F23 -0.00286 0.00000 0.00066
F24 -0.00091 -0.00216 -0.00344
F25 0.00123 0.00099 -0.00042
F26 -0.00301 0.00000 -0.00292
Dy1 -0.00717 0.00000 -0.05102
Dy2 0.00017 0.00000 0.01362
Dy3 -0.01715 0.00000 -0.04525
Dy4 0.00152 0.00000 -0.00050
Dy5 0.00026 0.00000 0.01832
Dy6 -0.00163 0.00000 -0.02959
Au1 0.00253 0.00000 0.00446
Au2 0.00038 0.00000 0.00282
Au3 -0.00147 0.00000 0.00177
Au4 0.00041 0.00000 -0.00096
Au5 0.00006 0.00009 0.00114
Au6 0.00006 -0.00009 0.00114
Au7 -0.00151 0.00000 0.00714
Au8 -0.00022 0.00000 0.00279

F23 moved by 0.00812 0.01261 0.00000
F1 -0.00007 0.00099 -0.00053
F2 -0.00007 0.00094 0.00326
F3 0.01071 0.00571 -0.00522
F4 0.00066 -0.00030 -0.00048
F5 -0.00045 0.00100 -0.00131
F6 -0.00052 -0.00094 -0.00129
F7 -0.00038 -0.00040 -0.00153
F8 -0.00021 -0.00018 -0.00127
F9 -0.00017 -0.00036 -0.00092
F10 -0.00009 -0.00003 -0.00101
F11 0.00940 -0.00020 0.00383
F12 0.00066 0.00030 -0.00048
F13 0.00205 -0.00001 0.00022
F14 -0.00358 0.00000 -0.00079
F15 0.00507 0.00151 -0.00379
F16 -0.00523 -0.00394 0.00527
F17 -0.00041 -0.00001 -0.00434
F18 -0.00015 0.00554 -0.00452
F19 0.00107 -0.00108 0.00117
F20 0.00192 -0.01313 -0.00235
F21 -0.00069 0.00000 -0.00196
F22 -0.00074 0.00062 0.00032
F23 -0.12310 -0.03197 0.07683
F24 -0.00007 -0.00100 -0.00053
F25 0.00106 0.00108 0.00117
F26 -0.00027 0.00299 0.00524
Dy1 -0.00018 -0.00958 -0.00648
Dy2 -0.00030 0.00000 0.00472
Dy3 0.00067 -0.00138 0.00347
Dy4 0.00039 0.00007 0.00234
Dy5 0.00091 -0.00001 0.00393
Dy6 0.00148 0.00576 -0.00031
Au1 0.00062 -0.00001 0.00004
Au2 0.10277 0.03925 -0.07172
Au3 -0.00132 0.00001 -0.00083
Au4 0.00052 -0.00001 -0.00237
Au5 0.00008 0.00016 -0.00012
Au6 0.00013 -0.00012 0.00012
Au7 -0.00190 -0.00133 0.00022
Au8 -0.00028 0.00003 0.00204

F23 moved by -0.00812 -0.01261 0.00000
F1 0.00024 0.00107 0.00146
F2 0.00027 -0.00326 -0.00436
F3 -0.00957 -0.00549 0.00472
F4 0.00032 -0.00012 0.00125
F5 -0.00023 0.00069 0.00052
F6 -0.00017 -0.00075 0.00050
F7 -0.00049 0.00215 0.00205
F8 -0.00065 -0.00159 0.00181
F9 -0.00014 0.00037 0.00093
F10 -0.00029 0.00003 0.00106
F11 -0.00903 -0.00002 -0.00423
F12 0.00032 0.00012 0.00125
F13 0.00276 0.00001 0.00131
F14 -0.00266 0.00000 0.00115
F15 -0.00426 0.00061 0.00155
F16 0.00625 0.00183 -0.00778
F17 -0.00040 0.00001 -0.00180
F18 0.00034 -0.00319 0.00339
F19 0.00092 -0.00113 0.00209
F20 0.00167 0.01341 0.00089
F21 -0.00096 0.00000 0.00035
F22 -0.00077 -0.00062 0.00042
F23 0.11956 0.03109 -0.07857
F24 0.00024 -0.00106 0.00147
F25 0.00092 0.00113 0.00209
F26 -0.00006 -0.00296 -0.00004
Dy1 -0.00071 0.00963 0.00142
Dy2 -0.00058 0.00000 -0.00093
Dy3 0.00012 0.00139 -0.00046
Dy4 0.00116 -0.00007 -0.00432
Dy5 0.00130 0.00001 -0.00214
Dy6 0.00075 -0.00578 -0.00268
Au1 -0.00045 0.00001 -0.00246
Au2 -0.10302 -0.03873 0.07564
Au3 -0.00163 -0.00001 -0.00250
Au4 0.00022 0.00001 -0.00204
Au5 0.00003 -0.00014 0.00027
Au6 -0.00002 0.00009 0.00002
Au7 -0.00123 0.00131 0.00533
Au8 -0.00005 -0.00003 0.00139

F23 moved by 0.00171 0.00000 0.01490
F1 0.00065 0.00118 0.00412
F2 0.00122 0.00593 0.00173
F3 -0.00297 -0.00935 -0.00452
F4 -0.00013 0.00011 0.00353
F5 0.00021 0.00036 0.00292
F6 0.00021 -0.00036 0.00292
F7 -0.00077 0.00366 0.00555
F8 -0.00077 -0.00366 0.00555
F9 -0.00093 0.00000 0.00451
F10 -0.00059 0.00000 0.00381
F11 -0.00297 0.00935 -0.00452
F12 -0.00013 -0.00011 0.00353
F13 0.00352 0.00000 0.00270
F14 -0.00145 0.00000 0.00371
F15 0.00105 -0.00471 -0.00585
F16 0.00105 0.00471 -0.00585
F17 -0.00045 0.00000 0.00147
F18 0.00122 -0.00593 0.00173
F19 0.00075 -0.00118 0.00331
F20 -0.00839 0.00000 0.00124
F21 -0.00131 0.00000 0.00337
F22 -0.00086 0.00000 0.00004
F23 0.11637 0.00000 -0.16158
F24 0.00065 -0.00118 0.00412
F25 0.00075 0.00118 0.00331
F26 0.00010 0.00000 -0.00733
Dy1 -0.00190 0.00000 0.01769
Dy2 -0.00094 0.00000 -0.00840
Dy3 -0.00039 0.00000 -0.00618
Dy4 0.00178 0.00000 -0.01339
Dy5 0.00183 0.00000 -0.01014
Dy6 -0.00109 0.00000 0.01420
Au1 -0.00189 0.00000 -0.00577
Au2 -0.10080 0.00000 0.13839
Au3 -0.00201 0.00000 -0.00460
Au4 -0.00016 0.00000 -0.00236
Au5 0.00011 0.00013 -0.00095
Au6 0.00011 -0.00013 -0.00095
Au7 -0.00078 0.00000 0.00904
Au8 0.00015 0.00000 -0.00008

F23 moved by -0.00171 0.00000 -0.01490
F1 -0.00049 0.00087 -0.00325
F2 -0.00105 -0.00844 -0.00282
F3 0.00376 0.00967 0.00446
F4 0.00112 -0.00054 -0.00281
F5 -0.00091 0.00134 -0.00376
F6 -0.00091 -0.00134 -0.00376
F7 -0.00009 -0.00200 -0.00513
F8 -0.00009 0.00200 -0.00513
F9 0.00068 0.00000 -0.00460
F10 0.00022 0.00000 -0.00382
F11 0.00376 -0.00967 0.00446
F12 0.00112 0.00054 -0.00281
F13 0.00127 0.00000 -0.00121
F14 -0.00481 0.00000 -0.00341
F15 0.00004 0.00698 0.00341
F16 0.00004 -0.00698 0.00341
F17 -0.00035 0.00000 -0.00770
F18 -0.00105 0.00844 -0.00282
F19 0.00124 -0.00102 -0.00009
F20 0.01183 0.00000 -0.00267
F21 -0.00033 0.00000 -0.00506
F22 -0.00065 0.00000 0.00073
F23 -0.11771 0.00000 0.16127
F24 -0.00049 -0.00087 -0.00325
F25 0.00124 0.00102 -0.00009
F26 -0.00046 0.00000 0.01265
Dy1 0.00099 0.00000 -0.02321
Dy2 0.00007 0.00000 0.01236
Dy3 0.00120 0.00000 0.00927
Dy4 -0.00025 0.00000 0.01165
Dy5 0.00037 0.00000 0.01211
Dy6 0.00417 0.00000 -0.01958
Au1 0.00210 0.00000 0.00343
Au2 0.09730 0.00000 -0.13373
Au3 -0.00095 0.00000 0.00132
Au4 0.00090 0.00000 -0.00204
Au5 0.00000 -0.00011 0.00111
Au6 0.00000 0.00011 0.00111
Au7 -0.00235 0.00000 -0.00351
Au8 -0.00048 0.00000 0.00351

F26 moved by 0.00812 0.01261 0.00000
F1 0.00009 0.00102 0.00049
F2 -0.00103 -0.00017 -0.00554
F3 -0.00207 0.00346 0.00288
F4 0.00049 -0.00020 0.00042
F5 -0.00036 0.00089 -0.00027
F6 -0.00031 -0.00096 -0.00034
F7 -0.00034 0.00087 -0.00002
F8 -0.00056 -0.00057 0.00043
F9 -0.00012 0.00068 -0.00032
F10 -0.00020 0.00000 0.00010
F11 0.00615 0.00724 -0.00751
F12 0.00048 0.00019 0.00044
F13 0.00244 -0.00003 0.00051
F14 -0.00313 -0.00001 0.00019
F15 0.00686 0.00619 0.00303
F16 0.01155 0.00715 -0.00758
F17 -0.00040 0.00018 -0.00300
F18 0.00273 0.00141 0.00670
F19 0.00103 -0.00118 0.00173
F20 0.00192 0.00060 -0.00099
F21 -0.00084 0.00002 -0.00078
F22 -0.00103 -0.00060 0.00195
F23 -0.00308 0.00296 0.00051
F24 0.00009 -0.00100 0.00051
F25 0.00105 0.00104 0.00156
F26 -0.04388 -0.03568 0.00547
Dy1 0.01854 0.01855 -0.00028
Dy2 -0.00045 -0.00004 0.00175
Dy3 0.00040 0.00185 0.00125
Dy4 0.00079 -0.00021 -0.00094
Dy5 0.00112 0.00004 0.00073
Dy6 0.00193 -0.00636 -0.00091
Au1 0.00019 0.00014 -0.00120
Au2 0.00198 -0.01043 0.00025
Au3 -0.00131 -0.00087 -0.00175
Au4 0.00269 -0.00071 -0.00227
Au5 -0.00022 0.00148 0.00177
Au6 -0.00046 0.00129 -0.00146
Au7 -0.00185 0.00174 0.00075
Au8 -0.00086 -0.00001 0.00173

F26 moved by -0.00812 -0.01261 0.00000
F1 0.00007 0.00104 0.00041
F2 0.00124 -0.00220 0.00453
F3 0.00279 -0.00328 -0.00314
F4 0.00050 -0.00023 0.00033
F5 -0.00033 0.00080 -0.00055
F6 -0.00039 -0.00073 -0.00047
F7 -0.00053 0.00088 0.00053
F8 -0.00030 -0.00119 0.00007
F9 -0.00018 -0.00068 0.00028
F10 -0.00018 0.00000 -0.00009
F11 -0.00521 -0.00704 0.00699
F12 0.00051 0.00023 0.00031
F13 0.00237 0.00002 0.00100
F14 -0.00312 0.00001 0.00014
F15 -0.00544 -0.00388 -0.00536
F16 -0.01100 -0.00959 0.00540
F17 -0.00041 -0.00018 -0.00317
F18 -0.00250 0.00088 -0.00795
F19 0.00096 -0.00103 0.00151
F20 0.00199 -0.00061 -0.00089
F21 -0.00081 -0.00002 -0.00087
F22 -0.00048 0.00059 -0.00126
F23 -0.00287 -0.00299 0.00019
F24 0.00007 -0.00106 0.00039
F25 0.00094 0.00117 0.00167
F26 0.04351 0.03549 0.00104
Dy1 -0.01960 -0.01852 -0.00553
Dy2 -0.00043 0.00004 0.00211
Dy3 0.00040 -0.00187 0.00183
Dy4 0.00076 0.00021 -0.00094
Dy5 0.00109 -0.00004 0.00115
Dy6 0.00030 0.00635 -0.00210
Au1 0.00000 -0.00014 -0.00118
Au2 -0.00029 0.01047 0.00150
Au3 -0.00164 0.00087 -0.00157
Au4 -0.00196 0.00071 -0.00217
Au5 0.00034 -0.00143 -0.00162
Au6 0.00055 -0.00134 0.00161
Au7 -0.00124 -0.00172 0.00418
Au8 0.00053 0.00001 0.00170

F26 moved by 0.00171 0.00000 0.01490
F1 0.00087 0.00105 0.00526
F2 0.00280 -0.01180 0.01612
F3 -0.00230 0.01179 -0.00341
F4 -0.00036 0.00025 0.00464
F5 0.00065 0.00117 0.00466
F6 0.00065 -0.00117 0.00466
F7 -0.00166 -0.00049 0.00462
F8 -0.00166 0.00049 0.00462
F9 0.00097 0.00000 0.00383
F10 -0.00084 0.00000 0.00565
F11 -0.00230 -0.01179 -0.00341
F12 -0.00036 -0.00025 0.00464
F13 0.00368 0.00000 0.00339
F14 -0.00078 0.00000 0.00506
F15 -0.00001 0.00847 -0.00923
F16 -0.00001 -0.00847 -0.00923
F17 -0.00056 0.00000 0.00261
F18 0.00280 0.01180 0.01612
F19 0.00083 -0.00100 0.00380
F20 0.00509 0.00000 -0.00560
F21 -0.00152 0.00000 0.00452
F22 -0.00068 0.00000 0.00630
F23 0.00190 0.00000 -0.01022
F24 0.00087 -0.00105 0.00526
F25 0.00083 0.00100 0.00380
F26 -0.00470 0.00000 -0.13866
Dy1 0.00328 0.00000 0.02685
Dy2 -0.00112 0.00000 -0.01173
Dy3 -0.00027 0.00000 -0.01755
Dy4 0.00171 0.00000 -0.01525
Dy5 0.00206 0.00000 -0.01448
Dy6 0.00168 0.00000 -0.00091
Au1 -0.00268 0.00000 -0.00741
Au2 -0.00541 0.00000 0.01789
Au3 -0.00082 0.00000 -0.00525
Au4 0.00259 0.00000 0.00028
Au5 -0.00034 -0.00306 0.00090
Au6 -0.00034 0.00306 0.00090
Au7 -0.00352 0.00000 0.09397
Au8 -0.00104 0.00000 0.00202

F26 moved by -0.00171 0.00000 -0.01490
F1 -0.00070 0.00102 -0.00430
F2 -0.00280 0.00972 -0.01753
F3 0.00304 -0.01159 0.00322
F4 0.00134 -0.00067 -0.00384
F5 -0.00134 0.00052 -0.00542
F6 -0.00134 -0.00052 -0.00542
F7 0.00080 0.00225 -0.00406
F8 0.00080 -0.00225 -0.00406
F9 -0.00127 0.00000 -0.00380
F10 0.00046 0.00000 -0.00557
F11 0.00304 0.01159 0.00322
F12 0.00134 0.00067 -0.00384
F13 0.00113 0.00000 -0.00185
F14 -0.00544 0.00000 -0.00466
F15 0.00112 -0.00625 0.00655
F16 0.00112 0.00625 0.00655
F17 -0.00025 0.00000 -0.00872
F18 -0.00280 -0.00972 -0.01753
F19 0.00116 -0.00119 -0.00054
F20 -0.00114 0.00000 0.00362
F21 -0.00014 0.00000 -0.00611
F22 -0.00083 0.00000 -0.00547
F23 -0.00774 0.00000 0.01081
F24 -0.00070 -0.00102 -0.00430
F25 0.00116 0.00119 -0.00054
F26 0.00556 0.00000 0.13798
Dy1 -0.00482 0.00000 -0.03291
Dy2 0.00023 0.00000 0.01543
Dy3 0.00105 0.00000 0.02048
Dy4 -0.00015 0.00000 0.01319
Dy5 0.00016 0.00000 0.01617
Dy6 0.00046 0.00000 -0.00229
Au1 0.00283 0.00000 0.00496
Au2 0.00698 0.00000 -0.01598
Au3 -0.00212 0.00000 0.00190
Au4 -0.00177 0.00000 -0.00455
Au5 0.00043 0.00304 -0.00064
Au6 0.00043 -0.00304 -0.00064
Au7 0.00004 0.00000 -0.08095
Au8 0.00067 0.00000 0.00143

Dy1 moved by 0.00812 0.01261 0.00000
F1 0.00012 0.00098 0.00080
F2 0.02570 0.02975 -0.01315
F3 0.02786 0.07521 0.00617
F4 0.00044 -0.00017 0.00064
F5 0.00038 0.00128 -0.00078
F6 -0.00022 -0.00012 0.00003
F7 -0.00236 -0.00157 0.00399
F8 -0.00047 -0.00241 -0.00171
F9 0.00079 -0.00796 -0.00052
F10 -0.00046 0.00003 0.00077
F11 -0.01258 0.04240 -0.00562
F12 0.00046 0.00019 0.00065
F13 0.00249 0.00001 0.00092
F14 -0.00299 0.00000 0.00046
F15 0.00137 -0.00078 -0.00391
F16 0.00276 -0.00277 0.00324
F17 -0.00041 -0.00004 -0.00271
F18 -0.00442 0.01438 -0.00907
F19 0.00098 -0.00109 0.00174
F20 0.00204 -0.00045 -0.00088
F21 -0.00086 -0.00025 -0.00048
F22 0.00500 0.01498 0.00367
F23 -0.00263 -0.00963 -0.00059
F24 0.00012 -0.00108 0.00069
F25 0.00097 0.00113 0.00178
F26 0.01899 0.01851 0.00305
Dy1 -0.07831 -0.25826 0.01602
Dy2 -0.00048 0.00007 0.00107
Dy3 0.00414 -0.02398 -0.00736
Dy4 0.00101 0.00281 -0.00180
Dy5 0.00115 -0.00047 0.00011
Dy6 0.01200 0.07640 0.00387
Au1 -0.00008 -0.00002 -0.00158
Au2 -0.00175 0.03993 -0.00031
Au3 -0.00150 0.00016 -0.00190
Au4 0.00035 -0.00022 -0.00228
Au5 0.00011 0.00011 -0.00011
Au6 0.00001 0.00008 0.00011
Au7 0.00041 -0.00697 0.00336
Au8 -0.00011 -0.00017 0.00163

Dy1 moved by -0.00812 -0.01261 0.00000
F1 0.00005 0.00108 0.00012
F2 -0.02296 -0.02980 0.00964
F3 -0.03000 -0.08401 -0.00750
F4 0.00055 -0.00026 0.00012
F5 -0.00107 0.00038 -0.00005
F6 -0.00048 -0.00152 -0.00085
F7 0.00148 0.00340 -0.00342
F8 -0.00037 0.00058 0.00224
F9 -0.00109 0.00796 0.00066
F10 0.00008 -0.00003 -0.00075
F11 0.01151 -0.03905 0.00482
F12 0.00053 0.00024 0.00011
F13 0.00232 -0.00001 0.00060
F14 -0.00326 0.00000 -0.00012
F15 -0.00033 0.00338 0.00186
F16 -0.00175 0.00010 -0.00539
F17 -0.00039 0.00004 -0.00345
F18 0.00492 -0.01232 0.00797
F19 0.00101 -0.00112 0.00150
F20 0.00190 0.00046 -0.00108
F21 -0.00079 0.00025 -0.00114
F22 -0.00655 -0.01499 -0.00307
F23 -0.00316 0.00958 0.00104
F24 0.00005 -0.00098 0.00023
F25 0.00102 0.00108 0.00147
F26 -0.01916 -0.01856 0.00301
Dy1 0.07927 0.26222 -0.01844
Dy2 -0.00040 -0.00007 0.00274
Dy3 -0.00337 0.02383 0.01050
Dy4 0.00053 -0.00280 -0.00022
Dy5 0.00106 0.00047 0.00174
Dy6 -0.00993 -0.07654 -0.00746
Au1 0.00026 0.00002 -0.00082
Au2 0.00328 -0.04001 0.00267
Au3 -0.00145 -0.00016 -0.00143
Au4 0.00039 0.00022 -0.00214
Au5 0.00000 -0.00010 0.00028
Au6 0.00010 -0.00009 0.00006
Au7 -0.00354 0.00698 0.00212
Au8 -0.00022 0.00017 0.00181

Dy1 moved by 0.00171 0.00000 0.01490
F1 -0.00180 0.00160 -0.01019
F2 -0.02139 -0.00794 0.03685
F3 0.01331 0.02284 0.03299
F4 0.00250 -0.00156 -0.00936
F5 -0.00264 -0.00251 -0.01366
F6 -0.00264 0.00251 -0.01366
F7 0.00036 0.00928 -0.00463
F8 0.00036 -0.00928 -0.00463
F9 -0.00112 0.00000 0.00046
F10 0.00116 0.00000 -0.01355
F11 0.01331 -0.02284 0.03299
F12 0.00250 0.00156 -0.00936
F13 -0.00057 0.00000 -0.00477
F14 -0.00825 0.00000 -0.01070
F15 0.00192 -0.00343 0.01300
F16 0.00192 0.00343 0.01300
F17 -0.00007 0.00000 -0.01651
F18 -0.02139 0.00794 0.03685
F19 0.00151 -0.00088 -0.00348
F20 -0.00029 0.00000 0.00040
F21 0.00087 0.00000 -0.01232
F22 0.00854 0.00000 0.04833
F23 -0.01015 0.00000 0.02146
F24 -0.00180 -0.00160 -0.01019
F25 0.00151 0.00088 -0.00348
F26 0.00914 0.00000 0.03229
Dy1 0.01327 0.00000 -0.26508
Dy2 0.00108 0.00000 0.03257
Dy3 -0.00281 0.00000 0.05702
Dy4 -0.00096 0.00000 0.02596
Dy5 -0.00109 0.00000 0.03705
Dy6 -0.00512 0.00000 -0.04153
Au1 0.00606 0.00000 0.01276
Au2 0.00409 0.00000 -0.02522
Au3 -0.00179 0.00000 0.00693
Au4 0.00020 0.00000 0.00239
Au5 0.00007 0.00021 0.00251
Au6 0.00007 -0.00021 0.00251
Au7 0.00020 0.00000 0.02021
Au8 -0.00005 0.00000 0.00380

Dy1 moved by -0.00171 0.00000 -0.01490
F1 0.00197 0.00045 0.01114
F2 0.02277 0.00643 -0.03868
F3 -0.01240 -0.02255 -0.03285
F4 -0.00152 0.00115 0.01016
F5 0.00196 0.00425 0.01293
F6 0.00196 -0.00425 0.01293
F7 -0.00120 -0.00763 0.00507
F8 -0.00120 0.00763 0.00507
F9 0.00081 0.00000 -0.00063
F10 -0.00153 0.00000 0.01364
F11 -0.01240 0.02255 -0.03285
F12 -0.00152 -0.00115 0.01016
F13 0.00537 0.00000 0.00629
F14 0.00205 0.00000 0.01112
F15 -0.00084 0.00645 -0.01402
F16 -0.00084 -0.00645 -0.01402
F17 -0.00073 0.00000 0.01041
F18 0.02277 -0.00643 -0.03868
F19 0.00048 -0.00129 0.00674
F20 0.00416 0.00000 -0.00225
F21 -0.00253 0.00000 0.01071
F22 -0.01158 0.00000 -0.05377
F23 0.00425 0.00000 -0.02076
F24 0.00197 -0.00045 0.01114
F25 0.00048 0.00129 0.00674
F26 -0.00854 0.00000 -0.02637
Dy1 -0.01677 0.00000 0.26338
Dy2 -0.00196 0.00000 -0.02885
Dy3 0.00380 0.00000 -0.05447
Dy4 0.00250 0.00000 -0.02787
Dy5 0.00330 0.00000 -0.03536
Dy6 0.00744 0.00000 0.03910
Au1 -0.00591 0.00000 -0.01520
Au2 -0.00244 0.00000 0.02672
Au3 -0.00117 0.00000 -0.01028
Au4 0.00054 0.00000 -0.00679
Au5 0.00004 -0.00020 -0.00235
Au6 0.00004 0.00020 -0.00235
Au7 -0.00326 0.00000 -0.01466
Au8 -0.00029 0.00000 -0.00037

Dy2 moved by 0.00812 0.01261 0.00000
F1 -0.00444 0.01425 0.00900
F2 0.00013 -0.00122 -0.00076
F3 0.00033 0.00005 -0.00041
F4 -0.01246 0.04226 0.00586
F5 -0.00227 -0.00161 -0.00413
F6 -0.00038 -0.00238 0.00157
F7 0.00029 0.00131 0.00064
F8 -0.00030 -0.00015 -0.00017
F9 -0.00042 0.00003 -0.00077
F10 0.00074 -0.00796 0.00052
F11 0.00031 -0.00003 -0.00039
F12 0.02799 0.07534 -0.00591
F13 0.00248 -0.00046 0.00068
F14 -0.00279 -0.00963 0.00110
F15 0.00050 0.00115 -0.00139
F16 0.00050 -0.00111 -0.00135
F17 0.01876 0.01851 -0.00350
F18 0.00013 0.00112 -0.00087
F19 0.00322 -0.00275 -0.00285
F20 0.00205 0.00001 -0.00112
F21 0.00493 0.01498 -0.00411
F22 -0.00079 -0.00025 0.00003
F23 -0.00282 0.00000 0.00005
F24 0.02568 0.02989 0.01309
F25 0.00185 -0.00080 0.00431
F26 -0.00019 -0.00004 0.00225
Dy1 -0.00050 0.00007 -0.00176
Dy2 -0.07829 -0.25824 -0.01675
Dy3 0.00063 0.00281 0.00236
Dy4 0.00451 -0.02398 0.00792
Dy5 0.01200 0.07640 -0.00448
Dy6 0.00115 -0.00047 -0.00072
Au1 -0.00249 0.03993 0.00000
Au2 0.00066 -0.00002 0.00127
Au3 0.00050 -0.00697 -0.00224
Au4 0.00043 -0.00017 -0.00212
Au5 0.00001 0.00010 0.00005
Au6 0.00011 0.00009 0.00027
Au7 -0.00158 0.00016 0.00301
Au8 -0.00019 -0.00022 0.00180

Dy2 moved by -0.00812 -0.01261 0.00000
F1 0.00492 -0.01246 -0.00804
F2 0.00006 -0.00112 -0.00030
F3 0.00040 0.00010 0.00013
F4 0.01163 -0.03917 -0.00457
F5 0.00156 0.00337 0.00328
F6 -0.00028 0.00061 -0.00238
F7 -0.00116 0.00041 -0.00010
F8 -0.00056 -0.00156 0.00071
F9 0.00012 -0.00003 0.00076
F10 -0.00113 0.00796 -0.00065
F11 0.00042 -0.00013 0.00012
F12 -0.02988 -0.08386 0.00773
F13 0.00234 0.00045 0.00088
F14 -0.00332 0.00958 -0.00053
F15 0.00054 0.00109 -0.00108
F16 0.00054 -0.00113 -0.00111
F17 -0.01939 -0.01856 -0.00348
F18 0.00006 0.00122 -0.00019
F19 -0.00126 0.00012 0.00579
F20 0.00188 -0.00001 -0.00079
F21 -0.00662 -0.01499 0.00261
F22 -0.00072 0.00024 0.00070
F23 -0.00310 0.00000 0.00063
F24 -0.02297 -0.02967 -0.00972
F25 0.00014 0.00337 -0.00148
F26 -0.00017 0.00004 0.00299
Dy1 -0.00043 -0.00008 -0.00344
Dy2 0.07929 0.26220 0.01780
Dy3 0.00016 -0.00280 0.00078
Dy4 -0.00299 0.02383 -0.00995
Dy5 -0.00994 -0.07654 0.00684
Dy6 0.00106 0.00046 -0.00235
Au1 0.00254 -0.04001 -0.00297
Au2 0.00100 0.00002 0.00052
Au3 -0.00346 0.00697 -0.00101
Au4 0.00032 0.00017 -0.00230
Au5 0.00009 -0.00008 0.00010
Au6 0.00000 -0.00012 -0.00012
Au7 -0.00154 -0.00016 0.00255
Au8 -0.00015 0.00022 0.00165

Dy2 moved by 0.00171 0.00000 0.01490
F1 0.02723 -0.01039 0.04315
F2 0.00200 -0.00059 -0.01133
F3 -0.00167 -0.00130 -0.01003
F4 -0.00871 0.01412 0.03283
F5 -0.00153 -0.00787 -0.00558
F6 -0.00153 0.00787 -0.00558
F7 0.00206 0.00422 -0.01308
F8 0.00206 -0.00422 -0.01308
F9 -0.00160 0.00000 -0.01396
F10 0.00117 0.00000 0.00088
F11 -0.00167 0.00130 -0.01003
F12 -0.00871 -0.01412 0.03283
F13 0.00463 0.00000 0.00201
F14 0.00419 0.00000 0.02162
F15 0.00000 0.00131 -0.00640
F16 0.00000 -0.00131 -0.00640
F17 -0.00132 0.00000 0.02595
F18 0.00200 0.00059 -0.01133
F19 0.00028 -0.00630 0.01411
F20 0.00496 0.00000 -0.00655
F21 -0.00918 0.00000 0.05151
F22 -0.00247 0.00000 -0.01129
F23 0.00228 0.00000 -0.01073
F24 0.02723 0.01039 0.04315
F25 0.00028 0.00630 0.01411
F26 -0.00050 0.00000 -0.01102
Dy1 -0.00201 0.00000 0.02851
Dy2 -0.05016 0.00000 -0.27193
Dy3 0.00221 0.00000 0.02877
Dy4 0.00580 0.00000 0.05888
Dy5 0.01213 0.00000 -0.04210
Dy6 0.00331 0.00000 0.03509
Au1 -0.00424 0.00000 -0.02641
Au2 -0.00525 0.00000 0.01506
Au3 -0.00235 0.00000 0.01552
Au4 0.00028 0.00000 -0.00007
Au5 0.00004 0.00021 0.00255
Au6 0.00004 -0.00021 0.00255
Au7 -0.00126 0.00000 0.01149
Au8 0.00000 0.00000 0.00633

Dy2 moved by -0.00171 0.00000 -0.01490
F1 -0.02522 0.01094 -0.04081
F2 -0.00181 -0.00173 0.01024
F3 0.00239 0.00144 0.00972
F4 0.00989 -0.01489 -0.03233
F5 0.00086 0.00945 0.00485
F6 0.00086 -0.00945 0.00485
F7 -0.00291 -0.00242 0.01354
F8 -0.00291 0.00242 0.01354
F9 0.00130 0.00000 0.01387
F10 -0.00155 0.00000 -0.00070
F11 0.00239 -0.00144 0.00972
F12 0.00989 0.01489 -0.03233
F13 0.00012 0.00000 -0.00055
F14 -0.01042 0.00000 -0.02129
F15 0.00105 0.00090 0.00392
F16 0.00105 -0.00090 0.00392
F17 0.00025 0.00000 -0.03271
F18 -0.00181 0.00173 0.01024
F19 0.00176 0.00332 -0.01229
F20 -0.00104 0.00000 0.00464
F21 0.00608 0.00000 -0.04763
F22 0.00095 0.00000 0.01201
F23 -0.00815 0.00000 0.01134
F24 -0.02522 -0.01094 -0.04081
F25 0.00176 -0.00332 -0.01229
F26 0.00015 0.00000 0.01621
Dy1 0.00108 0.00000 -0.03361
Dy2 0.04633 0.00000 0.27101
Dy3 -0.00143 0.00000 -0.02574
Dy4 -0.00395 0.00000 -0.06017
Dy5 -0.00972 0.00000 0.04330
Dy6 -0.00110 0.00000 -0.03802
Au1 0.00441 0.00000 0.02429
Au2 0.00688 0.00000 -0.01323
Au3 -0.00060 0.00000 -0.01882
Au4 0.00047 0.00000 -0.00433
Au5 0.00007 -0.00019 -0.00238
Au6 0.00007 0.00019 -0.00238
Au7 -0.00187 0.00000 -0.00591
Au8 -0.00034 0.00000 -0.00291

Dy3 moved by 0.00812 0.01261 0.00000
F1 0.00012 -0.00032 0.00219
F2 0.00461 0.01817 0.00722
F3 -0.00059 -0.00214 0.00204
F4 0.00064 0.00033 -0.00019
F5 0.02540 0.03075 0.01515
F6 -0.00572 0.01245 0.00423
F7 0.02169 0.05559 -0.00766
F8 -0.00782 0.02137 0.00662
F9 -0.00097 -0.01820 0.00102
F10 0.00540 0.01424 -0.00392
F11 0.00080 -0.00208 -0.00339
F12 0.00138 0.00073 0.00059
F13 0.00227 0.00000 0.00054
F14 -0.00351 0.00007 -0.00043
F15 0.00050 0.00128 -0.00172
F16 0.00048 -0.00099 -0.00115
F17 -0.00039 -0.00021 -0.00358
F18 0.00182 0.02126 -0.01367
F19 0.00101 -0.00110 0.00150
F20 0.00209 0.00001 -0.00117
F21 0.00007 -0.00695 -0.00023
F22 0.02160 0.02087 0.00756
F23 -0.00268 -0.00138 -0.00014
F24 -0.00180 -0.00330 -0.00317
F25 0.00102 0.00107 0.00139
F26 -0.00018 0.00186 0.00227
Dy1 0.00335 -0.02389 -0.00490
Dy2 -0.00020 0.00280 0.00284
Dy3 -0.08189 -0.25435 -0.02044
Dy4 0.01076 0.06690 -0.00611
Dy5 0.00333 -0.02239 0.01002
Dy6 -0.00087 0.06661 0.00420
Au1 0.00039 -0.00019 -0.00073
Au2 0.00062 0.00124 0.00141
Au3 -0.00147 0.00002 -0.00135
Au4 0.00038 -0.00001 -0.00210
Au5 0.00006 0.00002 0.00018
Au6 0.00005 0.00000 0.00018
Au7 -0.00157 -0.00015 0.00308
Au8 -0.00018 0.00000 0.00182

Dy3 moved by -0.00812 -0.01261 0.00000
F1 0.00002 0.00246 -0.00126
F2 -0.00453 -0.01979 -0.00748
F3 0.00129 0.00220 -0.00238
F4 0.00035 -0.00081 0.00093
F5 -0.02852 -0.03130 -0.01856
F6 0.00473 -0.01388 -0.00512
F7 -0.02018 -0.04695 0.00746
F8 0.00824 -0.02570 -0.00637
F9 0.00076 0.01826 -0.00116
F10 -0.00573 -0.01425 0.00370
F11 -0.00010 0.00200 0.00304
F12 -0.00039 -0.00026 0.00015
F13 0.00254 -0.00001 0.00098
F14 -0.00275 -0.00007 0.00076
F15 0.00054 0.00097 -0.00074
F16 0.00056 -0.00126 -0.00132
F17 -0.00042 0.00021 -0.00257
F18 -0.00157 -0.01970 0.01394
F19 0.00098 -0.00110 0.00175
F20 0.00184 -0.00001 -0.00074
F21 -0.00172 0.00696 -0.00124
F22 -0.02276 -0.02101 -0.00600
F23 -0.00323 0.00138 0.00079
F24 0.00198 0.00117 0.00413
F25 0.00097 0.00113 0.00185
F26 -0.00017 -0.00186 0.00299
Dy1 -0.00416 0.02392 -0.00045
Dy2 -0.00068 -0.00281 0.00090
Dy3 0.08109 0.25168 0.02449
Dy4 -0.00914 -0.06693 0.00363
Dy5 -0.00107 0.02256 -0.00807
Dy6 0.00311 -0.06631 -0.00652
Au1 -0.00020 0.00019 -0.00166
Au2 0.00103 -0.00124 0.00041
Au3 -0.00148 -0.00002 -0.00198
Au4 0.00036 0.00001 -0.00231
Au5 0.00005 -0.00001 -0.00002
Au6 0.00006 -0.00002 -0.00002
Au7 -0.00156 0.00015 0.00248
Au8 -0.00016 0.00000 0.00161

Dy3 moved by 0.00171 0.00000 0.01490
F1 -0.00124 0.00914 -0.00607
F2 -0.00442 0.01107 0.04475
F3 0.00165 0.00945 -0.00542
F4 0.00329 -0.00542 -0.01243
F5 0.02359 0.01185 0.04016
F6 0.02359 -0.01185 0.04016
F7 -0.00730 -0.00492 0.03790
F8 -0.00730 0.00492 0.03790
F9 0.00490 0.00000 0.02682
F10 -0.00571 0.00000 0.02990
F11 0.00165 -0.00945 -0.00542
F12 0.00329 0.00542 -0.01243
F13 -0.00110 0.00000 -0.00572
F14 -0.00928 0.00000 -0.01313
F15 0.00005 0.00029 -0.00707
F16 0.00005 -0.00029 -0.00707
F17 -0.00039 0.00000 -0.01740
F18 -0.00442 -0.01107 0.04475
F19 0.00170 -0.00046 -0.00399
F20 0.00474 0.00000 -0.00666
F21 0.00055 0.00000 -0.00119
F22 0.01554 0.00000 0.04729
F23 0.00071 0.00000 -0.00789
F24 -0.00124 -0.00914 -0.00607
F25 0.00170 0.00046 -0.00399
F26 -0.00070 0.00000 -0.01646
Dy1 -0.01621 0.00000 0.05473
Dy2 0.00106 0.00000 0.02922
Dy3 -0.05627 0.00000 -0.34420
Dy4 0.01171 0.00000 -0.03985
Dy5 0.00674 0.00000 0.06512
Dy6 0.00949 0.00000 -0.03960
Au1 0.00713 0.00000 0.01522
Au2 -0.00478 0.00000 0.01461
Au3 -0.00139 0.00000 0.00763
Au4 0.00055 0.00000 0.00101
Au5 0.00007 0.00019 0.00309
Au6 0.00007 -0.00019 0.00309
Au7 -0.00169 0.00000 0.01389
Au8 -0.00037 0.00000 0.00483

Dy3 moved by -0.00171 0.00000 -0.01490
F1 0.00140 -0.00718 0.00691
F2 0.00412 -0.01106 -0.04217
F3 -0.00090 -0.00920 0.00520
F4 -0.00232 0.00505 0.01324
F5 -0.02611 -0.01178 -0.04253
F6 -0.02611 0.01178 -0.04253
F7 0.00638 0.00663 -0.03719
F8 0.00638 -0.00663 -0.03719
F9 -0.00515 0.00000 -0.02675
F10 0.00657 0.00000 -0.03412
F11 -0.00090 0.00920 0.00520
F12 -0.00232 -0.00505 0.01324
F13 0.00589 0.00000 0.00722
F14 0.00309 0.00000 0.01356
F15 0.00100 0.00190 0.00460
F16 0.00100 -0.00190 0.00460
F17 -0.00040 0.00000 0.01126
F18 0.00412 0.01106 -0.04217
F19 0.00029 -0.00171 0.00724
F20 -0.00084 0.00000 0.00478
F21 -0.00219 0.00000 -0.00060
F22 -0.01612 0.00000 -0.04584
F23 -0.00662 0.00000 0.00859
F24 0.00140 0.00718 0.00691
F25 0.00029 0.00171 0.00724
F26 0.00036 0.00000 0.02161
Dy1 0.01501 0.00000 -0.05959
Dy2 -0.00193 0.00000 -0.02537
Dy3 0.06037 0.00000 0.34667
Dy4 -0.01037 0.00000 0.03857
Dy5 -0.00485 0.00000 -0.06397
Dy6 -0.00725 0.00000 0.03585
Au1 -0.00697 0.00000 -0.01764
Au2 0.00645 0.00000 -0.01285
Au3 -0.00158 0.00000 -0.01096
Au4 0.00019 0.00000 -0.00543
Au5 0.00004 -0.00017 -0.00293
Au6 0.00004 0.00017 -0.00293
Au7 -0.00145 0.00000 -0.00832
Au8 0.00003 0.00000 -0.00139

Dy4 moved by 0.00812 0.01261 0.00000
F1 0.00181 0.02113 0.01360
F2 -0.00179 -0.00343 0.00310
F3 0.00125 0.00059 -0.00034
F4 0.00092 -0.00221 0.00363
F5 0.02177 0.05555 0.00752
F6 -0.00772 0.02140 -0.00676
F7 0.02532 0.03078 -0.01528
F8 -0.00580 0.01241 -0.00437
F9 0.00544 0.01423 0.00392
F10 -0.00101 -0.01820 -0.00101
F11 0.00051 0.00047 0.00043
F12 -0.00046 -0.00200 -0.00179
F13 0.00253 0.00001 0.00098
F14 -0.00284 -0.00138 0.00065
F15 0.00054 0.00109 -0.00100
F16 0.00054 -0.00112 -0.00111
F17 -0.00040 0.00186 -0.00273
F18 0.00013 -0.00019 -0.00226
F19 0.00096 -0.00097 0.00154
F20 0.00183 0.00000 -0.00073
F21 0.02153 0.02087 -0.00800
F22 0.00014 -0.00695 -0.00021
F23 -0.00334 0.00007 0.00094
F24 0.00460 0.01831 -0.00730
F25 0.00098 0.00127 0.00211
F26 -0.00017 -0.00021 0.00312
Dy1 -0.00022 0.00280 -0.00353
Dy2 0.00337 -0.02389 0.00422
Dy3 0.01038 0.06690 0.00667
Dy4 -0.08153 -0.25434 0.02096
Dy5 -0.00087 0.06661 -0.00481
Dy6 0.00333 -0.02240 -0.01063
Au1 -0.00012 0.00124 -0.00172
Au2 0.00113 -0.00019 0.00042
Au3 -0.00148 -0.00015 -0.00197
Au4 0.00036 0.00000 -0.00231
Au5 0.00005 0.00001 -0.00002
Au6 0.00006 0.00000 -0.00002
Au7 -0.00156 0.00002 0.00247
Au8 -0.00016 -0.00001 0.00161

Dy4 moved by -0.00812 -0.01261 0.00000
F1 -0.00157 -0.01984 -0.01402
F2 0.00199 0.00103 -0.00420
F3 -0.00052 -0.00040 0.00009
F4 0.00003 0.00187 -0.00279
F5 -0.02009 -0.04697 -0.00761
F6 0.00832 -0.02567 0.00624
F7 -0.02861 -0.03126 0.01841
F8 0.00464 -0.01391 0.00498
F9 -0.00569 -0.01426 -0.00369
F10 0.00071 0.01826 0.00116
F11 0.00022 -0.00067 -0.00069
F12 0.00142 0.00234 0.00262
F13 0.00228 -0.00001 0.00055
F14 -0.00339 0.00139 -0.00028
F15 0.00050 0.00114 -0.00146
F16 0.00051 -0.00111 -0.00136
F17 -0.00040 -0.00186 -0.00345
F18 0.00003 0.00260 0.00119
F19 0.00103 -0.00124 0.00171
F20 0.00210 -0.00001 -0.00117
F21 -0.02284 -0.02101 0.00555
F22 -0.00165 0.00696 0.00079
F23 -0.00258 -0.00007 -0.00025
F24 -0.00455 -0.01965 0.00741
F25 0.00101 0.00095 0.00113
F26 -0.00019 0.00021 0.00211
Dy1 -0.00070 -0.00281 -0.00159
Dy2 -0.00413 0.02392 -0.00025
Dy3 -0.00952 -0.06693 -0.00307
Dy4 0.08148 0.25167 -0.02390
Dy5 0.00310 -0.06631 0.00590
Dy6 -0.00107 0.02256 0.00746
Au1 0.00029 -0.00124 -0.00071
Au2 0.00054 0.00019 0.00136
Au3 -0.00147 0.00015 -0.00136
Au4 0.00038 0.00000 -0.00210
Au5 0.00006 0.00000 0.00018
Au6 0.00005 -0.00002 0.00018
Au7 -0.00157 -0.00002 0.00310
Au8 -0.00018 0.00001 0.00182

Dy4 moved by 0.00171 0.00000 0.01490
F1 0.00544 0.01119 0.04338
F2 0.00102 0.00686 -0.00657
F3 -0.00222 -0.00521 -0.01292
F4 -0.00087 0.00909 -0.00474
F5 0.00918 0.01249 0.03723
F6 0.00918 -0.01249 0.03723
F7 -0.02132 -0.00764 0.03752
F8 -0.02132 0.00764 0.03752
F9 0.00902 0.00000 0.03605
F10 -0.00556 0.00000 0.02629
F11 -0.00222 0.00521 -0.01292
F12 -0.00087 -0.00909 -0.00474
F13 -0.00035 0.00000 -0.00489
F14 -0.00667 0.00000 -0.00788
F15 -0.00018 0.00172 -0.00677
F16 -0.00018 -0.00172 -0.00677
F17 0.00014 0.00000 -0.02191
F18 0.00102 -0.00686 -0.00657
F19 0.00146 -0.00189 -0.00412
F20 0.00539 0.00000 -0.00732
F21 -0.00751 0.00000 0.04256
F22 -0.00174 0.00000 -0.00006
F23 0.00309 0.00000 -0.01279
F24 0.00544 -0.01119 0.04338
F25 0.00146 0.00189 -0.00412
F26 -0.00017 0.00000 -0.01151
Dy1 -0.00186 0.00000 0.02425
Dy2 0.01655 0.00000 0.05980
Dy3 -0.00649 0.00000 -0.03595
Dy4 0.02632 0.00000 -0.33591
Dy5 -0.00806 0.00000 -0.03872
Dy6 -0.00391 0.00000 0.05944
Au1 0.00562 0.00000 0.01233
Au2 -0.00611 0.00000 0.01714
Au3 -0.00136 0.00000 0.00931
Au4 0.00057 0.00000 0.00086
Au5 0.00004 0.00018 0.00305
Au6 0.00004 -0.00018 0.00305
Au7 -0.00165 0.00000 0.01193
Au8 -0.00034 0.00000 0.00489

Dy4 moved by -0.00171 0.00000 -0.01490
F1 -0.00570 -0.01159 -0.04630
F2 -0.00085 -0.00910 0.00560
F3 0.00295 0.00530 0.01260
F4 0.00188 -0.00961 0.00545
F5 -0.00992 -0.01074 -0.03831
F6 -0.00992 0.01074 -0.03831
F7 0.01922 0.00844 -0.03607
F8 0.01922 -0.00844 -0.03607
F9 -0.00794 0.00000 -0.03121
F10 0.00523 0.00000 -0.02637
F11 0.00295 -0.00530 0.01260
F12 0.00188 0.00961 0.00545
F13 0.00514 0.00000 0.00638
F14 0.00043 0.00000 0.00820
F15 0.00122 0.00048 0.00430
F16 0.00122 -0.00048 0.00430
F17 -0.00093 0.00000 0.01585
F18 -0.00085 0.00910 0.00560
F19 0.00054 -0.00027 0.00738
F20 -0.00148 0.00000 0.00543
F21 0.00541 0.00000 -0.04485
F22 0.00025 0.00000 0.00096
F23 -0.00897 0.00000 0.01340
F24 -0.00570 0.01159 -0.04630
F25 0.00054 0.00027 0.00738
F26 -0.00018 0.00000 0.01673
Dy1 0.00095 0.00000 -0.02950
Dy2 -0.01782 0.00000 -0.05643
Dy3 0.00717 0.00000 0.03837
Dy4 -0.02166 0.00000 0.33603
Dy5 0.01034 0.00000 0.04126
Dy6 0.00586 0.00000 -0.06200
Au1 -0.00543 0.00000 -0.01471
Au2 0.00775 0.00000 -0.01533
Au3 -0.00160 0.00000 -0.01266
Au4 0.00017 0.00000 -0.00527
Au5 0.00007 -0.00017 -0.00288
Au6 0.00007 0.00017 -0.00288
Au7 -0.00148 0.00000 -0.00637
Au8 0.00000 0.00000 -0.00145

Dy5 moved by 0.00812 0.01261 0.00000
F1 -0.00675 0.01786 -0.00586
F2 -0.00002 -0.00080 -0.00042
F3 0.00039 0.00005 0.00029
F4 -0.00506 0.00949 -0.00059
F5 0.00427 0.01660 -0.00623
F6 0.00182 0.01851 0.01444
F7 -0.00124 -0.00165 -0.00227
F8 0.00007 -0.00346 0.00355
F9 0.00001 -0.00228 0.00067
F10 0.01628 0.02276 -0.00391
F11 0.00049 -0.00019 0.00018
F12 0.03449 0.03382 -0.02864
F13 0.00175 -0.00027 0.00020
F14 -0.00282 0.00577 0.00157
F15 0.00054 0.00111 -0.00104
F16 0.00054 -0.00112 -0.00103
F17 0.00040 -0.00636 -0.00322
F18 0.00010 0.00157 0.00012
F19 -0.00021 -0.00227 0.00540
F20 0.00186 0.00000 -0.00074
F21 -0.00165 -0.01768 -0.00246
F22 -0.00069 0.00201 0.00083
F23 -0.00316 -0.00001 0.00076
F24 0.01557 0.03311 0.00562
F25 0.00127 0.00069 0.00035
F26 -0.00016 0.00004 0.00313
Dy1 -0.00042 -0.00047 -0.00380
Dy2 0.01052 0.07656 0.00633
Dy3 0.00254 -0.02249 0.00435
Dy4 -0.00122 0.06631 -0.00538
Dy5 -0.07431 -0.24477 0.02333
Dy6 0.00103 0.00316 -0.00283
Au1 0.00543 -0.00681 -0.00266
Au2 0.00106 0.00003 0.00036
Au3 -0.00145 0.00117 -0.00205
Au4 0.00035 0.00004 -0.00228
Au5 0.00007 -0.00004 0.00001
Au6 0.00004 -0.00003 -0.00004
Au7 -0.00157 -0.00002 0.00245
Au8 -0.00014 0.00004 0.00153

Dy5 moved by -0.00812 -0.01261 0.00000
F1 0.00582 -0.01367 0.00653
F2 0.00022 -0.00151 -0.00064
F3 0.00034 0.00009 -0.00058
F4 0.00636 -0.01026 0.00123
F5 -0.00492 -0.01569 0.00625
F6 -0.00262 -0.01942 -0.01395
F7 0.00040 0.00348 0.00273
F8 -0.00091 0.00164 -0.00310
F9 -0.00032 0.00227 -0.00073
F10 -0.01685 -0.02268 0.00471
F11 0.00024 0.00005 -0.00046
F12 -0.03061 -0.03054 0.02610
F13 0.00300 0.00027 0.00128
F14 -0.00355 -0.00578 -0.00136
F15 0.00050 0.00113 -0.00142
F16 0.00050 -0.00112 -0.00144
F17 -0.00123 0.00635 -0.00275
F18 0.00010 0.00075 -0.00119
F19 0.00220 0.00013 -0.00212
F20 0.00207 0.00000 -0.00117
F21 -0.00007 0.01761 0.00072
F22 -0.00083 -0.00201 -0.00008
F23 -0.00276 0.00001 -0.00008
F24 -0.01762 -0.04112 -0.00534
F25 0.00073 0.00145 0.00289
F26 -0.00019 -0.00004 0.00210
Dy1 -0.00051 0.00047 -0.00140
Dy2 -0.01142 -0.07638 -0.00306
Dy3 -0.00186 0.02246 -0.00147
Dy4 0.00275 -0.06660 0.00420
Dy5 0.07712 0.24627 -0.01986
Dy6 0.00118 -0.00317 -0.00016
Au1 -0.00511 0.00676 0.00029
Au2 0.00060 -0.00003 0.00144
Au3 -0.00150 -0.00117 -0.00136
Au4 0.00040 -0.00004 -0.00212
Au5 0.00004 0.00006 0.00015
Au6 0.00007 0.00001 0.00020
Au7 -0.00156 0.00002 0.00312
Au8 -0.00020 -0.00004 0.00191

Dy5 moved by 0.00171 0.00000 0.01490
F1 0.00995 -0.01046 0.03781
F2 0.00183 -0.00293 -0.01325
F3 -0.00157 -0.00034 -0.01045
F4 -0.02479 0.01576 0.04110
F5 0.00512 -0.01208 0.04836
F6 0.00512 0.01208 0.04836
F7 -0.00109 -0.00751 -0.00690
F8 -0.00109 0.00751 -0.00690
F9 -0.00005 0.00000 -0.00733
F10 -0.00113 0.00000 0.04301
F11 -0.00157 0.00034 -0.01045
F12 -0.02479 -0.01576 0.04110
F13 -0.00493 0.00000 -0.01039
F14 -0.00574 0.00000 0.01558
F15 -0.00012 0.00121 -0.00690
F16 -0.00012 -0.00121 -0.00690
F17 -0.00133 0.00000 -0.00266
F18 0.00183 0.00293 -0.01325
F19 0.00136 0.00442 0.00029
F20 0.00527 0.00000 -0.00711
F21 -0.00672 0.00000 0.02649
F22 -0.00250 0.00000 -0.01683
F23 0.00259 0.00000 -0.01136
F24 0.00995 0.01046 0.03781
F25 0.00136 -0.00442 0.00029
F26 -0.00055 0.00000 -0.01257
Dy1 -0.00195 0.00000 0.03356
Dy2 -0.00845 0.00000 -0.03834
Dy3 0.01765 0.00000 0.06501
Dy4 -0.00951 0.00000 -0.04123
Dy5 0.02315 0.00000 -0.31742
Dy6 0.00353 0.00000 0.03227
Au1 0.01768 0.00000 0.02650
Au2 -0.00568 0.00000 0.01608
Au3 -0.00116 0.00000 0.00142
Au4 0.00070 0.00000 0.00142
Au5 0.00009 -0.00009 0.00338
Au6 0.00009 0.00009 0.00338
Au7 -0.00186 0.00000 0.01245
Au8 -0.00058 0.00000 0.00459

Dy5 moved by -0.00171 0.00000 -0.01490
F1 -0.00977 0.01266 -0.03662
F2 -0.00164 0.00058 0.01218
F3 0.00230 0.00050 0.01017
F4 0.02719 -0.01748 -0.04115
F5 -0.00549 0.01127 -0.04533
F6 -0.00549 -0.01127 -0.04533
F7 0.00020 0.00919 0.00748
F8 0.00020 -0.00919 0.00748
F9 -0.00022 0.00000 0.00739
F10 0.00132 0.00000 -0.04218
F11 0.00230 -0.00050 0.01017
F12 0.02719 0.01748 -0.04115
F13 0.00967 0.00000 0.01190
F14 -0.00156 0.00000 -0.01830
F15 0.00117 0.00099 0.00443
F16 0.00117 -0.00099 0.00443
F17 0.00053 0.00000 -0.00369
F18 -0.00164 -0.00058 0.01218
F19 0.00065 -0.00661 0.00287
F20 -0.00137 0.00000 0.00523
F21 0.00501 0.00000 -0.02797
F22 0.00098 0.00000 0.01751
F23 -0.00847 0.00000 0.01200
F24 -0.00977 -0.01266 -0.03662
F25 0.00065 0.00661 0.00287
F26 0.00020 0.00000 0.01778
Dy1 0.00103 0.00000 -0.03870
Dy2 0.00768 0.00000 0.04270
Dy3 -0.01646 0.00000 -0.06149
Dy4 0.01097 0.00000 0.03851
Dy5 -0.02416 0.00000 0.31502
Dy6 -0.00133 0.00000 -0.03535
Au1 -0.01758 0.00000 -0.02920
Au2 0.00733 0.00000 -0.01429
Au3 -0.00180 0.00000 -0.00465
Au4 0.00004 0.00000 -0.00583
Au5 0.00002 0.00011 -0.00321
Au6 0.00002 -0.00011 -0.00321
Au7 -0.00128 0.00000 -0.00689
Au8 0.00024 0.00000 -0.00115

Dy6 moved by 0.00812 0.01261 0.00000
F1 0.00008 0.00143 -0.00020
F2 0.01558 0.03297 -0.00569
F3 0.03436 0.03369 0.02890
F4 0.00062 -0.00033 0.00006
F5 -0.00115 -0.00169 0.00213
F6 0.00016 -0.00342 -0.00369
F7 0.00418 0.01663 0.00609
F8 0.00174 0.01848 -0.01458
F9 0.01632 0.02276 0.00393
F10 -0.00003 -0.00228 -0.00067
F11 -0.00519 0.00962 0.00083
F12 0.00051 0.00019 -0.00005
F13 0.00230 0.00000 0.00055
F14 -0.00332 -0.00001 -0.00024
F15 0.00080 0.00070 0.00004
F16 -0.00069 -0.00229 -0.00501
F17 -0.00039 0.00004 -0.00359
F18 -0.00674 0.01800 0.00578
F19 0.00102 -0.00110 0.00142
F20 0.00131 -0.00027 -0.00039
F21 -0.00076 0.00201 -0.00128
F22 -0.00158 -0.01768 0.00202
F23 -0.00265 0.00576 -0.00106
F24 -0.00003 -0.00067 0.00035
F25 0.00101 0.00110 0.00143
F26 0.00063 -0.00636 0.00277
Dy1 0.01050 0.07656 -0.00701
Dy2 -0.00040 -0.00047 0.00311
Dy3 -0.00160 0.06632 0.00594
Dy4 0.00291 -0.02249 -0.00379
Dy5 0.00103 0.00316 0.00222
Dy6 -0.07431 -0.24477 -0.02396
Au1 0.00032 0.00003 -0.00067
Au2 0.00617 -0.00681 0.00235
Au3 -0.00148 -0.00002 -0.00134
Au4 0.00040 0.00004 -0.00202
Au5 0.00004 -0.00001 0.00020
Au6 0.00007 -0.00006 0.00015
Au7 -0.00154 0.00118 0.00317
Au8 -0.00019 0.00004 0.00179

Dy6 moved by -0.00812 -0.01261 0.00000
F1 0.00009 0.00061 0.00112
F2 -0.01761 -0.04126 0.00526
F3 -0.03073 -0.03068 -0.02587
F4 0.00036 -0.00009 0.00071
F5 0.00049 0.00344 -0.00287
F6 -0.00082 0.00168 0.00296
F7 -0.00500 -0.01566 -0.00639
F8 -0.00271 -0.01946 0.01381
F9 -0.01681 -0.02268 -0.00471
F10 -0.00036 0.00227 0.00074
F11 0.00623 -0.01012 -0.00098
F12 0.00047 0.00023 0.00082
F13 0.00251 0.00000 0.00098
F14 -0.00292 0.00001 0.00060
F15 0.00026 0.00147 -0.00250
F16 0.00173 0.00012 0.00251
F17 -0.00042 -0.00004 -0.00256
F18 0.00583 -0.01353 -0.00660
F19 0.00097 -0.00111 0.00183
F20 0.00256 0.00027 -0.00147
F21 -0.00090 -0.00201 -0.00037
F22 0.00000 0.01761 -0.00117
F23 -0.00338 -0.00577 0.00187
F24 0.00020 -0.00138 0.00057
F25 0.00097 0.00111 0.00181
F26 -0.00100 0.00635 0.00229
Dy1 -0.01144 -0.07638 0.00236
Dy2 -0.00049 0.00047 0.00071
Dy3 0.00237 -0.06660 -0.00364
Dy4 -0.00149 0.02246 0.00203
Dy5 0.00118 -0.00317 -0.00046
Dy6 0.07711 0.24627 0.01927
Au1 -0.00014 -0.00003 -0.00174
Au2 -0.00436 0.00675 -0.00059
Au3 -0.00147 0.00002 -0.00200
Au4 0.00034 -0.00004 -0.00240
Au5 0.00007 0.00003 -0.00004
Au6 0.00004 0.00004 0.00001
Au7 -0.00159 -0.00117 0.00248
Au8 -0.00015 -0.00004 0.00164

Dy6 moved by 0.00171 0.00000 0.01490
F1 -0.00167 -0.00070 -0.01241
F2 -0.00761 -0.00827 0.03674
F3 0.03304 0.02247 0.04773
F4 0.00246 -0.00066 -0.01009
F5 0.00022 0.00915 -0.00779
F6 0.00022 -0.00915 -0.00779
F7 -0.00412 0.01075 0.04358
F8 -0.00412 -0.01075 0.04358
F9 0.00772 0.00000 0.04402
F10 -0.00019 0.00000 -0.00768
F11 0.03304 -0.02247 0.04773
F12 0.00246 0.00066 -0.01009
F13 -0.00097 0.00000 -0.00551
F14 -0.00872 0.00000 -0.01166
F15 -0.00002 0.00680 -0.00301
F16 -0.00002 -0.00680 -0.00301
F17 -0.00001 0.00000 -0.01846
F18 -0.00761 0.00827 0.03674
F19 0.00165 -0.00097 -0.00413
F20 0.00896 0.00000 -0.01186
F21 0.00094 0.00000 -0.01814
F22 0.00474 0.00000 0.02821
F23 -0.00122 0.00000 0.01800
F24 -0.00167 0.00070 -0.01241
F25 0.00165 0.00097 -0.00413
F26 0.00110 0.00000 0.00332
Dy1 0.01236 0.00000 -0.04538
Dy2 0.00106 0.00000 0.03852
Dy3 0.00978 0.00000 -0.03594
Dy4 -0.01522 0.00000 0.06087
Dy5 -0.00137 0.00000 0.03530
Dy6 -0.05621 0.00000 -0.32558
Au1 0.00668 0.00000 0.01421
Au2 -0.01458 0.00000 0.02952
Au3 -0.00118 0.00000 0.00816
Au4 0.00080 0.00000 0.00074
Au5 0.00001 -0.00009 0.00341
Au6 0.00001 0.00009 0.00341
Au7 -0.00186 0.00000 0.00591
Au8 -0.00051 0.00000 0.00537

Dy6 moved by -0.00171 0.00000 -0.01490
F1 0.00184 0.00278 0.01334
F2 0.00779 0.00587 -0.03799
F3 -0.03025 -0.02021 -0.04649
F4 -0.00148 0.00022 0.01085
F5 -0.00093 -0.00754 0.00694
F6 -0.00093 0.00754 0.00694
F7 0.00365 -0.01141 -0.04674
F8 0.00365 0.01141 -0.04674
F9 -0.00871 0.00000 -0.04481
F10 -0.00017 0.00000 0.00764
F11 -0.03025 0.02021 -0.04649
F12 -0.00148 -0.00022 0.01085
F13 0.00576 0.00000 0.00701
F14 0.00250 0.00000 0.01205
F15 0.00108 -0.00457 0.00062
F16 0.00108 0.00457 0.00062
F17 -0.00079 0.00000 0.01233
F18 0.00779 -0.00587 -0.03799
F19 0.00035 -0.00119 0.00738
F20 -0.00511 0.00000 0.00997
F21 -0.00260 0.00000 0.01658
F22 -0.00630 0.00000 -0.02760
F23 -0.00568 0.00000 -0.01468
F24 0.00184 -0.00278 0.01334
F25 0.00035 0.00119 0.00738
F26 -0.00144 0.00000 0.00209
Dy1 -0.01306 0.00000 0.03962
Dy2 -0.00193 0.00000 -0.03476
Dy3 -0.00905 0.00000 0.03975
Dy4 0.01707 0.00000 -0.06315
Dy5 0.00358 0.00000 -0.03343
Dy6 0.05484 0.00000 0.32520
Au1 -0.00652 0.00000 -0.01661
Au2 0.01626 0.00000 -0.02742
Au3 -0.00177 0.00000 -0.01148
Au4 -0.00005 0.00000 -0.00516
Au5 0.00010 0.00011 -0.00325
Au6 0.00010 -0.00011 -0.00325
Au7 -0.00127 0.00000 -0.00043
Au8 0.00017 0.00000 -0.00194

Au1 moved by 0.00812 0.01261 0.00000
F1 0.00062 -0.00144 -0.00177
F2 0.00028 -0.00120 -0.00171
F3 0.00016 -0.00004 -0.00117
F4 -0.00230 0.00763 0.00064
F5 -0.00055 0.00144 -0.00171
F6 -0.00052 -0.00127 -0.00208
F7 -0.00025 0.00076 -0.00087
F8 -0.00021 -0.00082 -0.00082
F9 -0.00029 -0.00001 -0.00128
F10 -0.00014 0.00069 -0.00133
F11 0.00017 0.00004 -0.00115
F12 0.00332 0.00460 -0.00001
F13 0.10410 0.04379 0.06672
F14 0.10145 0.03845 0.06779
F15 0.00036 0.00112 -0.00175
F16 0.00032 -0.00127 -0.00186
F17 0.00072 -0.01046 0.00046
F18 0.00028 0.00121 -0.00170
F19 0.02227 0.19968 0.00203
F20 0.00237 0.00002 -0.00166
F21 -0.00074 -0.00064 -0.00105
F22 -0.00091 0.00002 -0.00096
F23 -0.00242 -0.00001 -0.00082
F24 -0.00025 -0.00058 0.00051
F25 0.02153 0.18813 0.01365
F26 -0.00008 0.00014 0.00110
Dy1 -0.00063 -0.00002 0.00070
Dy2 -0.00296 0.03995 -0.00009
Dy3 0.00069 -0.00019 0.00535
Dy4 0.00057 0.00124 0.00211
Dy5 0.00637 -0.00676 0.00990
Dy6 0.00134 0.00003 0.00207
Au1 -0.25303 -0.52646 -0.15421
Au2 0.00016 0.00009 0.00239
Au3 0.00006 0.02196 -0.00532
Au4 0.00111 -0.00002 -0.00040
Au5 0.00020 -0.00081 0.00213
Au6 0.00052 0.00053 0.00140
Au7 -0.00245 -0.00062 0.00370
Au8 -0.00121 0.00108 0.00108

Au1 moved by -0.00812 -0.01261 0.00000
F1 -0.00047 0.00350 0.00264
F2 -0.00008 -0.00113 0.00063
F3 0.00057 0.00019 0.00087
F4 0.00326 -0.00828 0.00044
F5 -0.00014 0.00024 0.00091
F6 -0.00018 -0.00041 0.00127
F7 -0.00061 0.00100 0.00138
F8 -0.00065 -0.00094 0.00132
F9 -0.00001 0.00001 0.00124
F10 -0.00023 -0.00069 0.00135
F11 0.00056 -0.00019 0.00086
F12 -0.00232 -0.00406 0.00079
F13 -0.10226 -0.04283 -0.06863
F14 -0.10431 -0.03951 -0.06385
F15 0.00068 0.00112 -0.00071
F16 0.00073 -0.00097 -0.00061
F17 -0.00154 0.01044 -0.00654
F18 -0.00009 0.00112 0.00062
F19 -0.02115 -0.18540 0.00086
F20 0.00156 -0.00002 -0.00026
F21 -0.00091 0.00064 -0.00059
F22 -0.00060 -0.00002 0.00168
F23 -0.00349 0.00001 0.00148
F24 0.00041 -0.00147 0.00037
F25 -0.01799 -0.20126 -0.01151
F26 -0.00027 -0.00014 0.00412
Dy1 -0.00030 0.00002 -0.00586
Dy2 0.00207 -0.03999 0.00405
Dy3 0.00010 0.00019 -0.00227
Dy4 0.00098 -0.00124 -0.00397
Dy5 -0.00416 0.00681 -0.00812
Dy6 0.00087 -0.00004 -0.00507
Au1 0.25215 0.52553 0.15274
Au2 0.00149 -0.00010 -0.00058
Au3 -0.00300 -0.02199 0.00191
Au4 -0.00036 0.00003 -0.00401
Au5 -0.00008 0.00082 -0.00196
Au6 -0.00042 -0.00054 -0.00126
Au7 -0.00068 0.00063 0.00188
Au8 0.00087 -0.00107 0.00237

Au1 moved by 0.00171 0.00000 0.01490
F1 0.00090 -0.00428 -0.00254
F2 0.00093 -0.00133 -0.00579
F3 -0.00054 -0.00043 -0.00469
F4 -0.00163 0.00336 0.00908
F5 -0.00115 0.00179 -0.00606
F6 -0.00115 -0.00179 -0.00606
F7 0.00043 0.00053 -0.00482
F8 0.00043 -0.00053 -0.00482
F9 -0.00077 0.00000 -0.00564
F10 0.00050 0.00000 -0.00746
F11 -0.00054 0.00043 -0.00469
F12 -0.00163 -0.00336 0.00908
F13 0.14764 0.00000 0.14479
F14 0.15959 0.00000 0.16890
F15 0.00009 0.00130 -0.00376
F16 0.00009 -0.00130 -0.00376
F17 0.00097 0.00000 0.01486
F18 0.00093 0.00133 -0.00579
F19 0.01486 0.01066 0.04680
F20 0.00355 0.00000 -0.00362
F21 -0.00110 0.00000 -0.00279
F22 -0.00147 0.00000 -0.00556
F23 -0.00054 0.00000 -0.00480
F24 0.00090 0.00428 -0.00254
F25 0.01486 -0.01066 0.04680
F26 -0.00017 0.00000 -0.00392
Dy1 -0.00120 0.00000 0.01223
Dy2 0.00177 0.00000 -0.02449
Dy3 0.00132 0.00000 0.01875
Dy4 -0.00020 0.00000 0.01337
Dy5 -0.00052 0.00000 0.03110
Dy6 0.00214 0.00000 0.01461
Au1 -0.33462 0.00000 -0.43365
Au2 -0.00206 0.00000 0.00750
Au3 -0.00045 0.00000 -0.01301
Au4 0.00055 0.00000 0.00358
Au5 0.00099 -0.00225 0.00498
Au6 0.00099 0.00225 0.00498
Au7 -0.00324 0.00000 0.00722
Au8 -0.00144 0.00000 0.00164

Au1 moved by -0.00171 0.00000 -0.01490
F1 -0.00072 0.00627 0.00343
F2 -0.00073 -0.00100 0.00467
F3 0.00127 0.00058 0.00437
F4 0.00240 -0.00412 -0.00768
F5 0.00045 -0.00009 0.00520
F6 0.00045 0.00009 0.00520
F7 -0.00129 0.00122 0.00529
F8 -0.00129 -0.00122 0.00529
F9 0.00047 0.00000 0.00555
F10 -0.00087 0.00000 0.00741
F11 0.00127 -0.00058 0.00437
F12 0.00240 0.00412 -0.00768
F13 -0.15466 0.00000 -0.14969
F14 -0.15434 0.00000 -0.16218
F15 0.00096 0.00093 0.00128
F16 0.00096 -0.00093 0.00128
F17 -0.00178 0.00000 -0.02076
F18 -0.00073 0.00100 0.00467
F19 -0.01273 -0.01235 -0.04413
F20 0.00039 0.00000 0.00169
F21 -0.00056 0.00000 0.00115
F22 -0.00005 0.00000 0.00624
F23 -0.00535 0.00000 0.00542
F24 -0.00072 -0.00627 0.00343
F25 -0.01273 0.01235 -0.04413
F26 -0.00019 0.00000 0.00909
Dy1 0.00027 0.00000 -0.01728
Dy2 -0.00262 0.00000 0.02771
Dy3 -0.00051 0.00000 -0.01552
Dy4 0.00174 0.00000 -0.01516
Dy5 0.00268 0.00000 -0.02903
Dy6 0.00008 0.00000 -0.01749
Au1 0.33531 0.00000 0.43126
Au2 0.00368 0.00000 -0.00564
Au3 -0.00256 0.00000 0.00968
Au4 0.00021 0.00000 -0.00796
Au5 -0.00089 0.00227 -0.00479
Au6 -0.00089 -0.00227 -0.00479
Au7 0.00014 0.00000 -0.00163
Au8 0.00109 0.00000 0.00185

Au2 moved by 0.00812 0.01261 0.00000
F1 0.00027 0.00107 0.00162
F2 -0.00024 -0.00072 -0.00058
F3 0.00319 0.00447 0.00025
F4 0.00029 -0.00010 0.00140
F5 -0.00016 0.00072 0.00073
F6 -0.00013 -0.00078 0.00068
F7 -0.00064 0.00147 0.00157
F8 -0.00060 -0.00130 0.00194
F9 -0.00010 0.00069 0.00134
F10 -0.00033 -0.00001 0.00129
F11 -0.00243 0.00777 -0.00040
F12 0.00029 0.00010 0.00141
F13 0.00281 0.00002 0.00146
F14 -0.00258 -0.00001 0.00133
F15 0.02108 0.18817 -0.01324
F16 0.02176 0.19967 -0.00164
F17 -0.00031 0.00014 -0.00156
F18 0.00063 -0.00130 0.00170
F19 0.00079 -0.00125 0.00226
F20 0.10364 0.04378 -0.06690
F21 -0.00099 0.00002 0.00052
F22 -0.00067 -0.00064 0.00061
F23 0.10162 0.03845 -0.06724
F24 0.00027 -0.00106 0.00164
F25 0.00084 0.00111 0.00215
F26 0.00095 -0.01046 -0.00093
Dy1 -0.00298 0.03995 -0.00061
Dy2 -0.00061 -0.00002 -0.00140
Dy3 0.00019 0.00124 -0.00155
Dy4 0.00107 -0.00020 -0.00480
Dy5 0.00134 0.00003 -0.00268
Dy6 0.00638 -0.00676 -0.01051
Au1 -0.00058 0.00010 -0.00270
Au2 -0.25229 -0.52648 0.15384
Au3 -0.00236 -0.00062 -0.00259
Au4 -0.00067 0.00107 -0.00157
Au5 0.00052 0.00055 -0.00124
Au6 0.00020 -0.00083 -0.00196
Au7 -0.00002 0.02197 0.00646
Au8 0.00057 -0.00002 -0.00010

Au2 moved by -0.00812 -0.01261 0.00000
F1 -0.00010 0.00099 -0.00069
F2 0.00042 -0.00161 -0.00044
F3 -0.00245 -0.00419 -0.00055
F4 0.00069 -0.00033 -0.00062
F5 -0.00052 0.00097 -0.00152
F6 -0.00056 -0.00091 -0.00146
F7 -0.00023 0.00027 -0.00105
F8 -0.00027 -0.00044 -0.00141
F9 -0.00019 -0.00069 -0.00134
F10 -0.00005 0.00001 -0.00123
F11 0.00314 -0.00815 -0.00020
F12 0.00070 0.00032 -0.00063
F13 0.00200 -0.00002 0.00006
F14 -0.00366 0.00001 -0.00097
F15 -0.01848 -0.20127 0.01189
F16 -0.02159 -0.18542 -0.00047
F17 -0.00049 -0.00014 -0.00458
F18 -0.00045 0.00364 -0.00272
F19 0.00120 -0.00096 0.00099
F20 -0.10268 -0.04282 0.06841
F21 -0.00067 -0.00002 -0.00213
F22 -0.00084 0.00064 0.00015
F23 -0.10416 -0.03951 0.06433
F24 -0.00010 -0.00100 -0.00070
F25 0.00115 0.00110 0.00111
F26 -0.00131 0.01044 0.00608
Dy1 0.00205 -0.03999 -0.00474
Dy2 -0.00027 0.00002 0.00517
Dy3 0.00060 -0.00124 0.00452
Dy4 0.00048 0.00019 0.00282
Dy5 0.00087 -0.00004 0.00446
Dy6 -0.00417 0.00681 0.00751
Au1 0.00075 -0.00010 0.00028
Au2 0.25288 0.52556 -0.15298
Au3 -0.00059 0.00063 -0.00076
Au4 0.00141 -0.00107 -0.00285
Au5 -0.00042 -0.00053 0.00141
Au6 -0.00008 0.00080 0.00212
Au7 -0.00309 -0.02200 -0.00080
Au8 -0.00090 0.00003 0.00352

Au2 moved by 0.00171 0.00000 0.01490
F1 -0.00066 0.00088 -0.00426
F2 -0.00066 -0.00580 -0.00306
F3 0.00227 0.00324 0.00795
F4 0.00131 -0.00066 -0.00370
F5 -0.00112 0.00115 -0.00497
F6 -0.00112 -0.00115 -0.00497
F7 0.00029 0.00016 -0.00471
F8 0.00029 -0.00016 -0.00471
F9 -0.00080 0.00000 -0.00684
F10 0.00037 0.00000 -0.00502
F11 0.00227 -0.00324 0.00795
F12 0.00131 0.00066 -0.00370
F13 0.00099 0.00000 -0.00159
F14 -0.00529 0.00000 -0.00442
F15 -0.00441 0.01290 0.04176
F16 -0.00441 -0.01290 0.04176
F17 -0.00037 0.00000 -0.00891
F18 -0.00066 0.00580 -0.00306
F19 0.00135 -0.00094 -0.00065
F20 -0.10909 0.00000 0.11913
F21 -0.00018 0.00000 -0.00612
F22 -0.00045 0.00000 -0.00150
F23 -0.11315 0.00000 0.13662
F24 -0.00066 -0.00088 -0.00426
F25 0.00135 0.00094 -0.00065
F26 -0.00107 0.00000 0.01882
Dy1 -0.00367 0.00000 -0.02752
Dy2 0.00021 0.00000 0.01521
Dy3 0.00127 0.00000 0.01444
Dy4 -0.00002 0.00000 0.01448
Dy5 0.00017 0.00000 0.01538
Dy6 0.00486 0.00000 0.02463
Au1 0.00266 0.00000 0.00471
Au2 0.22930 0.00000 -0.36662
Au3 -0.00014 0.00000 0.00238
Au4 0.00118 0.00000 -0.00207
Au5 -0.00076 -0.00196 0.00423
Au6 -0.00076 0.00196 0.00423
Au7 -0.00199 0.00000 -0.00706
Au8 -0.00002 0.00000 0.00672

Au2 moved by -0.00171 0.00000 -0.01490
F1 0.00084 0.00118 0.00523
F2 0.00087 0.00353 0.00201
F3 -0.00177 -0.00272 -0.00894
F4 -0.00033 0.00024 0.00451
F5 0.00044 0.00053 0.00422
F6 0.00044 -0.00053 0.00422
F7 -0.00116 0.00160 0.00528
F8 -0.00116 -0.00160 0.00528
F9 0.00051 0.00000 0.00690
F10 -0.00075 0.00000 0.00511
F11 -0.00177 0.00272 -0.00894
F12 -0.00033 -0.00024 0.00451
F13 0.00383 0.00000 0.00313
F14 -0.00093 0.00000 0.00482
F15 0.00566 -0.01100 -0.04362
F16 0.00566 0.01100 -0.04362
F17 -0.00044 0.00000 0.00282
F18 0.00087 -0.00353 0.00201
F19 0.00064 -0.00125 0.00391
F20 0.10600 0.00000 -0.11814
F21 -0.00148 0.00000 0.00455
F22 -0.00107 0.00000 0.00224
F23 0.11391 0.00000 -0.13881
F24 0.00084 -0.00118 0.00523
F25 0.00064 0.00125 0.00391
F26 0.00075 0.00000 -0.01384
Dy1 0.00283 0.00000 0.02293
Dy2 -0.00110 0.00000 -0.01153
Dy3 -0.00049 0.00000 -0.01152
Dy4 0.00157 0.00000 -0.01658
Dy5 0.00205 0.00000 -0.01371
Dy6 -0.00276 0.00000 -0.02791
Au1 -0.00252 0.00000 -0.00718
Au2 -0.22725 0.00000 0.36862
Au3 -0.00278 0.00000 -0.00573
Au4 -0.00045 0.00000 -0.00241
Au5 0.00087 0.00198 -0.00411
Au6 0.00087 -0.00198 -0.00411
Au7 -0.00121 0.00000 0.01260
Au8 -0.00031 0.00000 -0.00334

Au3 moved by 0.00812 0.01261 0.00000
F1 0.00008 0.00124 0.00050
F2 0.00010 -0.00122 -0.00051
F3 0.00039 0.00014 -0.00012
F4 0.00063 -0.00038 -0.00083
F5 -0.00034 0.00084 -0.00043
F6 -0.00035 -0.00088 -0.00041
F7 -0.00043 0.00087 0.00024
F8 -0.00043 -0.00086 0.00024
F9 -0.00015 0.00000 -0.00004
F10 -0.00019 -0.00010 -0.00001
F11 0.00035 -0.00014 -0.00024
F12 0.00017 -0.00020 0.00176
F13 0.00248 -0.00047 -0.00029
F14 -0.00346 -0.00132 -0.00032
F15 -0.00007 0.00156 -0.00170
F16 0.00009 -0.00077 -0.00083
F17 -0.00074 0.00173 -0.00244
F18 0.00009 0.00119 -0.00054
F19 0.00470 -0.00528 -0.00192
F20 0.00154 0.00015 -0.00344
F21 -0.00084 0.00010 -0.00078
F22 -0.00076 0.00000 0.00037
F23 -0.00281 0.00001 0.00004
F24 0.00012 -0.00078 0.00036
F25 0.00213 -0.00347 0.00239
F26 -0.00001 -0.00087 0.00295
Dy1 -0.00049 0.00016 -0.00277
Dy2 0.00155 -0.00696 0.00120
Dy3 0.00040 0.00002 0.00157
Dy4 0.00077 -0.00015 -0.00092
Dy5 0.00113 0.00117 0.00110
Dy6 0.00110 -0.00003 -0.00137
Au1 0.00164 0.02192 -0.00073
Au2 -0.00005 -0.00063 0.00171
Au3 -0.03729 -0.04736 0.00298
Au4 0.00585 0.00015 -0.00196
Au5 -0.00133 0.02237 0.02618
Au6 -0.00303 0.01989 -0.02468
Au7 -0.00391 0.00420 0.00225
Au8 0.03141 -0.00587 0.00148

Au3 moved by -0.00812 -0.01261 0.00000
F1 0.00009 0.00079 0.00045
F2 0.00009 -0.00111 -0.00055
F3 0.00034 0.00001 -0.00015
F4 0.00036 0.00000 0.00157
F5 -0.00035 0.00086 -0.00036
F6 -0.00033 -0.00082 -0.00038
F7 -0.00044 0.00088 0.00028
F8 -0.00043 -0.00089 0.00029
F9 -0.00015 0.00000 0.00003
F10 -0.00019 0.00010 0.00005
F11 0.00039 -0.00002 -0.00003
F12 0.00083 0.00058 -0.00103
F13 0.00231 0.00048 0.00187
F14 -0.00279 0.00132 0.00061
F15 0.00113 0.00068 -0.00075
F16 0.00096 -0.00147 -0.00164
F17 -0.00011 -0.00175 -0.00427
F18 0.00010 0.00114 -0.00051
F19 -0.00302 0.00288 0.00537
F20 0.00239 -0.00016 0.00158
F21 -0.00081 -0.00009 -0.00084
F22 -0.00076 0.00000 0.00037
F23 -0.00311 -0.00001 0.00065
F24 0.00005 -0.00125 0.00058
F25 0.00001 0.00579 0.00087
F26 -0.00034 0.00087 0.00228
Dy1 -0.00044 -0.00016 -0.00244
Dy2 -0.00241 0.00698 0.00260
Dy3 0.00039 -0.00002 0.00146
Dy4 0.00078 0.00015 -0.00105
Dy5 0.00108 -0.00117 0.00076
Dy6 0.00111 0.00002 -0.00170
Au1 -0.00142 -0.02202 -0.00153
Au2 0.00173 0.00062 0.00006
Au3 0.03453 0.04760 -0.00299
Au4 -0.00516 -0.00013 -0.00249
Au5 0.00154 -0.02307 -0.02720
Au6 0.00300 -0.01931 0.02379
Au7 0.00083 -0.00420 0.00328
Au8 -0.03176 0.00588 0.00107

Au3 moved by 0.00171 0.00000 0.01490
F1 -0.00056 0.00375 -0.00456
F2 0.00060 -0.00121 -0.00357
F3 -0.00017 -0.00017 -0.00286
F4 0.00004 -0.00593 0.00071
F5 -0.00100 0.00027 -0.00326
F6 -0.00100 -0.00027 -0.00326
F7 0.00016 0.00102 -0.00293
F8 0.00016 -0.00102 -0.00293
F9 -0.00054 0.00000 -0.00354
F10 0.00035 0.00000 -0.00283
F11 -0.00017 0.00017 -0.00286
F12 0.00004 0.00593 0.00071
F13 0.00468 0.00000 0.00422
F14 0.00153 0.00000 0.00694
F15 0.00034 0.00080 -0.00250
F16 0.00034 -0.00080 -0.00250
F17 0.00261 0.00000 0.08887
F18 0.00060 0.00121 -0.00357
F19 -0.00117 -0.00285 0.01527
F20 0.00263 0.00000 -0.00250
F21 -0.00046 0.00000 -0.00517
F22 -0.00119 0.00000 -0.00304
F23 -0.00139 0.00000 -0.00286
F24 -0.00056 -0.00375 -0.00456
F25 -0.00117 0.00285 0.01527
F26 -0.00030 0.00000 -0.00085
Dy1 -0.00090 0.00000 0.00602
Dy2 -0.00115 0.00000 0.01913
Dy3 0.00098 0.00000 0.01076
Dy4 0.00022 0.00000 0.01011
Dy5 0.00047 0.00000 0.00401
Dy6 0.00171 0.00000 0.00827
Au1 -0.00624 0.00000 -0.01171
Au2 -0.00104 0.00000 0.00531
Au3 -0.00320 0.00000 -0.27006
Au4 0.00063 0.00000 -0.00117
Au5 0.00012 0.04628 0.04826
Au6 0.00012 -0.04628 0.04826
Au7 -0.00116 0.00000 0.00365
Au8 0.00507 0.00000 0.04731

Au3 moved by -0.00171 0.00000 -0.01490
F1 0.00072 -0.00166 0.00545
F2 -0.00041 -0.00112 0.00251
F3 0.00090 0.00032 0.00258
F4 0.00093 0.00543 0.00009
F5 0.00031 0.00141 0.00246
F6 0.00031 -0.00141 0.00246
F7 -0.00102 0.00074 0.00345
F8 -0.00102 -0.00074 0.00345
F9 0.00025 0.00000 0.00351
F10 -0.00072 0.00000 0.00287
F11 0.00090 -0.00032 0.00258
F12 0.00093 -0.00543 0.00009
F13 0.00008 0.00000 -0.00286
F14 -0.00770 0.00000 -0.00647
F15 0.00070 0.00144 0.00002
F16 0.00070 -0.00144 0.00002
F17 -0.00337 0.00000 -0.08710
F18 -0.00041 0.00112 0.00251
F19 0.00319 0.00049 -0.01199
F20 0.00131 0.00000 0.00059
F21 -0.00120 0.00000 0.00353
F22 -0.00032 0.00000 0.00377
F23 -0.00452 0.00000 0.00354
F24 0.00072 0.00166 0.00545
F25 0.00319 -0.00049 -0.01199
F26 -0.00003 0.00000 0.00611
Dy1 -0.00003 0.00000 -0.01121
Dy2 0.00027 0.00000 -0.01517
Dy3 -0.00018 0.00000 -0.00772
Dy4 0.00134 0.00000 -0.01202
Dy5 0.00173 0.00000 -0.00227
Dy6 0.00050 0.00000 -0.01131
Au1 0.00638 0.00000 0.00928
Au2 0.00270 0.00000 -0.00352
Au3 0.00093 0.00000 0.26580
Au4 0.00009 0.00000 -0.00335
Au5 0.00002 -0.04892 -0.05078
Au6 0.00002 0.04892 -0.05078
Au7 -0.00198 0.00000 0.00197
Au8 -0.00620 0.00000 -0.04557

Au4 moved by 0.00812 0.01261 0.00000
F1 0.00008 0.00100 0.00046
F2 0.00011 -0.00123 -0.00049
F3 0.00035 0.00013 -0.00028
F4 0.00051 -0.00017 0.00023
F5 -0.00035 0.00086 -0.00044
F6 -0.00035 -0.00086 -0.00044
F7 -0.00043 0.00086 0.00022
F8 -0.00043 -0.00086 0.00022
F9 -0.00015 -0.00001 -0.00007
F10 -0.00019 0.00000 -0.00003
F11 0.00037 -0.00019 -0.00023
F12 0.00049 0.00017 0.00035
F13 0.00365 -0.00112 -0.00467
F14 -0.00323 0.00003 -0.00001
F15 -0.00163 0.00256 -0.00359
F16 -0.00118 -0.00064 0.00054
F17 -0.00110 -0.00001 -0.00270
F18 0.00009 0.00123 -0.00054
F19 0.00162 -0.00135 0.00203
F20 0.00187 0.00067 -0.00242
F21 -0.00082 0.00000 -0.00084
F22 -0.00076 0.00000 0.00035
F23 -0.00281 -0.00001 0.00003
F24 0.00008 -0.00098 0.00045
F25 0.00188 0.00054 0.00103
F26 0.00215 -0.00071 0.00354
Dy1 -0.00048 -0.00022 -0.00270
Dy2 -0.00038 -0.00017 0.00185
Dy3 0.00041 -0.00001 0.00161
Dy4 0.00077 0.00000 -0.00086
Dy5 0.00108 0.00004 0.00109
Dy6 0.00113 0.00004 -0.00130
Au1 0.00082 -0.00002 -0.00119
Au2 -0.00022 0.00108 0.00146
Au3 0.00402 0.00016 -0.00218
Au4 -0.09835 -0.05895 -0.00166
Au5 0.04127 0.03437 0.01199
Au6 0.02966 0.02412 -0.00642
Au7 0.03002 -0.00587 0.00306
Au8 -0.00957 0.00552 0.00256

Au4 moved by -0.00812 -0.01261 0.00000
F1 0.00009 0.00106 0.00047
F2 0.00008 -0.00110 -0.00057
F3 0.00038 0.00003 0.00001
F4 0.00047 -0.00026 0.00054
F5 -0.00034 0.00083 -0.00036
F6 -0.00034 -0.00083 -0.00036
F7 -0.00044 0.00089 0.00030
F8 -0.00044 -0.00089 0.00031
F9 -0.00015 0.00000 0.00005
F10 -0.00019 0.00000 0.00007
F11 0.00036 0.00004 -0.00004
F12 0.00049 0.00026 0.00042
F13 0.00120 0.00116 0.00618
F14 -0.00301 -0.00003 0.00036
F15 0.00269 -0.00035 0.00112
F16 0.00220 -0.00160 -0.00304
F17 0.00030 0.00000 -0.00347
F18 0.00009 0.00110 -0.00052
F19 0.00035 -0.00087 0.00122
F20 0.00208 -0.00067 0.00046
F21 -0.00083 0.00000 -0.00078
F22 -0.00075 0.00000 0.00039
F23 -0.00311 0.00001 0.00064
F24 0.00009 -0.00108 0.00047
F25 0.00013 0.00167 0.00222
F26 -0.00250 0.00071 0.00170
Dy1 -0.00045 0.00022 -0.00252
Dy2 -0.00050 0.00017 0.00197
Dy3 0.00039 0.00001 0.00142
Dy4 0.00078 0.00000 -0.00108
Dy5 0.00113 -0.00004 0.00072
Dy6 0.00107 -0.00004 -0.00176
Au1 -0.00065 0.00003 -0.00120
Au2 0.00186 -0.00106 0.00034
Au3 -0.00698 -0.00013 -0.00121
Au4 0.09858 0.05847 -0.00321
Au5 -0.03755 -0.03206 -0.01112
Au6 -0.03267 -0.02600 0.00713
Au7 -0.03315 0.00586 0.00174
Au8 0.00921 -0.00552 0.00101

Au4 moved by 0.00171 0.00000 0.01490
F1 -0.00006 0.00084 -0.00046
F2 0.00034 -0.00118 -0.00151
F3 0.00000 -0.00025 -0.00126
F4 0.00067 0.00011 -0.00063
F5 -0.00052 0.00088 -0.00145
F6 -0.00052 -0.00088 -0.00145
F7 -0.00026 0.00088 -0.00076
F8 -0.00026 -0.00088 -0.00076
F9 -0.00027 0.00000 -0.00114
F10 -0.00007 0.00000 -0.00115
F11 0.00000 0.00025 -0.00126
F12 0.00067 -0.00011 -0.00063
F13 -0.00007 0.00000 0.00483
F14 -0.00374 0.00000 -0.00173
F15 -0.00004 0.00108 0.00193
F16 -0.00004 -0.00108 0.00193
F17 -0.00057 0.00000 -0.00269
F18 0.00034 0.00118 -0.00151
F19 0.00117 -0.00177 0.00165
F20 0.00064 0.00000 0.00141
F21 -0.00069 0.00000 -0.00188
F22 -0.00093 0.00000 -0.00087
F23 -0.00322 0.00000 0.00014
F24 -0.00006 -0.00084 -0.00046
F25 0.00117 0.00177 0.00165
F26 0.00024 0.00000 0.00520
Dy1 -0.00060 0.00000 0.00196
Dy2 -0.00026 0.00000 0.00399
Dy3 0.00060 0.00000 0.00473
Dy4 0.00058 0.00000 0.00213
Dy5 0.00095 0.00000 0.00459
Dy6 0.00145 0.00000 0.00143
Au1 0.00361 0.00000 0.00425
Au2 0.00177 0.00000 0.00105
Au3 0.00014 0.00000 -0.00082
Au4 -0.01859 0.00000 -0.05665
Au5 0.00784 0.00716 -0.00708
Au6 0.00784 -0.00716 -0.00708
Au7 0.00442 0.00000 0.04861
Au8 -0.00363 0.00000 0.00175

Au4 moved by -0.00171 0.00000 -0.01490
F1 0.00023 0.00121 0.00139
F2 -0.00014 -0.00115 0.00046
F3 0.00074 0.00041 0.00099
F4 0.00032 -0.00052 0.00140
F5 -0.00017 0.00081 0.00066
F6 -0.00017 -0.00081 0.00066
F7 -0.00061 0.00088 0.00128
F8 -0.00061 -0.00088 0.00128
F9 -0.00002 0.00000 0.00112
F10 -0.00030 0.00000 0.00120
F11 0.00074 -0.00041 0.00099
F12 0.00032 0.00052 0.00140
F13 0.00478 0.00000 -0.00324
F14 -0.00251 0.00000 0.00206
F15 0.00109 0.00118 -0.00452
F16 0.00109 -0.00118 -0.00452
F17 -0.00023 0.00000 -0.00344
F18 -0.00014 0.00115 0.00046
F19 0.00079 -0.00046 0.00165
F20 0.00334 0.00000 -0.00328
F21 -0.00096 0.00000 0.00026
F22 -0.00058 0.00000 0.00161
F23 -0.00268 0.00000 0.00052
F24 0.00023 -0.00121 0.00139
F25 0.00079 0.00046 0.00165
F26 -0.00057 0.00000 -0.00004
Dy1 -0.00033 0.00000 -0.00722
Dy2 -0.00063 0.00000 -0.00021
Dy3 0.00020 0.00000 -0.00171
Dy4 0.00097 0.00000 -0.00409
Dy5 0.00126 0.00000 -0.00277
Dy6 0.00075 0.00000 -0.00449
Au1 -0.00333 0.00000 -0.00653
Au2 -0.00013 0.00000 0.00073
Au3 -0.00319 0.00000 -0.00268
Au4 0.02005 0.00000 0.05430
Au5 -0.00755 -0.00726 0.00691
Au6 -0.00755 0.00726 0.00691
Au7 -0.00863 0.00000 -0.04440
Au8 0.00339 0.00000 0.00186

Au5 moved by 0.01500 0.00000 0.00000
F1 0.00008 0.00101 0.00049
F2 0.00009 -0.00115 -0.00056
F3 0.00038 0.00006 -0.00009
F4 0.00051 -0.00019 0.00033
F5 -0.00034 0.00085 -0.00040
F6 -0.00034 -0.00085 -0.00040
F7 -0.00043 0.00088 0.00026
F8 -0.00043 -0.00088 0.00026
F9 -0.00015 0.00000 -0.00001
F10 -0.00019 0.00000 0.00001
F11 0.00036 -0.00006 -0.00013
F12 0.00049 0.00020 0.00037
F13 0.00202 -0.00190 0.00490
F14 -0.00304 0.00003 0.00012
F15 0.00044 0.00125 -0.00104
F16 0.00222 -0.00068 -0.00101
F17 -0.00113 -0.00015 -0.00277
F18 0.00009 0.00115 -0.00053
F19 0.00092 -0.00123 0.00143
F20 0.00158 0.00190 -0.00511
F21 -0.00083 0.00000 -0.00081
F22 -0.00076 0.00000 0.00036
F23 -0.00287 -0.00003 0.00039
F24 0.00008 -0.00101 0.00046
F25 0.00269 0.00068 0.00141
F26 -0.00090 0.00015 0.00231
Dy1 -0.00045 0.00006 -0.00258
Dy2 -0.00043 -0.00006 0.00189
Dy3 0.00040 0.00001 0.00154
Dy4 0.00077 -0.00001 -0.00098
Dy5 0.00110 0.00002 0.00095
Dy6 0.00110 -0.00002 -0.00157
Au1 0.00065 -0.00020 -0.00031
Au2 0.00139 0.00020 0.00001
Au3 -0.00559 0.00090 -0.00127
Au4 0.06539 0.00301 -0.00244
Au5 -0.12358 0.00002 0.00010
Au6 -0.00045 -0.00002 0.00008
Au7 -0.00568 -0.00093 0.00235
Au8 0.06483 -0.00300 0.00198

Au5 moved by -0.01500 0.00000 0.00000
F1 0.00009 0.00105 0.00043
F2 0.00010 -0.00118 -0.00050
F3 0.00035 0.00009 -0.00019
F4 0.00048 -0.00023 0.00043
F5 -0.00034 0.00084 -0.00040
F6 -0.00035 -0.00084 -0.00040
F7 -0.00043 0.00087 0.00026
F8 -0.00043 -0.00087 0.00026
F9 -0.00015 0.00000 -0.00002
F10 -0.00019 0.00000 0.00002
F11 0.00037 -0.00009 -0.00015
F12 0.00050 0.00022 0.00039
F13 0.00275 0.00189 -0.00335
F14 -0.00322 -0.00003 0.00022
F15 0.00060 0.00099 -0.00143
F16 -0.00117 -0.00155 -0.00144
F17 0.00032 0.00011 -0.00336
F18 0.00010 0.00118 -0.00053
F19 0.00107 -0.00098 0.00182
F20 0.00229 -0.00189 0.00317
F21 -0.00083 0.00000 -0.00082
F22 -0.00076 0.00000 0.00037
F23 -0.00306 0.00003 0.00030
F24 0.00008 -0.00105 0.00046
F25 -0.00070 0.00152 0.00182
F26 0.00055 -0.00012 0.00291
Dy1 -0.00048 -0.00006 -0.00262
Dy2 -0.00045 0.00006 0.00193
Dy3 0.00040 -0.00001 0.00151
Dy4 0.00078 0.00001 -0.00095
Dy5 0.00111 -0.00002 0.00087
Dy6 0.00111 0.00001 -0.00149
Au1 -0.00048 0.00019 -0.00208
Au2 0.00027 -0.00019 0.00177
Au3 0.00263 -0.00099 -0.00234
Au4 -0.06487 -0.00680 -0.00297
Au5 0.12426 0.00000 0.00007
Au6 0.00055 0.00000 0.00008
Au7 0.00255 0.00101 0.00349
Au8 -0.06539 0.00679 0.00245

Au5 moved by 0.00000 0.01500 0.00000
F1 0.00009 0.00112 0.00033
F2 0.00009 -0.00107 -0.00066
F3 0.00037 -0.00009 -0.00007
F4 0.00049 -0.00037 0.00044
F5 -0.00036 0.00082 -0.00044
F6 -0.00036 -0.00082 -0.00044
F7 -0.00042 0.00090 0.00022
F8 -0.00042 -0.00090 0.00022
F9 -0.00016 0.00000 -0.00005
F10 -0.00018 0.00001 -0.00002
F11 0.00036 0.00012 -0.00015
F12 0.00050 0.00041 0.00037
F13 0.00252 0.00281 -0.00685
F14 -0.00336 0.00003 0.00026
F15 0.00010 0.00118 -0.00136
F16 0.00018 -0.00085 -0.00047
F17 -0.00053 0.00164 -0.00616
F18 0.00011 0.00108 -0.00060
F19 0.00143 -0.00103 0.00146
F20 0.00184 0.00279 -0.00873
F21 -0.00082 0.00000 -0.00089
F22 -0.00076 -0.00001 0.00029
F23 -0.00272 0.00003 0.00044
F24 0.00007 -0.00111 0.00039
F25 0.00134 0.00137 0.00237
F26 -0.00005 0.00165 -0.00046
Dy1 -0.00044 0.00011 -0.00239
Dy2 -0.00046 0.00012 0.00210
Dy3 0.00040 0.00001 0.00170
Dy4 0.00077 0.00001 -0.00079
Dy5 0.00108 -0.00005 0.00081
Dy6 0.00113 -0.00005 -0.00163
Au1 -0.00114 -0.00017 -0.00330
Au2 0.00209 -0.00016 -0.00126
Au3 0.00140 0.02565 0.04698
Au4 0.00779 0.03393 0.00394
Au5 0.00028 -0.13890 -0.08112
Au6 0.00005 0.00974 -0.00212
Au7 -0.00445 0.02469 0.04928
Au8 -0.00784 0.03532 0.00836

Au5 moved by 0.00000 -0.01500 0.00000
F1 0.00007 0.00093 0.00059
F2 0.00011 -0.00126 -0.00040
F3 0.00036 0.00023 -0.00020
F4 0.00050 -0.00005 0.00032
F5 -0.00033 0.00087 -0.00036
F6 -0.00033 -0.00087 -0.00036
F7 -0.00045 0.00085 0.00030
F8 -0.00044 -0.00085 0.00030
F9 -0.00014 -0.00001 0.00002
F10 -0.00020 0.00000 0.00005
F11 0.00038 -0.00027 -0.00012
F12 0.00048 0.00001 0.00039
F13 0.00228 -0.00279 0.00852
F14 -0.00289 -0.00003 0.00007
F15 0.00096 0.00105 -0.00107
F16 0.00086 -0.00139 -0.00198
F17 -0.00027 -0.00165 0.00000
F18 0.00008 0.00125 -0.00046
F19 0.00057 -0.00117 0.00176
F20 0.00207 -0.00282 0.00667
F21 -0.00083 0.00001 -0.00074
F22 -0.00075 0.00000 0.00044
F23 -0.00320 -0.00003 0.00025
F24 0.00009 -0.00094 0.00053
F25 0.00064 0.00083 0.00086
F26 -0.00030 -0.00165 0.00570
Dy1 -0.00048 -0.00012 -0.00280
Dy2 -0.00042 -0.00011 0.00170
Dy3 0.00039 -0.00001 0.00135
Dy4 0.00078 -0.00001 -0.00114
Dy5 0.00113 0.00004 0.00102
Dy6 0.00107 0.00004 -0.00143
Au1 0.00135 0.00016 0.00096
Au2 -0.00040 0.00017 0.00299
Au3 -0.00435 -0.02469 -0.04816
Au4 -0.00727 -0.03533 -0.00885
Au5 0.00023 0.13892 0.08128
Au6 0.00004 -0.00976 0.00228
Au7 0.00133 -0.02566 -0.04586
Au8 0.00727 -0.03392 -0.00443

Au5 moved by 0.00171 0.00000 0.01490
F1 -0.00007 0.00090 -0.00046
F2 0.00025 -0.00129 -0.00146
F3 0.00021 0.00018 -0.00110
F4 0.00065 -0.00010 -0.00059
F5 -0.00051 0.00088 -0.00138
F6 -0.00051 -0.00088 -0.00138
F7 -0.00027 0.00085 -0.00072
F8 -0.00027 -0.00085 -0.00072
F9 -0.00026 0.00000 -0.00111
F10 -0.00008 0.00000 -0.00108
F11 0.00022 -0.00014 -0.00102
F12 0.00064 0.00013 -0.00051
F13 0.00101 -0.00335 0.00535
F14 -0.00298 -0.00014 -0.00085
F15 0.00082 0.00021 -0.00061
F16 0.00016 -0.00091 -0.00131
F17 -0.00064 0.00190 -0.00223
F18 0.00026 0.00131 -0.00142
F19 0.00067 -0.00205 0.00219
F20 0.00324 -0.00282 0.00262
F21 -0.00069 0.00000 -0.00186
F22 -0.00089 0.00000 -0.00068
F23 -0.00307 -0.00014 -0.00067
F24 -0.00008 -0.00088 -0.00043
F25 0.00174 0.00122 0.00149
F26 -0.00012 0.00192 0.00328
Dy1 -0.00062 -0.00013 -0.00014
Dy2 -0.00028 -0.00013 0.00435
Dy3 0.00059 0.00000 0.00451
Dy4 0.00059 0.00000 0.00202
Dy5 0.00093 0.00003 0.00424
Dy6 0.00128 0.00002 0.00178
Au1 0.00330 0.00037 0.00349
Au2 -0.00215 0.00047 0.00527
Au3 0.00030 0.03144 0.04892
Au4 0.01210 0.01142 -0.00953
Au5 -0.01429 -0.08064 -0.09881
Au6 -0.00001 0.00218 -0.00418
Au7 -0.00422 0.02879 0.05073
Au8 0.00306 0.01022 -0.00598

Au5 moved by -0.00171 0.00000 -0.01490
F1 0.00024 0.00116 0.00138
F2 -0.00006 -0.00104 0.00039
F3 0.00052 -0.00003 0.00082
F4 0.00033 -0.00032 0.00135
F5 -0.00018 0.00082 0.00058
F6 -0.00018 -0.00081 0.00058
F7 -0.00060 0.00091 0.00124
F8 -0.00060 -0.00091 0.00124
F9 -0.00004 0.00000 0.00109
F10 -0.00030 0.00000 0.00111
F11 0.00051 0.00000 0.00075
F12 0.00035 0.00028 0.00127
F13 0.00376 0.00324 -0.00375
F14 -0.00326 0.00014 0.00119
F15 0.00021 0.00203 -0.00185
F16 0.00088 -0.00133 -0.00115
F17 -0.00017 -0.00189 -0.00381
F18 -0.00007 0.00102 0.00036
F19 0.00131 -0.00016 0.00104
F20 0.00066 0.00289 -0.00454
F21 -0.00096 0.00000 0.00023
F22 -0.00062 0.00000 0.00141
F23 -0.00283 0.00014 0.00135
F24 0.00025 -0.00118 0.00135
F25 0.00025 0.00099 0.00175
F26 -0.00024 -0.00193 0.00184
Dy1 -0.00031 0.00012 -0.00504
Dy2 -0.00060 0.00014 -0.00054
Dy3 0.00021 0.00000 -0.00146
Dy4 0.00096 0.00000 -0.00395
Dy5 0.00128 -0.00003 -0.00240
Dy6 0.00093 -0.00003 -0.00484
Au1 -0.00302 -0.00042 -0.00577
Au2 0.00390 -0.00042 -0.00358
Au3 -0.00325 -0.02899 -0.04972
Au4 -0.01154 -0.01134 0.00541
Au5 0.01393 0.08072 0.09887
Au6 0.00010 -0.00220 0.00433
Au7 0.00131 -0.03122 -0.04766
Au8 -0.00307 -0.01032 0.00913

Au7 moved by 0.00812 0.01261 0.00000
F1 0.00008 0.00106 0.00047
F2 0.00013 -0.00092 -0.00043
F3 0.00004 -0.00033 -0.00152
F4 0.00047 -0.00027 0.00048
F5 -0.00034 0.00084 -0.00039
F6 -0.00034 -0.00083 -0.00038
F7 -0.00043 0.00087 0.00029
F8 -0.00044 -0.00091 0.00027
F9 -0.00015 -0.00010 0.00001
F10 -0.00019 0.00000 0.00004
F11 0.00050 -0.00025 0.00107
F12 0.00052 0.00027 0.00036
F13 0.00198 0.00015 0.00322
F14 -0.00297 0.00001 0.00047
F15 0.00166 -0.00345 -0.00200
F16 0.00423 -0.00529 0.00233
F17 -0.00024 -0.00087 -0.00341
F18 0.00009 0.00138 -0.00057
F19 0.00056 -0.00076 0.00122
F20 0.00204 -0.00046 0.00011
F21 -0.00083 0.00000 -0.00082
F22 -0.00077 0.00009 0.00033
F23 -0.00330 -0.00132 0.00083
F24 0.00008 -0.00109 0.00043
F25 0.00041 0.00155 0.00210
F26 -0.00050 0.00172 0.00197
Dy1 0.00152 -0.00696 -0.00188
Dy2 -0.00046 0.00016 0.00209
Dy3 0.00039 -0.00015 0.00148
Dy4 0.00078 0.00002 -0.00100
Dy5 0.00110 -0.00002 0.00077
Dy6 0.00113 0.00117 -0.00171
Au1 -0.00079 -0.00062 -0.00201
Au2 0.00238 0.02194 0.00043
Au3 -0.00382 0.00420 -0.00115
Au4 0.03195 -0.00586 -0.00184
Au5 -0.00306 0.01992 0.02484
Au6 -0.00131 0.02235 -0.02605
Au7 -0.03740 -0.04739 -0.00198
Au8 0.00529 0.00016 0.00150

Au7 moved by -0.00812 -0.01261 0.00000
F1 0.00009 0.00100 0.00044
F2 0.00006 -0.00138 -0.00066
F3 0.00070 0.00044 0.00128
F4 0.00051 -0.00015 0.00027
F5 -0.00035 0.00085 -0.00042
F6 -0.00035 -0.00086 -0.00043
F7 -0.00043 0.00089 0.00022
F8 -0.00042 -0.00085 0.00025
F9 -0.00015 0.00010 -0.00004
F10 -0.00019 0.00000 -0.00002
F11 0.00024 0.00014 -0.00133
F12 0.00047 0.00015 0.00039
F13 0.00283 -0.00017 -0.00176
F14 -0.00328 -0.00001 -0.00014
F15 -0.00047 0.00581 -0.00048
F16 -0.00349 0.00286 -0.00500
F17 -0.00057 0.00087 -0.00273
F18 0.00010 0.00093 -0.00052
F19 0.00144 -0.00146 0.00203
F20 0.00187 0.00048 -0.00208
F21 -0.00083 0.00000 -0.00082
F22 -0.00074 -0.00010 0.00039
F23 -0.00263 0.00132 -0.00010
F24 0.00008 -0.00097 0.00048
F25 0.00160 0.00066 0.00114
F26 0.00011 -0.00174 0.00382
Dy1 -0.00243 0.00698 -0.00331
Dy2 -0.00042 -0.00016 0.00175
Dy3 0.00040 0.00015 0.00160
Dy4 0.00077 -0.00002 -0.00091
Dy5 0.00111 0.00002 0.00108
Dy6 0.00108 -0.00118 -0.00138
Au1 0.00098 0.00062 -0.00037
Au2 -0.00069 -0.02204 0.00121
Au3 0.00092 -0.00420 -0.00214
Au4 -0.03121 0.00587 -0.00169
Au5 0.00304 -0.01930 -0.02362
Au6 0.00151 -0.02310 0.02739
Au7 0.03446 0.04764 0.00422
Au8 -0.00569 -0.00014 0.00197

Au7 moved by 0.00171 0.00000 0.01490
F1 -0.00042 0.00100 -0.00258
F2 0.00074 0.00152 -0.00550
F3 0.00077 -0.00561 0.00012
F4 0.00103 -0.00049 -0.00231
F5 -0.00093 0.00070 -0.00358
F6 -0.00093 -0.00070 -0.00358
F7 0.00022 0.00145 -0.00259
F8 0.00022 -0.00145 -0.00259
F9 -0.00068 0.00000 -0.00284
F10 0.00021 0.00000 -0.00349
F11 0.00077 0.00561 0.00012
F12 0.00103 0.00049 -0.00231
F13 0.00157 0.00000 0.00031
F14 -0.00462 0.00000 -0.00289
F15 0.00372 -0.00058 0.01299
F16 0.00372 0.00058 0.01299
F17 -0.00019 0.00000 -0.00672
F18 0.00074 -0.00152 -0.00550
F19 0.00094 -0.00144 0.00039
F20 -0.00032 0.00000 0.00318
F21 -0.00039 0.00000 -0.00421
F22 -0.00113 0.00000 -0.00398
F23 -0.00768 0.00000 0.00719
F24 -0.00042 -0.00100 -0.00258
F25 0.00094 0.00144 0.00039
F26 -0.00323 0.00000 0.08632
Dy1 0.00107 0.00000 0.01477
Dy2 -0.00002 0.00000 0.01059
Dy3 0.00095 0.00000 0.01253
Dy4 0.00019 0.00000 0.00824
Dy5 0.00049 0.00000 0.01061
Dy6 0.00174 0.00000 0.00157
Au1 0.00156 0.00000 0.00285
Au2 0.00778 0.00000 -0.00978
Au3 -0.00296 0.00000 -0.00063
Au4 0.00876 0.00000 0.04501
Au5 -0.00108 0.04826 0.05039
Au6 -0.00108 -0.04826 0.05039
Au7 -0.01509 0.00000 -0.26604
Au8 0.00201 0.00000 0.00273

Au7 moved by -0.00171 0.00000 -0.01490
F1 0.00059 0.00106 0.00350
F2 -0.00056 -0.00388 0.00447
F3 -0.00005 0.00583 -0.00043
F4 -0.00005 0.00006 0.00308
F5 0.00025 0.00099 0.00278
F6 0.00025 -0.00099 0.00278
F7 -0.00108 0.00030 0.00311
F8 -0.00108 -0.00030 0.00311
F9 0.00039 0.00000 0.00282
F10 -0.00059 0.00000 0.00353
F11 -0.00005 -0.00583 -0.00043
F12 -0.00005 -0.00006 0.00308
F13 0.00325 0.00000 0.00125
F14 -0.00162 0.00000 0.00325
F15 -0.00282 0.00301 -0.01552
F16 -0.00282 -0.00301 -0.01552
F17 -0.00060 0.00000 0.00053
F18 -0.00056 0.00388 0.00447
F19 0.00103 -0.00077 0.00288
F20 0.00419 0.00000 -0.00488
F21 -0.00127 0.00000 0.00259
F22 -0.00038 0.00000 0.00473
F23 0.00185 0.00000 -0.00664
F24 0.00059 -0.00106 0.00350
F25 0.00103 0.00077 0.00288
F26 0.00324 0.00000 -0.08893
Dy1 -0.00205 0.00000 -0.02014
Dy2 -0.00087 0.00000 -0.00678
Dy3 -0.00016 0.00000 -0.00952
Dy4 0.00136 0.00000 -0.01018
Dy5 0.00172 0.00000 -0.00881
Dy6 0.00046 0.00000 -0.00455
Au1 -0.00140 0.00000 -0.00527
Au2 -0.00620 0.00000 0.01158
Au3 -0.00006 0.00000 -0.00274
Au4 -0.00698 0.00000 -0.04770
Au5 0.00101 -0.04562 -0.04760
Au6 0.00101 0.04562 -0.04760
Au7 0.01135 0.00000 0.27255
Au8 -0.00226 0.00000 0.00079

Au8 moved by 0.00812 0.01261 0.00000
F1 0.00008 0.00109 0.00046
F2 0.00009 -0.00112 -0.00052
F3 0.00036 0.00003 -0.00011
F4 0.00050 -0.00033 0.00048
F5 -0.00034 0.00083 -0.00036
F6 -0.00034 -0.00083 -0.00036
F7 -0.00044 0.00089 0.00030
F8 -0.00044 -0.00089 0.00030
F9 -0.00015 0.00000 0.00004
F10 -0.00019 0.00000 0.00007
F11 0.00039 -0.00003 0.00001
F12 0.00048 0.00026 0.00053
F13 0.00233 0.00067 0.00222
F14 -0.00297 -0.00001 0.00048
F15 0.00141 0.00055 -0.00065
F16 0.00114 -0.00137 -0.00164
F17 0.00193 -0.00070 -0.00399
F18 0.00009 0.00113 -0.00053
F19 -0.00072 -0.00061 -0.00016
F20 0.00322 -0.00111 0.00451
F21 -0.00083 0.00000 -0.00080
F22 -0.00075 0.00000 0.00039
F23 -0.00307 0.00003 0.00052
F24 0.00010 -0.00110 0.00042
F25 -0.00116 0.00253 0.00398
F26 -0.00087 -0.00001 0.00224
Dy1 -0.00041 -0.00017 -0.00254
Dy2 -0.00046 -0.00022 0.00202
Dy3 0.00039 0.00000 0.00142
Dy4 0.00078 -0.00001 -0.00105
Dy5 0.00113 0.00004 0.00069
Dy6 0.00108 0.00004 -0.00170
Au1 -0.00096 0.00108 -0.00177
Au2 0.00156 -0.00002 0.00089
Au3 0.03012 -0.00588 -0.00184
Au4 -0.00902 0.00552 -0.00310
Au5 0.02966 0.02412 0.00661
Au6 0.04125 0.03435 -0.01183
Au7 0.00392 0.00017 0.00334
Au8 -0.09890 -0.05894 0.00104

Au8 moved by -0.00812 -0.01261 0.00000
F1 0.00008 0.00096 0.00045
F2 0.00010 -0.00122 -0.00054
F3 0.00037 0.00012 -0.00018
F4 0.00049 -0.00010 0.00028
F5 -0.00035 0.00086 -0.00044
F6 -0.00035 -0.00086 -0.00045
F7 -0.00043 0.00087 0.00022
F8 -0.00043 -0.00087 0.00022
F9 -0.00015 0.00000 -0.00006
F10 -0.00019 0.00001 -0.00004
F11 0.00035 -0.00013 -0.00029
F12 0.00051 0.00016 0.00023
F13 0.00251 -0.00068 -0.00065
F14 -0.00328 0.00001 -0.00013
F15 -0.00035 0.00169 -0.00182
F16 -0.00012 -0.00088 -0.00083
F17 -0.00273 0.00071 -0.00217
F18 0.00010 0.00120 -0.00054
F19 0.00269 -0.00160 0.00343
F20 0.00075 0.00116 -0.00641
F21 -0.00082 0.00000 -0.00084
F22 -0.00076 0.00000 0.00034
F23 -0.00284 -0.00003 0.00015
F24 0.00007 -0.00096 0.00050
F25 0.00317 -0.00035 -0.00072
F26 0.00052 0.00000 0.00301
Dy1 -0.00052 0.00017 -0.00266
Dy2 -0.00042 0.00022 0.00182
Dy3 0.00041 0.00000 0.00164
Dy4 0.00077 0.00001 -0.00086
Dy5 0.00108 -0.00004 0.00114
Dy6 0.00112 -0.00005 -0.00133
Au1 0.00112 -0.00107 -0.00063
Au2 0.00009 0.00003 0.00090
Au3 -0.03306 0.00587 -0.00072
Au4 0.00976 -0.00552 -0.00144
Au5 -0.03266 -0.02596 -0.00699
Au6 -0.03754 -0.03208 0.01129
Au7 -0.00706 -0.00013 0.00229
Au8 0.09802 0.05846 0.00285

Au8 moved by 0.00171 0.00000 0.01490
F1 -0.00015 0.00105 -0.00053
F2 0.00024 -0.00133 -0.00145
F3 0.00020 0.00037 -0.00111
F4 0.00086 -0.00058 -0.00069
F5 -0.00052 0.00084 -0.00140
F6 -0.00052 -0.00084 -0.00140
F7 -0.00026 0.00084 -0.00078
F8 -0.00026 -0.00084 -0.00078
F9 -0.00026 0.00000 -0.00116
F10 -0.00006 0.00000 -0.00109
F11 0.00020 -0.00037 -0.00111
F12 0.00086 0.00058 -0.00069
F13 0.00373 0.00000 0.00375
F14 -0.00278 0.00000 0.00013
F15 0.00067 0.00040 -0.00121
F16 0.00067 -0.00040 -0.00121
F17 0.00019 0.00000 -0.00081
F18 0.00024 0.00133 -0.00145
F19 0.00071 -0.00138 0.00504
F20 0.00483 0.00000 0.00532
F21 -0.00065 0.00000 -0.00205
F22 -0.00089 0.00000 -0.00069
F23 -0.00239 0.00000 -0.00147
F24 -0.00015 -0.00105 -0.00053
F25 0.00071 0.00138 0.00504
F26 -0.00029 0.00000 0.00282
Dy1 -0.00062 0.00000 -0.00046
Dy2 -0.00031 0.00000 0.00656
Dy3 0.00059 0.00000 0.00459
Dy4 0.00058 0.00000 0.00221
Dy5 0.00076 0.00000 0.00377
Dy6 0.00124 0.00000 0.00207
Au1 -0.00133 0.00000 -0.00130
Au2 -0.00228 0.00000 0.00622
Au3 0.00590 0.00000 0.04527
Au4 -0.00022 0.00000 -0.00268
Au5 0.00712 0.00555 -0.00781
Au6 0.00712 -0.00555 -0.00781
Au7 -0.00084 0.00000 0.00400
Au8 -0.02260 0.00000 -0.05512

Au8 moved by -0.00171 0.00000 -0.01490
F1 0.00032 0.00101 0.00145
F2 -0.00005 -0.00099 0.00039
F3 0.00053 -0.00023 0.00084
F4 0.00013 0.00015 0.00145
F5 -0.00017 0.00085 0.00060
F6 -0.00017 -0.00085 0.00060
F7 -0.00060 0.00091 0.00130
F8 -0.00060 -0.00091 0.00130
F9 -0.00003 0.00000 0.00114
F10 -0.00031 0.00000 0.00112
F11 0.00053 0.00023 0.00084
F12 0.00013 -0.00015 0.00145
F13 0.00113 0.00000 -0.00222
F14 -0.00344 0.00000 0.00024
F15 0.00037 0.00186 -0.00129
F16 0.00037 -0.00186 -0.00129
F17 -0.00096 0.00000 -0.00527
F18 -0.00005 0.00099 0.00039
F19 0.00124 -0.00086 -0.00166
F20 -0.00107 0.00000 -0.00739
F21 -0.00100 0.00000 0.00042
F22 -0.00063 0.00000 0.00142
F23 -0.00354 0.00000 0.00218
F24 0.00032 -0.00101 0.00145
F25 0.00124 0.00086 -0.00166
F26 -0.00005 0.00000 0.00239
Dy1 -0.00031 0.00000 -0.00471
Dy2 -0.00057 0.00000 -0.00269
Dy3 0.00020 0.00000 -0.00154
Dy4 0.00097 0.00000 -0.00414
Dy5 0.00145 0.00000 -0.00195
Dy6 0.00096 0.00000 -0.00513
Au1 0.00147 0.00000 -0.00112
Au2 0.00406 0.00000 -0.00460
Au3 -0.00817 0.00000 -0.04728
Au4 0.00090 0.00000 -0.00190
Au5 -0.00728 -0.00542 0.00825
Au6 -0.00728 0.00542 0.00825
Au7 -0.00228 0.00000 0.00172
Au8 0.02223 0.00000 0.05666
```

### The stretched cell

Its vectors, as rows in Å, are:

```
 4.3183   0.0000   0.0001
 0.0000   6.6827   0.0000
 2.1506   0.0000  18.7092
```

It returned this stress in GPa, positive in tension:

```
 1.1582   0.0000  -0.0002
 0.0000   1.1669   0.0000
-0.0002   0.0000   1.1617
```

So its pressure is -1.1646 GPa from the relaxed cell's 0.0023, at a volume +1.20% from it. The largest force left on an atom is 3.0 meV/Å. Its displaced cells returned these forces in eV/Å, with the shifts in Å:

```
at rest
F1 -0.00006 0.00110 0.00050
F2 -0.00005 -0.00126 -0.00056
F3 0.00022 0.00004 -0.00026
F4 0.00035 -0.00019 0.00048
F5 -0.00021 0.00091 -0.00045
F6 -0.00021 -0.00091 -0.00045
F7 -0.00030 0.00094 0.00028
F8 -0.00030 -0.00094 0.00028
F9 -0.00018 0.00000 -0.00004
F10 -0.00021 0.00000 0.00000
F11 0.00022 -0.00004 -0.00026
F12 0.00035 0.00019 0.00048
F13 0.00183 0.00000 0.00008
F14 -0.00283 0.00000 0.00009
F15 0.00070 0.00050 -0.00071
F16 0.00070 -0.00050 -0.00071
F17 -0.00032 0.00000 -0.00214
F18 -0.00005 0.00126 -0.00056
F19 0.00123 -0.00046 0.00110
F20 0.00142 0.00000 -0.00040
F21 -0.00081 0.00000 -0.00085
F22 -0.00072 0.00000 0.00040
F23 -0.00263 0.00000 0.00036
F24 -0.00006 -0.00110 0.00050
F25 0.00123 0.00046 0.00110
F26 -0.00006 0.00000 0.00171
Dy1 -0.00024 0.00000 -0.00297
Dy2 -0.00024 0.00000 0.00228
Dy3 0.00014 0.00000 0.00155
Dy4 0.00052 0.00000 -0.00092
Dy5 0.00143 0.00000 0.00102
Dy6 0.00144 0.00000 -0.00158
Au1 0.00024 0.00000 -0.00138
Au2 0.00082 0.00000 0.00111
Au3 -0.00128 0.00000 -0.00069
Au4 0.00038 0.00000 -0.00149
Au5 0.00017 0.00007 0.00014
Au6 0.00017 -0.00007 0.00014
Au7 -0.00182 0.00000 0.00176
Au8 -0.00095 0.00000 0.00110

F1 moved by 0.01500 0.00000 0.00000
F1 -0.11329 0.04457 -0.02431
F2 -0.00008 -0.00122 0.00001
F3 0.00031 0.00006 0.00027
F4 0.00372 -0.00692 -0.00394
F5 0.00013 -0.00063 0.00044
F6 0.00396 -0.00704 0.01469
F7 -0.00032 0.00139 0.00014
F8 -0.00150 -0.00033 0.00101
F9 0.00005 0.00009 0.00042
F10 0.00229 0.00539 -0.00368
F11 0.00032 -0.00006 0.00027
F12 0.04936 0.00177 -0.00582
F13 0.00183 -0.00002 0.00020
F14 -0.00326 -0.00001 -0.00104
F15 0.00074 0.00049 -0.00042
F16 0.00074 -0.00049 -0.00042
F17 0.00090 0.00189 -0.00424
F18 -0.00017 0.00121 0.00009
F19 0.00132 0.00045 0.00156
F20 0.00125 0.00000 -0.00008
F21 0.03035 -0.00806 -0.00934
F22 -0.00066 -0.00013 0.00137
F23 -0.00292 0.00000 0.00095
F24 -0.00654 -0.00503 -0.00202
F25 0.00096 -0.00129 0.00273
F26 -0.00003 0.00000 0.00249
Dy1 -0.00018 0.00000 -0.00484
Dy2 0.01591 -0.01491 0.02409
Dy3 -0.00158 0.00116 0.00047
Dy4 0.00653 -0.00179 0.00394
Dy5 0.01030 -0.01108 0.00951
Dy6 0.00134 0.00007 -0.00329
Au1 0.00040 0.00050 -0.00062
Au2 0.00116 0.00000 0.00033
Au3 -0.00124 -0.00002 -0.00136
Au4 0.00036 0.00000 -0.00163
Au5 0.00016 0.00007 -0.00001
Au6 0.00017 -0.00006 -0.00002
Au7 -0.00182 0.00000 0.00125
Au8 -0.00093 -0.00001 0.00086

F1 moved by -0.01500 0.00000 0.00000
F1 0.11452 -0.04245 0.02709
F2 -0.00001 -0.00128 -0.00115
F3 0.00013 0.00001 -0.00080
F4 -0.00309 0.00664 0.00499
F5 -0.00057 0.00242 -0.00132
F6 -0.00450 0.00518 -0.01544
F7 -0.00026 0.00050 0.00041
F8 0.00093 -0.00156 -0.00045
F9 -0.00044 -0.00009 -0.00057
F10 -0.00268 -0.00543 0.00372
F11 0.00012 -0.00001 -0.00080
F12 -0.04858 -0.00227 0.00574
F13 0.00184 0.00002 -0.00005
F14 -0.00239 0.00004 0.00127
F15 0.00067 0.00052 -0.00101
F16 0.00067 -0.00051 -0.00101
F17 -0.00158 -0.00192 -0.00001
F18 0.00008 0.00130 -0.00123
F19 0.00115 -0.00135 0.00062
F20 0.00160 0.00000 -0.00074
F21 -0.03225 0.00873 0.00824
F22 -0.00080 0.00013 -0.00058
F23 -0.00234 0.00000 -0.00026
F24 0.00641 0.00253 0.00306
F25 0.00151 0.00224 -0.00059
F26 -0.00008 0.00000 0.00090
Dy1 -0.00030 0.00000 -0.00104
Dy2 -0.01754 0.01608 -0.02092
Dy3 0.00186 -0.00117 0.00266
Dy4 -0.00551 0.00177 -0.00595
Dy5 -0.00726 0.01049 -0.00760
Dy6 0.00155 -0.00007 0.00019
Au1 0.00005 -0.00050 -0.00213
Au2 0.00047 0.00000 0.00191
Au3 -0.00131 0.00002 -0.00003
Au4 0.00041 0.00000 -0.00135
Au5 0.00017 0.00007 0.00030
Au6 0.00017 -0.00009 0.00031
Au7 -0.00182 0.00001 0.00228
Au8 -0.00098 0.00001 0.00134

F1 moved by 0.00000 0.01500 0.00000
F1 0.04314 -0.14911 -0.00115
F2 -0.00008 -0.00209 -0.00105
F3 0.00028 0.00042 -0.00002
F4 -0.00489 0.01142 0.00736
F5 0.00154 0.00915 -0.00569
F6 -0.00629 -0.00358 -0.01628
F7 -0.00174 -0.00262 0.00100
F8 -0.00275 0.00300 0.00202
F9 0.00144 -0.00082 0.00482
F10 0.00556 0.00999 -0.00993
F11 0.00028 -0.00045 -0.00003
F12 -0.00318 -0.00695 0.01326
F13 0.00284 -0.00004 0.00135
F14 -0.00074 0.00385 0.00746
F15 0.00073 0.00045 -0.00069
F16 0.00073 -0.00045 -0.00069
F17 -0.00100 0.00046 -0.01208
F18 -0.00009 0.00216 -0.00092
F19 0.00097 -0.00254 0.00110
F20 0.00138 0.00000 -0.00033
F21 -0.01049 0.00580 0.00866
F22 -0.00067 0.00019 -0.00072
F23 -0.00270 0.00000 0.00053
F24 0.00369 0.05056 0.00185
F25 0.00133 0.00314 0.00000
F26 -0.00009 0.00001 0.00173
Dy1 -0.00024 -0.00006 -0.00241
Dy2 -0.01446 0.02540 -0.00601
Dy3 0.00089 -0.00221 0.00954
Dy4 0.00195 0.02369 0.00983
Dy5 -0.01395 0.02171 -0.00684
Dy6 0.00147 0.00047 -0.00333
Au1 -0.00248 -0.00122 -0.00628
Au2 0.00089 0.00001 0.00095
Au3 -0.00129 0.00026 0.00184
Au4 0.00027 0.00001 -0.00169
Au5 0.00015 0.00016 0.00001
Au6 0.00015 -0.00015 -0.00001
Au7 -0.00172 -0.00002 0.00173
Au8 -0.00080 0.00000 0.00111

F1 moved by 0.00000 -0.01500 0.00000
F1 -0.04392 0.15233 0.00092
F2 -0.00002 -0.00041 -0.00008
F3 0.00016 -0.00035 -0.00050
F4 0.00573 -0.01202 -0.00664
F5 -0.00200 -0.00748 0.00495
F6 0.00584 0.00200 0.01540
F7 0.00116 0.00453 -0.00048
F8 0.00218 -0.00493 -0.00147
F9 -0.00179 0.00081 -0.00487
F10 -0.00616 -0.01014 0.01025
F11 0.00015 0.00037 -0.00049
F12 0.00397 0.00776 -0.01231
F13 0.00081 0.00004 -0.00120
F14 -0.00495 -0.00390 -0.00744
F15 0.00068 0.00056 -0.00073
F16 0.00068 -0.00056 -0.00073
F17 0.00029 -0.00053 0.00782
F18 0.00000 0.00034 -0.00020
F19 0.00150 0.00164 0.00111
F20 0.00146 0.00000 -0.00047
F21 0.00874 -0.00598 -0.01029
F22 -0.00078 -0.00019 0.00153
F23 -0.00257 0.00000 0.00019
F24 -0.00388 -0.05120 -0.00084
F25 0.00114 -0.00224 0.00220
F26 -0.00002 -0.00001 0.00168
Dy1 -0.00024 0.00006 -0.00353
Dy2 0.01279 -0.02419 0.00933
Dy3 -0.00060 0.00214 -0.00655
Dy4 -0.00078 -0.02269 -0.00998
Dy5 0.01870 -0.02624 0.00955
Dy6 0.00141 -0.00045 0.00017
Au1 0.00299 0.00117 0.00354
Au2 0.00074 -0.00001 0.00127
Au3 -0.00127 -0.00025 -0.00325
Au4 0.00050 -0.00001 -0.00130
Au5 0.00019 -0.00002 0.00028
Au6 0.00019 0.00000 0.00030
Au7 -0.00192 0.00002 0.00178
Au8 -0.00111 0.00000 0.00108

F1 moved by 0.00171 0.00000 0.01490
F1 -0.03834 0.00352 -0.12112
F2 -0.00063 -0.00174 0.00306
F3 0.00092 0.00066 0.00321
F4 0.00464 -0.00933 -0.00825
F5 0.00108 0.00687 -0.00533
F6 0.01567 -0.01768 0.02321
F7 -0.00176 0.00013 0.00427
F8 -0.00418 0.00189 0.00405
F9 0.00159 -0.00059 0.00742
F10 -0.00279 -0.00607 -0.00485
F11 0.00090 -0.00066 0.00324
F12 0.00780 0.01374 -0.00040
F13 0.00246 -0.00007 0.00158
F14 -0.00273 0.00451 0.00221
F15 0.00093 0.00040 0.00109
F16 0.00093 -0.00040 0.00109
F17 -0.00201 -0.00610 0.01271
F18 -0.00072 0.00161 0.00304
F19 0.00144 0.00023 0.00276
F20 0.00030 0.00000 0.00169
F21 -0.00172 0.00768 -0.01210
F22 -0.00010 -0.00028 0.00427
F23 -0.00448 0.00000 0.00428
F24 -0.00331 -0.00299 -0.01364
F25 0.00106 -0.00072 0.00245
F26 0.00004 -0.00001 0.00654
Dy1 0.00025 0.00007 -0.01374
Dy2 0.01733 -0.00128 0.04282
Dy3 -0.00178 0.00332 -0.00463
Dy4 0.00712 0.01208 0.04312
Dy5 0.00153 -0.00721 0.03916
Dy6 0.00075 -0.00034 -0.01435
Au1 -0.00173 -0.00132 -0.00408
Au2 0.00302 -0.00001 -0.00390
Au3 -0.00140 0.00008 -0.00565
Au4 0.00027 0.00000 -0.00241
Au5 0.00020 -0.00008 -0.00077
Au6 0.00017 0.00003 -0.00074
Au7 -0.00180 0.00002 -0.00137
Au8 -0.00089 0.00003 0.00008

F1 moved by -0.00171 0.00000 -0.01490
F1 0.03875 -0.00432 0.11938
F2 0.00053 -0.00078 -0.00419
F3 -0.00048 -0.00058 -0.00372
F4 -0.00401 0.00915 0.00934
F5 -0.00145 -0.00489 0.00426
F6 -0.01550 0.01530 -0.02325
F7 0.00115 0.00173 -0.00370
F8 0.00350 -0.00371 -0.00346
F9 -0.00193 0.00057 -0.00743
F10 0.00240 0.00608 0.00468
F11 -0.00046 0.00058 -0.00375
F12 -0.00746 -0.01351 0.00167
F13 0.00122 0.00007 -0.00141
F14 -0.00290 -0.00461 -0.00203
F15 0.00048 0.00060 -0.00250
F16 0.00048 -0.00061 -0.00250
F17 0.00150 0.00630 -0.01731
F18 0.00062 0.00091 -0.00416
F19 0.00102 -0.00117 -0.00055
F20 0.00253 0.00000 -0.00249
F21 0.00022 -0.00774 0.01016
F22 -0.00135 0.00028 -0.00347
F23 -0.00078 0.00000 -0.00356
F24 0.00322 0.00055 0.01462
F25 0.00140 0.00166 -0.00024
F26 -0.00015 0.00001 -0.00312
Dy1 -0.00073 -0.00007 0.00780
Dy2 -0.01925 0.00264 -0.03949
Dy3 0.00204 -0.00331 0.00784
Dy4 -0.00569 -0.00975 -0.04150
Dy5 0.00137 0.00701 -0.03716
Dy6 0.00213 0.00034 0.01114
Au1 0.00219 0.00131 0.00125
Au2 -0.00138 0.00001 0.00611
Au3 -0.00115 -0.00008 0.00428
Au4 0.00049 0.00000 -0.00058
Au5 0.00013 0.00022 0.00105
Au6 0.00016 -0.00017 0.00102
Au7 -0.00184 -0.00002 0.00487
Au8 -0.00102 -0.00003 0.00211

F2 moved by 0.01500 0.00000 0.00000
F1 -0.00010 0.00107 -0.00008
F2 -0.11326 -0.04472 0.02423
F3 0.00359 0.00677 0.00416
F4 0.00044 -0.00021 -0.00005
F5 -0.00141 0.00030 -0.00118
F6 -0.00024 -0.00135 -0.00031
F7 0.00388 0.00708 -0.01486
F8 0.00005 0.00059 -0.00061
F9 0.00232 -0.00539 0.00364
F10 0.00003 -0.00009 -0.00046
F11 0.04922 -0.00162 0.00604
F12 0.00044 0.00021 -0.00005
F13 0.00166 0.00000 -0.00025
F14 -0.00311 0.00000 -0.00050
F15 0.00079 -0.00040 -0.00117
F16 0.00043 0.00124 -0.00234
F17 -0.00030 0.00000 -0.00292
F18 -0.00652 0.00519 0.00196
F19 0.00127 -0.00045 0.00081
F20 0.00141 0.00002 -0.00053
F21 -0.00074 0.00013 -0.00182
F22 0.03044 0.00806 0.00889
F23 -0.00306 0.00001 0.00149
F24 -0.00018 -0.00105 -0.00015
F25 0.00127 0.00045 0.00081
F26 0.00116 -0.00189 0.00381
Dy1 0.01591 0.01491 -0.02477
Dy2 -0.00018 0.00000 0.00416
Dy3 0.00615 0.00179 -0.00331
Dy4 -0.00120 -0.00116 0.00015
Dy5 0.00132 -0.00007 0.00274
Dy6 0.01032 0.01107 -0.01007
Au1 0.00058 0.00000 -0.00060
Au2 0.00098 -0.00050 0.00035
Au3 -0.00128 0.00000 -0.00019
Au4 0.00041 0.00001 -0.00126
Au5 0.00016 0.00007 0.00029
Au6 0.00017 -0.00009 0.00030
Au7 -0.00178 0.00002 0.00242
Au8 -0.00098 0.00000 0.00124

F2 moved by -0.01500 0.00000 0.00000
F1 -0.00003 0.00113 0.00108
F2 0.11452 0.04229 -0.02715
F3 -0.00321 -0.00679 -0.00477
F4 0.00025 -0.00016 0.00102
F5 0.00101 0.00152 0.00028
F6 -0.00018 -0.00046 -0.00058
F7 -0.00458 -0.00514 0.01527
F8 -0.00065 -0.00246 0.00115
F9 -0.00266 0.00543 -0.00376
F10 -0.00046 0.00009 0.00053
F11 -0.04868 0.00242 -0.00552
F12 0.00025 0.00016 0.00101
F13 0.00201 0.00000 0.00041
F14 -0.00254 0.00000 0.00071
F15 0.00062 0.00140 -0.00023
F16 0.00099 -0.00228 0.00097
F17 -0.00035 0.00000 -0.00133
F18 0.00643 -0.00238 -0.00313
F19 0.00120 -0.00047 0.00140
F20 0.00143 -0.00002 -0.00027
F21 -0.00088 -0.00013 0.00013
F22 -0.03217 -0.00873 -0.00869
F23 -0.00220 -0.00004 -0.00082
F24 0.00006 -0.00115 0.00116
F25 0.00120 0.00047 0.00140
F26 -0.00131 0.00192 -0.00042
Dy1 -0.01754 -0.01608 0.02023
Dy2 -0.00030 0.00000 0.00035
Dy3 -0.00588 -0.00177 0.00657
Dy4 0.00223 0.00117 -0.00204
Dy5 0.00154 0.00007 -0.00075
Dy6 -0.00725 -0.01049 0.00704
Au1 -0.00011 0.00000 -0.00218
Au2 0.00063 0.00050 0.00186
Au3 -0.00128 0.00000 -0.00122
Au4 0.00035 -0.00001 -0.00173
Au5 0.00017 0.00007 -0.00002
Au6 0.00017 -0.00005 -0.00002
Au7 -0.00185 -0.00002 0.00109
Au8 -0.00093 0.00000 0.00095

F2 moved by 0.00000 0.01500 0.00000
F1 -0.00003 0.00026 0.00001
F2 -0.04389 -0.15245 -0.00097
F3 0.00560 0.01187 0.00686
F4 0.00029 0.00020 0.00071
F5 0.00227 0.00490 0.00130
F6 0.00124 -0.00449 0.00031
F7 0.00576 -0.00197 -0.01558
F8 -0.00208 0.00744 -0.00513
F9 -0.00613 0.01015 -0.01029
F10 -0.00181 -0.00081 0.00483
F11 0.00383 -0.00761 0.01253
F12 0.00028 -0.00023 0.00071
F13 0.00187 0.00000 0.00014
F14 -0.00277 0.00000 0.00026
F15 0.00097 -0.00159 -0.00073
F16 0.00061 0.00219 -0.00181
F17 -0.00029 0.00001 -0.00211
F18 -0.00386 0.05134 0.00077
F19 0.00121 -0.00051 0.00112
F20 0.00040 -0.00004 0.00088
F21 -0.00087 0.00019 -0.00198
F22 0.00883 0.00598 0.00985
F23 -0.00475 0.00390 0.00789
F24 -0.00002 -0.00019 0.00014
F25 0.00121 0.00051 0.00112
F26 0.00056 0.00053 -0.00825
Dy1 0.01278 0.02418 -0.01001
Dy2 -0.00023 -0.00006 0.00285
Dy3 -0.00115 0.02267 0.01059
Dy4 -0.00023 -0.00214 0.00716
Dy5 0.00140 0.00045 -0.00074
Dy6 0.01871 0.02624 -0.01010
Au1 0.00017 0.00001 -0.00154
Au2 0.00358 -0.00117 -0.00381
Au3 -0.00138 -0.00002 -0.00072
Au4 0.00023 0.00000 -0.00148
Au5 0.00019 0.00016 0.00001
Au6 0.00019 -0.00015 -0.00001
Au7 -0.00182 0.00025 0.00432
Au8 -0.00084 0.00001 0.00090

F2 moved by 0.00000 -0.01500 0.00000
F1 -0.00009 0.00194 0.00098
F2 0.04315 0.14893 0.00106
F3 -0.00501 -0.01157 -0.00714
F4 0.00040 -0.00057 0.00024
F5 -0.00267 -0.00304 -0.00219
F6 -0.00166 0.00266 -0.00118
F7 -0.00637 0.00362 0.01611
F8 0.00146 -0.00919 0.00552
F9 0.00558 -0.00999 0.00990
F10 0.00142 0.00082 -0.00486
F11 -0.00330 0.00710 -0.01305
F12 0.00041 0.00060 0.00024
F13 0.00179 0.00000 0.00001
F14 -0.00290 0.00000 -0.00008
F15 0.00044 0.00258 -0.00071
F16 0.00080 -0.00319 0.00039
F17 -0.00036 -0.00001 -0.00216
F18 0.00371 -0.05040 -0.00192
F19 0.00125 -0.00040 0.00108
F20 0.00243 0.00004 -0.00167
F21 -0.00076 -0.00019 0.00027
F22 -0.01040 -0.00580 -0.00911
F23 -0.00055 -0.00385 -0.00701
F24 -0.00011 -0.00201 0.00085
F25 0.00125 0.00041 0.00108
F26 -0.00074 -0.00046 0.01166
Dy1 -0.01446 -0.02540 0.00531
Dy2 -0.00024 0.00006 0.00172
Dy3 0.00158 -0.02368 -0.00918
Dy4 0.00126 0.00221 -0.00891
Dy5 0.00146 -0.00047 0.00278
Dy6 -0.01394 -0.02171 0.00628
Au1 0.00031 -0.00001 -0.00121
Au2 -0.00190 0.00122 0.00601
Au3 -0.00118 0.00002 -0.00067
Au4 0.00054 0.00000 -0.00151
Au5 0.00015 -0.00001 0.00027
Au6 0.00015 0.00000 0.00029
Au7 -0.00182 -0.00026 -0.00078
Au8 -0.00107 -0.00001 0.00130

F2 moved by 0.00171 0.00000 0.01490
F1 0.00051 0.00062 0.00398
F2 0.01235 -0.00598 -0.11352
F3 -0.00335 -0.00772 -0.00809
F4 -0.00033 0.00043 0.00381
F5 0.00331 0.00354 0.00312
F6 0.00122 -0.00179 0.00355
F7 -0.01466 -0.01393 0.01977
F8 -0.00146 0.00519 -0.00464
F9 0.00297 -0.00728 -0.00389
F10 -0.00190 -0.00059 0.00728
F11 0.00387 0.01319 -0.00010
F12 -0.00031 -0.00042 0.00384
F13 0.00291 0.00000 0.00209
F14 -0.00105 0.00000 0.00387
F15 0.00052 0.00101 0.00083
F16 0.00081 -0.00130 0.00024
F17 -0.00041 -0.00001 0.00251
F18 0.00175 0.00046 -0.01409
F19 0.00102 -0.00056 0.00283
F20 0.00081 -0.00007 0.00105
F21 -0.00142 -0.00025 0.00279
F22 0.00733 0.00961 -0.00861
F23 -0.00281 0.00461 0.00275
F24 0.00057 -0.00075 0.00394
F25 0.00102 0.00056 0.00283
F26 0.00205 -0.00676 0.01740
Dy1 -0.01513 0.00121 0.03336
Dy2 -0.00071 0.00007 -0.00805
Dy3 -0.00464 0.01021 0.04108
Dy4 0.00203 0.00304 -0.00695
Dy5 0.00209 -0.00036 -0.01129
Dy6 0.00335 -0.00464 0.03461
Au1 -0.00188 -0.00001 -0.00619
Au2 0.00281 -0.00142 -0.00169
Au3 -0.00130 0.00002 -0.00370
Au4 0.00032 0.00003 -0.00245
Au5 0.00013 -0.00008 -0.00073
Au6 0.00016 0.00002 -0.00070
Au7 -0.00169 0.00008 -0.00307
Au8 -0.00086 0.00000 0.00022

F2 moved by -0.00171 0.00000 -0.01490
F1 -0.00064 0.00160 -0.00300
F2 -0.01271 0.00602 0.11519
F3 0.00374 0.00766 0.00746
F4 0.00103 -0.00081 -0.00287
F5 -0.00381 -0.00178 -0.00405
F6 -0.00167 0.00001 -0.00447
F7 0.01459 0.01626 -0.01980
F8 0.00092 -0.00726 0.00535
F9 -0.00335 0.00735 0.00395
F10 0.00151 0.00061 -0.00735
F11 -0.00324 -0.01312 -0.00068
F12 0.00101 0.00080 -0.00290
F13 0.00075 0.00000 -0.00194
F14 -0.00462 0.00000 -0.00369
F15 0.00089 0.00002 -0.00226
F16 0.00059 0.00028 -0.00168
F17 -0.00024 0.00001 -0.00679
F18 -0.00182 0.00227 0.01300
F19 0.00145 -0.00035 -0.00064
F20 0.00204 0.00007 -0.00187
F21 -0.00020 0.00026 -0.00450
F22 -0.00891 -0.00965 0.00965
F23 -0.00244 -0.00451 -0.00202
F24 -0.00071 -0.00147 -0.00296
F25 0.00145 0.00035 -0.00064
F26 -0.00202 0.00652 -0.01360
Dy1 0.01379 -0.00197 -0.03867
Dy2 0.00024 -0.00007 0.01263
Dy3 0.00541 -0.01239 -0.04121
Dy4 -0.00101 -0.00306 0.00501
Dy5 0.00077 0.00036 0.01340
Dy6 -0.00050 0.00465 -0.03779
Au1 0.00236 0.00001 0.00345
Au2 -0.00118 0.00143 0.00398
Au3 -0.00125 -0.00002 0.00232
Au4 0.00045 -0.00003 -0.00053
Au5 0.00020 0.00022 0.00102
Au6 0.00017 -0.00016 0.00099
Au7 -0.00195 -0.00009 0.00655
Au8 -0.00105 0.00000 0.00198

F3 moved by 0.01500 0.00000 0.00000
F1 0.00003 0.00116 0.00119
F2 0.00332 0.00402 -0.00448
F3 -0.10340 -0.05379 -0.03130
F4 0.00024 -0.00015 0.00105
F5 -0.00019 0.00054 -0.00012
F6 -0.00030 -0.00045 -0.00007
F7 -0.00161 0.00440 0.00506
F8 -0.00028 -0.00273 0.00186
F9 0.00178 -0.00274 -0.00352
F10 -0.00021 0.00008 0.00054
F11 -0.00795 0.00933 -0.00465
F12 0.00024 0.00015 0.00105
F13 0.00202 0.00000 0.00044
F14 -0.00252 0.00000 0.00075
F15 0.00079 0.00064 0.00044
F16 0.00104 0.00093 0.00986
F17 -0.00035 -0.00001 -0.00130
F18 0.04885 -0.00186 -0.00316
F19 0.00119 -0.00047 0.00141
F20 0.00214 -0.00039 -0.00086
F21 -0.00090 -0.00004 0.00006
F22 -0.00121 0.00009 -0.00264
F23 0.01399 0.00026 -0.00475
F24 0.00003 -0.00117 0.00117
F25 0.00119 0.00047 0.00141
F26 0.00277 -0.00443 -0.00122
Dy1 0.01545 0.02307 0.00819
Dy2 -0.00031 0.00001 0.00028
Dy3 -0.00033 -0.00075 0.00288
Dy4 0.00147 0.00041 -0.00358
Dy5 0.00156 -0.00006 -0.00088
Dy6 0.02427 0.02024 0.02440
Au1 -0.00014 0.00000 -0.00223
Au2 0.00087 0.00346 0.00277
Au3 -0.00130 0.00003 -0.00124
Au4 0.00032 -0.00001 -0.00186
Au5 0.00018 0.00006 -0.00002
Au6 0.00016 -0.00005 -0.00001
Au7 -0.00202 -0.00028 0.00216
Au8 -0.00089 -0.00001 0.00093

F3 moved by -0.01500 0.00000 0.00000
F1 -0.00016 0.00105 -0.00020
F2 -0.00348 -0.00659 0.00344
F3 0.10513 0.05401 0.03268
F4 0.00046 -0.00023 -0.00010
F5 -0.00024 0.00128 -0.00079
F6 -0.00013 -0.00137 -0.00084
F7 0.00104 -0.00258 -0.00460
F8 -0.00030 0.00085 -0.00132
F9 -0.00218 0.00275 0.00346
F10 -0.00020 -0.00008 -0.00055
F11 0.00837 -0.00923 0.00415
F12 0.00046 0.00023 -0.00011
F13 0.00165 0.00000 -0.00029
F14 -0.00315 0.00000 -0.00057
F15 0.00062 0.00036 -0.00186
F16 0.00027 -0.00191 -0.01124
F17 -0.00030 0.00001 -0.00298
F18 -0.04905 0.00527 0.00093
F19 0.00127 -0.00045 0.00079
F20 0.00066 0.00039 0.00009
F21 -0.00073 0.00004 -0.00177
F22 -0.00026 -0.00015 0.00353
F23 -0.01938 -0.00063 0.00587
F24 -0.00016 -0.00104 -0.00018
F25 0.00127 0.00044 0.00078
F26 -0.00288 0.00448 0.00464
Dy1 -0.01589 -0.02240 -0.01414
Dy2 -0.00016 -0.00002 0.00429
Dy3 0.00062 0.00073 0.00023
Dy4 -0.00045 -0.00043 0.00175
Dy5 0.00129 0.00006 0.00295
Dy6 -0.02235 -0.02160 -0.02890
Au1 0.00062 0.00000 -0.00052
Au2 0.00085 -0.00354 -0.00060
Au3 -0.00126 -0.00003 -0.00015
Au4 0.00045 0.00001 -0.00113
Au5 0.00015 0.00008 0.00031
Au6 0.00017 -0.00009 0.00029
Au7 -0.00162 0.00028 0.00138
Au8 -0.00101 0.00001 0.00126

F3 moved by 0.00000 0.01500 0.00000
F1 -0.00004 0.00149 0.00112
F2 0.00682 0.01053 -0.00920
F3 -0.05452 -0.15905 -0.02847
F4 0.00030 -0.00028 0.00078
F5 -0.00053 -0.00060 -0.00096
F6 -0.00059 0.00083 -0.00086
F7 -0.00121 0.00675 0.00456
F8 0.00026 -0.00545 0.00190
F9 0.00122 0.00163 0.01097
F10 -0.00009 0.00007 -0.00046
F11 -0.00914 0.04215 -0.00529
F12 0.00031 0.00028 0.00078
F13 0.00194 0.00000 0.00028
F14 -0.00264 0.00000 0.00048
F15 -0.00021 0.00619 0.00197
F16 0.00311 -0.00817 0.00914
F17 -0.00035 0.00000 -0.00162
F18 0.00203 -0.00633 -0.01399
F19 0.00123 -0.00043 0.00130
F20 0.00328 -0.00020 -0.00305
F21 -0.00081 -0.00004 0.00002
F22 -0.00123 0.00608 -0.01187
F23 0.00242 0.00314 -0.00946
F24 -0.00004 -0.00151 0.00112
F25 0.00123 0.00043 0.00130
F26 -0.00340 0.00585 0.01389
Dy1 0.03503 0.06946 0.01588
Dy2 -0.00031 0.00001 0.00080
Dy3 0.00005 -0.00234 0.01085
Dy4 0.00046 0.00060 -0.00635
Dy5 0.00152 -0.00008 0.00050
Dy6 0.01952 0.02288 0.01498
Au1 0.00001 0.00000 -0.00190
Au2 -0.00228 0.00640 0.00563
Au3 -0.00113 0.00000 -0.00103
Au4 0.00058 -0.00004 -0.00187
Au5 0.00015 -0.00008 0.00026
Au6 0.00015 0.00012 0.00022
Au7 -0.00199 -0.00029 -0.00377
Au8 -0.00110 0.00000 0.00143

F3 moved by 0.00000 -0.01500 0.00000
F1 -0.00009 0.00072 -0.00013
F2 -0.00675 -0.01291 0.00784
F3 0.05337 0.15433 0.02833
F4 0.00039 -0.00010 0.00017
F5 0.00010 0.00241 0.00006
F6 0.00017 -0.00265 -0.00005
F7 0.00063 -0.00487 -0.00403
F8 -0.00085 0.00358 -0.00131
F9 -0.00168 -0.00153 -0.01112
F10 -0.00032 -0.00007 0.00046
F11 0.00943 -0.04292 0.00471
F12 0.00039 0.00009 0.00017
F13 0.00173 0.00000 -0.00012
F14 -0.00302 0.00000 -0.00029
F15 0.00161 -0.00510 -0.00328
F16 -0.00175 0.00703 -0.01065
F17 -0.00029 0.00000 -0.00265
F18 -0.00201 0.00837 0.01296
F19 0.00123 -0.00048 0.00090
F20 -0.00044 0.00021 0.00223
F21 -0.00081 0.00005 -0.00172
F22 -0.00022 -0.00607 0.01242
F23 -0.00769 -0.00303 0.01020
F24 -0.00009 -0.00069 -0.00012
F25 0.00124 0.00048 0.00090
F26 0.00322 -0.00583 -0.01020
Dy1 -0.03239 -0.06196 -0.02055
Dy2 -0.00017 -0.00002 0.00376
Dy3 0.00024 0.00250 -0.00777
Dy4 0.00057 -0.00064 0.00450
Dy5 0.00133 0.00008 0.00154
Dy6 -0.01817 -0.02463 -0.01982
Au1 0.00047 0.00000 -0.00086
Au2 0.00396 -0.00670 -0.00307
Au3 -0.00142 0.00000 -0.00035
Au4 0.00019 0.00004 -0.00112
Au5 0.00019 0.00022 0.00003
Au6 0.00019 -0.00026 0.00006
Au7 -0.00165 0.00033 0.00720
Au8 -0.00081 0.00000 0.00077

F3 moved by 0.00171 0.00000 0.01490
F1 0.00048 0.00134 0.00398
F2 0.00475 0.00622 -0.00925
F3 -0.04280 -0.03336 -0.09259
F4 -0.00024 0.00012 0.00340
F5 0.00011 0.00009 0.00268
F6 0.00012 -0.00021 0.00267
F7 -0.00115 0.00336 0.00433
F8 0.00003 -0.00218 0.00424
F9 -0.00141 0.00576 0.01102
F10 -0.00051 -0.00002 0.00322
F11 -0.00505 0.00601 -0.01107
F12 -0.00024 -0.00012 0.00339
F13 0.00279 0.00000 0.00193
F14 -0.00124 0.00000 0.00345
F15 0.00089 -0.00305 -0.00187
F16 0.01041 0.00877 0.02322
F17 -0.00042 -0.00001 0.00213
F18 0.01111 -0.01180 -0.00103
F19 0.00102 -0.00053 0.00266
F20 0.00126 -0.00019 0.00103
F21 -0.00129 0.00005 0.00316
F22 -0.00221 -0.00765 0.00115
F23 -0.00115 -0.00487 -0.00497
F24 0.00048 -0.00134 0.00401
F25 0.00102 0.00055 0.00268
F26 -0.00351 0.00537 -0.00116
Dy1 0.00288 0.00877 0.03103
Dy2 -0.00069 -0.00001 -0.00753
Dy3 -0.00087 0.00313 -0.00329
Dy4 0.00095 -0.00046 -0.01367
Dy5 0.00209 0.00007 -0.00928
Dy6 0.02710 0.01587 0.04333
Au1 -0.00167 -0.00001 -0.00569
Au2 0.00068 0.00181 0.00837
Au3 -0.00145 0.00007 -0.00343
Au4 -0.00002 -0.00003 -0.00259
Au5 0.00023 0.00009 -0.00083
Au6 0.00017 -0.00002 -0.00075
Au7 -0.00201 -0.00151 0.00185
Au8 -0.00061 -0.00006 0.00010

F3 moved by -0.00171 0.00000 -0.01490
F1 -0.00061 0.00086 -0.00298
F2 -0.00491 -0.00890 0.00822
F3 0.04459 0.03535 0.09210
F4 0.00093 -0.00049 -0.00244
F5 -0.00053 0.00174 -0.00357
F6 -0.00053 -0.00163 -0.00356
F7 0.00056 -0.00149 -0.00377
F8 -0.00065 0.00033 -0.00370
F9 0.00116 -0.00593 -0.01134
F10 0.00009 0.00002 -0.00320
F11 0.00556 -0.00605 0.01060
F12 0.00093 0.00050 -0.00244
F13 0.00087 0.00000 -0.00178
F14 -0.00442 0.00000 -0.00325
F15 0.00054 0.00396 0.00043
F16 -0.00852 -0.00929 -0.02357
F17 -0.00023 0.00001 -0.00639
F18 -0.01156 0.01443 0.00018
F19 0.00144 -0.00038 -0.00046
F20 0.00159 0.00019 -0.00184
F21 -0.00033 -0.00005 -0.00486
F22 0.00079 0.00778 -0.00035
F23 -0.00403 0.00484 0.00554
F24 -0.00060 -0.00086 -0.00301
F25 0.00144 0.00037 -0.00048
F26 0.00337 -0.00533 0.00441
Dy1 -0.00348 -0.00890 -0.03713
Dy2 0.00022 0.00001 0.01208
Dy3 0.00116 -0.00310 0.00625
Dy4 0.00008 0.00045 0.01185
Dy5 0.00076 -0.00007 0.01130
Dy6 -0.02586 -0.01771 -0.04775
Au1 0.00214 0.00001 0.00293
Au2 0.00106 -0.00211 -0.00560
Au3 -0.00111 -0.00007 0.00204
Au4 0.00077 0.00003 -0.00040
Au5 0.00011 0.00005 0.00111
Au6 0.00016 -0.00012 0.00103
Au7 -0.00164 0.00148 0.00174
Au8 -0.00129 0.00006 0.00210

F4 moved by 0.01500 0.00000 0.00000
F1 0.00331 -0.00418 0.00441
F2 0.00004 -0.00131 -0.00126
F3 0.00011 0.00000 -0.00083
F4 -0.10329 0.05363 0.03153
F5 -0.00019 0.00269 -0.00203
F6 -0.00152 -0.00437 -0.00523
F7 -0.00038 0.00048 -0.00010
F8 -0.00027 -0.00057 -0.00005
F9 -0.00019 -0.00008 -0.00058
F10 0.00176 0.00274 0.00348
F11 0.00011 0.00000 -0.00083
F12 -0.00782 -0.00918 0.00487
F13 0.00255 0.00039 0.00054
F14 0.01379 -0.00025 0.00519
F15 0.00066 0.00052 -0.00102
F16 0.00066 -0.00052 -0.00102
F17 0.00250 0.00443 0.00079
F18 0.00005 0.00132 -0.00123
F19 0.00131 -0.00060 -0.00005
F20 0.00161 0.00000 -0.00076
F21 -0.00130 -0.00009 0.00219
F22 -0.00081 0.00004 -0.00051
F23 -0.00232 0.00000 -0.00030
F24 0.04885 0.00202 0.00310
F25 0.00155 -0.00098 -0.00946
F26 -0.00008 0.00001 0.00087
Dy1 -0.00032 -0.00001 -0.00097
Dy2 0.01546 -0.02306 -0.00889
Dy3 0.00110 -0.00041 0.00420
Dy4 0.00004 0.00075 -0.00225
Dy5 0.02426 -0.02026 -0.02497
Dy6 0.00157 0.00006 0.00033
Au1 0.00030 -0.00345 -0.00304
Au2 0.00044 0.00000 0.00196
Au3 -0.00146 0.00027 -0.00110
Au4 0.00044 0.00001 -0.00133
Au5 0.00018 0.00008 0.00030
Au6 0.00016 -0.00009 0.00029
Au7 -0.00184 -0.00003 0.00230
Au8 -0.00101 0.00001 0.00146

F4 moved by -0.01500 0.00000 0.00000
F1 -0.00350 0.00644 -0.00351
F2 -0.00014 -0.00120 0.00013
F3 0.00033 0.00008 0.00032
F4 0.10528 -0.05415 -0.03248
F5 -0.00022 -0.00089 0.00114
F6 0.00113 0.00262 0.00443
F7 -0.00021 0.00141 0.00067
F8 -0.00032 -0.00132 0.00061
F9 -0.00018 0.00008 0.00051
F10 -0.00220 -0.00276 -0.00349
F11 0.00033 -0.00008 0.00032
F12 0.00850 0.00938 -0.00393
F13 0.00108 -0.00039 -0.00042
F14 -0.01957 0.00062 -0.00541
F15 0.00075 0.00049 -0.00040
F16 0.00075 -0.00049 -0.00039
F17 -0.00314 -0.00448 -0.00507
F18 -0.00015 0.00119 0.00011
F19 0.00115 -0.00031 0.00225
F20 0.00124 0.00000 -0.00004
F21 -0.00035 0.00015 -0.00398
F22 -0.00064 -0.00004 0.00133
F23 -0.00295 0.00000 0.00102
F24 -0.04908 -0.00512 -0.00100
F25 0.00081 0.00186 0.01163
F26 -0.00003 -0.00001 0.00255
Dy1 -0.00016 0.00001 -0.00498
Dy2 -0.01589 0.02239 0.01345
Dy3 -0.00083 0.00043 -0.00112
Dy4 0.00099 -0.00074 0.00039
Dy5 -0.02238 0.02161 0.02834
Dy6 0.00131 -0.00006 -0.00351
Au1 0.00027 0.00353 0.00033
Au2 0.00120 0.00000 0.00025
Au3 -0.00109 -0.00028 -0.00032
Au4 0.00032 -0.00001 -0.00166
Au5 0.00015 0.00006 -0.00002
Au6 0.00017 -0.00005 -0.00001
Au7 -0.00180 0.00003 0.00121
Au8 -0.00090 -0.00001 0.00073

F4 moved by 0.00000 0.01500 0.00000
F1 -0.00676 0.01276 -0.00791
F2 -0.00007 -0.00087 0.00006
F3 0.00026 -0.00005 0.00005
F4 0.05349 -0.15445 -0.02812
F5 -0.00077 -0.00362 0.00114
F6 0.00072 0.00490 0.00386
F7 0.00009 0.00268 -0.00012
F8 0.00002 -0.00244 -0.00023
F9 -0.00030 0.00007 -0.00050
F10 -0.00171 0.00153 0.01109
F11 0.00026 0.00006 0.00005
F12 0.00956 0.04306 -0.00450
F13 -0.00003 -0.00021 -0.00255
F14 -0.00788 0.00303 -0.00975
F15 0.00071 0.00053 -0.00051
F16 0.00071 -0.00053 -0.00051
F17 0.00295 0.00583 0.00977
F18 -0.00008 0.00084 0.00006
F19 0.00214 0.00515 0.00367
F20 0.00131 0.00000 -0.00020
F21 -0.00031 0.00607 -0.01287
F22 -0.00072 -0.00005 0.00128
F23 -0.00282 0.00000 0.00074
F24 -0.00203 -0.00822 -0.01303
F25 -0.00121 -0.00709 0.01104
F26 -0.00003 0.00000 0.00222
Dy1 -0.00017 0.00001 -0.00444
Dy2 -0.03237 0.06193 0.01987
Dy3 0.00020 0.00064 -0.00388
Dy4 0.00061 -0.00250 0.00839
Dy5 -0.01820 0.02465 0.01928
Dy6 0.00135 -0.00008 -0.00211
Au1 0.00338 0.00671 0.00278
Au2 0.00105 0.00000 0.00059
Au3 -0.00109 -0.00033 -0.00613
Au4 0.00052 0.00000 -0.00117
Au5 0.00019 -0.00008 0.00025
Au6 0.00019 0.00012 0.00022
Au7 -0.00196 0.00000 0.00141
Au8 -0.00115 -0.00004 0.00072

F4 moved by 0.00000 -0.01500 0.00000
F1 0.00680 -0.01068 0.00914
F2 -0.00002 -0.00164 -0.00119
F3 0.00018 0.00013 -0.00056
F4 -0.05438 0.15887 0.02869
F5 0.00035 0.00542 -0.00207
F6 -0.00112 -0.00671 -0.00473
F7 -0.00067 -0.00079 0.00069
F8 -0.00061 0.00056 0.00079
F9 -0.00007 -0.00007 0.00042
F10 0.00120 -0.00163 -0.01102
F11 0.00018 -0.00013 -0.00057
F12 -0.00901 -0.04199 0.00551
F13 0.00370 0.00020 0.00272
F14 0.00222 -0.00314 0.00991
F15 0.00070 0.00048 -0.00091
F16 0.00070 -0.00048 -0.00091
F17 -0.00366 -0.00585 -0.01432
F18 -0.00002 0.00167 -0.00118
F19 0.00032 -0.00615 -0.00158
F20 0.00153 0.00000 -0.00060
F21 -0.00131 -0.00608 0.01142
F22 -0.00073 0.00004 -0.00047
F23 -0.00245 0.00000 -0.00003
F24 0.00201 0.00648 0.01392
F25 0.00363 0.00813 -0.00875
F26 -0.00009 0.00000 0.00119
Dy1 -0.00031 -0.00001 -0.00148
Dy2 0.03503 -0.06943 -0.01658
Dy3 0.00009 -0.00061 0.00698
Dy4 0.00042 0.00234 -0.01022
Dy5 0.01952 -0.02290 -0.01554
Dy6 0.00154 0.00008 -0.00106
Au1 -0.00286 -0.00640 -0.00588
Au2 0.00058 0.00000 0.00163
Au3 -0.00146 0.00029 0.00482
Au4 0.00024 0.00000 -0.00182
Au5 0.00015 0.00022 0.00002
Au6 0.00015 -0.00026 0.00006
Au7 -0.00167 0.00000 0.00210
Au8 -0.00076 0.00004 0.00147

F4 moved by 0.00171 0.00000 0.01490
F1 -0.00414 0.00751 -0.00738
F2 -0.00057 -0.00102 0.00275
F3 0.00078 0.00033 0.00252
F4 0.02048 -0.02291 -0.08440
F5 -0.00057 0.00006 0.00316
F6 0.00033 0.00072 0.00248
F7 -0.00064 0.00156 0.00330
F8 -0.00061 -0.00169 0.00332
F9 0.00012 -0.00004 0.00303
F10 0.00160 0.00658 0.01214
F11 0.00078 -0.00034 0.00252
F12 0.00382 0.00409 -0.00937
F13 0.00217 -0.00010 0.00162
F14 -0.00051 -0.00493 -0.00389
F15 0.00091 0.00043 0.00078
F16 0.00091 -0.00042 0.00079
F17 0.00373 0.00632 -0.00418
F18 -0.00056 0.00103 0.00279
F19 0.00109 -0.00396 -0.00030
F20 0.00051 0.00000 0.00137
F21 0.00060 -0.00782 0.00063
F22 -0.00027 0.00006 0.00420
F23 -0.00415 0.00000 0.00355
F24 -0.00014 -0.01345 0.00023
F25 -0.00789 0.00894 0.02166
F26 0.00004 -0.00001 0.00576
Dy1 0.00020 -0.00001 -0.01229
Dy2 0.00005 0.00384 0.03385
Dy3 -0.00006 -0.00056 -0.01061
Dy4 0.00142 0.00327 -0.00593
Dy5 -0.02023 0.01252 0.04077
Dy6 0.00081 0.00008 -0.01142
Au1 0.00046 0.00129 0.00502
Au2 0.00263 -0.00001 -0.00300
Au3 -0.00117 -0.00141 -0.00077
Au4 0.00006 -0.00005 -0.00246
Au5 0.00011 0.00009 -0.00079
Au6 0.00016 -0.00003 -0.00072
Au7 -0.00167 0.00006 -0.00084
Au8 -0.00059 -0.00003 0.00009

F4 moved by -0.00171 0.00000 -0.01490
F1 0.00396 -0.00519 0.00829
F2 0.00047 -0.00148 -0.00389
F3 -0.00034 -0.00026 -0.00305
F4 -0.01929 0.02118 0.08574
F5 0.00012 0.00174 -0.00405
F6 -0.00077 -0.00253 -0.00342
F7 0.00005 0.00035 -0.00275
F8 0.00002 -0.00021 -0.00277
F9 -0.00049 0.00003 -0.00313
F10 -0.00187 -0.00636 -0.01183
F11 -0.00034 0.00026 -0.00305
F12 -0.00306 -0.00373 0.01030
F13 0.00150 0.00010 -0.00147
F14 -0.00523 0.00498 0.00420
F15 0.00050 0.00058 -0.00220
F16 0.00050 -0.00059 -0.00221
F17 -0.00445 -0.00642 0.00003
F18 0.00047 0.00148 -0.00392
F19 0.00139 0.00313 0.00252
F20 0.00234 0.00000 -0.00218
F21 -0.00219 0.00766 -0.00230
F22 -0.00118 -0.00006 -0.00340
F23 -0.00112 0.00000 -0.00285
F24 0.00017 0.01114 0.00051
F25 0.01082 -0.00846 -0.02032
F26 -0.00015 0.00001 -0.00237
Dy1 -0.00068 0.00001 0.00639
Dy2 -0.00074 -0.00345 -0.02922
Dy3 0.00036 0.00055 0.01369
Dy4 -0.00039 -0.00329 0.00421
Dy5 0.02208 -0.01149 -0.03813
Dy6 0.00208 -0.00008 0.00829
Au1 0.00009 -0.00102 -0.00823
Au2 -0.00100 0.00001 0.00523
Au3 -0.00140 0.00144 -0.00068
Au4 0.00071 0.00005 -0.00053
Au5 0.00022 0.00005 0.00107
Au6 0.00018 -0.00012 0.00100
Au7 -0.00198 -0.00006 0.00436
Au8 -0.00133 0.00003 0.00211

F5 moved by 0.01500 0.00000 0.00000
F1 0.00029 0.00287 0.00173
F2 -0.00128 0.00124 0.00321
F3 0.00025 -0.00028 0.00006
F4 0.00035 -0.00074 0.00014
F5 -0.10761 -0.04520 -0.03023
F6 -0.00661 0.00412 -0.00312
F7 0.00240 0.00563 -0.00292
F8 0.03682 -0.00314 -0.00237
F9 -0.00047 0.00002 -0.00216
F10 0.03167 0.00778 -0.00767
F11 0.00014 0.00034 0.00009
F12 -0.00100 -0.00074 0.00118
F13 0.00200 0.00000 0.00042
F14 -0.00256 -0.00010 0.00049
F15 0.00074 0.00052 -0.00039
F16 0.00074 -0.00051 -0.00040
F17 -0.00036 0.00012 -0.00091
F18 -0.00008 -0.00020 0.00091
F19 0.00119 -0.00042 0.00143
F20 0.00124 0.00000 -0.00005
F21 0.00177 -0.00604 -0.00472
F22 0.00164 -0.00263 -0.00287
F23 -0.00290 0.00004 0.00096
F24 0.00422 0.00494 0.01561
F25 0.00123 0.00043 0.00136
F26 -0.00003 -0.00003 0.00271
Dy1 0.00056 0.00034 -0.00536
Dy2 -0.00209 -0.00113 0.00130
Dy3 0.01886 0.01761 0.02251
Dy4 0.01198 0.01449 0.00707
Dy5 0.00808 0.00140 0.00589
Dy6 0.00112 -0.00071 -0.00102
Au1 -0.00012 -0.00002 -0.00215
Au2 0.00120 -0.00002 0.00028
Au3 -0.00129 0.00001 -0.00136
Au4 0.00036 0.00000 -0.00167
Au5 0.00017 0.00005 -0.00002
Au6 0.00017 -0.00005 -0.00002
Au7 -0.00181 0.00000 0.00115
Au8 -0.00093 0.00000 0.00092

F5 moved by -0.01500 0.00000 0.00000
F1 -0.00041 -0.00068 -0.00075
F2 0.00115 -0.00370 -0.00425
F3 0.00019 0.00035 -0.00057
F4 0.00033 0.00037 0.00083
F5 0.10585 0.04678 0.02772
F6 0.00619 -0.00621 0.00217
F7 -0.00294 -0.00369 0.00342
F8 -0.03741 0.00052 0.00383
F9 0.00011 0.00000 0.00202
F10 -0.03183 -0.00709 0.00710
F11 0.00031 -0.00042 -0.00059
F12 0.00166 0.00110 -0.00023
F13 0.00167 0.00000 -0.00025
F14 -0.00308 0.00010 -0.00026
F15 0.00067 0.00049 -0.00102
F16 0.00067 -0.00049 -0.00101
F17 -0.00029 -0.00012 -0.00334
F18 -0.00002 0.00270 -0.00201
F19 0.00127 -0.00050 0.00077
F20 0.00160 0.00000 -0.00075
F21 -0.00342 0.00598 0.00297
F22 -0.00306 0.00262 0.00368
F23 -0.00238 -0.00004 -0.00022
F24 -0.00424 -0.00719 -0.01478
F25 0.00123 0.00048 0.00084
F26 -0.00008 0.00003 0.00072
Dy1 -0.00102 -0.00033 -0.00061
Dy2 0.00162 0.00111 0.00322
Dy3 -0.01760 -0.01652 -0.01817
Dy4 -0.01102 -0.01501 -0.00880
Dy5 -0.00517 -0.00143 -0.00364
Dy6 0.00176 0.00074 -0.00219
Au1 0.00058 0.00002 -0.00063
Au2 0.00045 0.00002 0.00191
Au3 -0.00126 -0.00001 -0.00005
Au4 0.00041 0.00000 -0.00132
Au5 0.00017 0.00009 0.00030
Au6 0.00017 -0.00009 0.00030
Au7 -0.00183 0.00000 0.00235
Au8 -0.00098 0.00000 0.00127

F5 moved by 0.00000 0.01500 0.00000
F1 -0.00158 0.00935 0.00650
F2 -0.00067 0.00270 0.00218
F3 -0.00015 -0.00146 -0.00105
F4 0.00213 -0.00469 -0.00056
F5 -0.04576 -0.16140 -0.00363
F6 -0.00534 0.04931 -0.00184
F7 0.00430 0.01037 -0.00540
F8 0.00149 -0.00505 -0.01202
F9 -0.00046 0.00555 -0.00912
F10 0.00860 0.00632 -0.00944
F11 -0.00025 0.00169 -0.00092
F12 0.00383 0.00597 -0.00155
F13 0.00148 0.00002 -0.00025
F14 -0.00471 -0.00034 -0.00299
F15 0.00068 0.00069 -0.00066
F16 0.00068 -0.00070 -0.00067
F17 -0.00060 0.00018 -0.00084
F18 0.00039 -0.00231 0.00028
F19 0.00129 0.00008 0.00124
F20 0.00150 0.00000 -0.00050
F21 -0.00724 0.01015 0.00993
F22 0.00098 0.00053 0.00984
F23 -0.00239 0.00004 -0.00017
F24 0.00606 -0.00378 0.01637
F25 0.00127 -0.00007 0.00135
F26 0.00008 -0.00004 0.00199
Dy1 -0.00047 0.00069 -0.00625
Dy2 -0.00115 -0.00245 -0.00622
Dy3 0.01528 0.02563 0.01035
Dy4 0.02199 0.03495 0.00621
Dy5 -0.00124 0.02110 -0.01015
Dy6 0.00145 -0.00307 0.00667
Au1 0.00122 0.00010 -0.00052
Au2 0.00064 -0.00004 0.00145
Au3 -0.00126 -0.00002 -0.00124
Au4 0.00041 0.00000 -0.00145
Au5 0.00017 0.00005 0.00018
Au6 0.00017 -0.00005 0.00018
Au7 -0.00184 0.00000 0.00163
Au8 -0.00099 0.00000 0.00109

F5 moved by 0.00000 -0.01500 0.00000
F1 0.00147 -0.00728 -0.00569
F2 0.00056 -0.00524 -0.00331
F3 0.00059 0.00155 0.00053
F4 -0.00145 0.00435 0.00155
F5 0.04627 0.16542 0.00388
F6 0.00499 -0.04977 0.00094
F7 -0.00502 -0.00863 0.00618
F8 -0.00218 0.00353 0.01257
F9 0.00009 -0.00558 0.00926
F10 -0.00889 -0.00651 0.00939
F11 0.00068 -0.00178 0.00041
F12 -0.00316 -0.00565 0.00252
F13 0.00218 -0.00002 0.00040
F14 -0.00098 0.00033 0.00315
F15 0.00073 0.00032 -0.00076
F16 0.00073 -0.00031 -0.00075
F17 -0.00004 -0.00017 -0.00344
F18 -0.00049 0.00483 -0.00143
F19 0.00117 -0.00100 0.00095
F20 0.00134 0.00000 -0.00031
F21 0.00582 -0.01031 -0.01194
F22 -0.00236 -0.00060 -0.00903
F23 -0.00287 -0.00004 0.00089
F24 -0.00616 0.00181 -0.01541
F25 0.00119 0.00099 0.00085
F26 -0.00020 0.00004 0.00141
Dy1 -0.00001 -0.00067 0.00036
Dy2 0.00068 0.00236 0.01088
Dy3 -0.01381 -0.02443 -0.00592
Dy4 -0.02323 -0.04042 -0.00877
Dy5 0.00400 -0.02006 0.01047
Dy6 0.00144 0.00296 -0.00986
Au1 -0.00074 -0.00010 -0.00223
Au2 0.00100 0.00004 0.00077
Au3 -0.00130 0.00002 -0.00015
Au4 0.00035 0.00000 -0.00153
Au5 0.00016 0.00009 0.00011
Au6 0.00016 -0.00009 0.00011
Au7 -0.00180 0.00000 0.00189
Au8 -0.00092 0.00000 0.00110

F5 moved by 0.00171 0.00000 0.01490
F1 0.00083 -0.00391 -0.00418
F2 -0.00091 0.00078 0.00353
F3 0.00055 -0.00052 0.00285
F4 -0.00122 0.00132 0.00422
F5 -0.04154 -0.00969 -0.12502
F6 -0.00360 0.00097 -0.01423
F7 0.00319 0.00731 -0.00736
F8 0.00717 -0.01343 0.00171
F9 -0.00139 -0.00677 0.00099
F10 -0.00034 -0.00747 -0.01082
F11 0.00058 0.00042 0.00284
F12 -0.00454 -0.00413 0.00404
F13 0.00314 -0.00002 0.00234
F14 0.00023 0.00012 0.00573
F15 0.00093 0.00051 0.00113
F16 0.00093 -0.00052 0.00115
F17 -0.00024 0.00027 0.00231
F18 0.00009 0.00033 0.00360
F19 0.00097 -0.00079 0.00276
F20 0.00035 0.00000 0.00166
F21 -0.00323 0.00597 -0.00578
F22 -0.00167 0.00613 0.01362
F23 -0.00430 -0.00002 0.00389
F24 0.01509 0.01505 0.02331
F25 0.00101 0.00082 0.00281
F26 0.00013 0.00004 0.00680
Dy1 -0.00011 -0.00048 -0.01633
Dy2 -0.00193 -0.00350 -0.00279
Dy3 0.02035 0.00814 0.04174
Dy4 0.00263 0.00912 0.03759
Dy5 0.00921 -0.00968 0.04403
Dy6 0.00066 0.00335 -0.00849
Au1 -0.00255 0.00023 -0.00670
Au2 0.00288 0.00003 -0.00372
Au3 -0.00137 -0.00001 -0.00364
Au4 0.00019 0.00000 -0.00254
Au5 0.00016 0.00000 -0.00083
Au6 0.00016 0.00000 -0.00083
Au7 -0.00174 0.00000 -0.00149
Au8 -0.00076 0.00000 0.00009

F5 moved by -0.00171 0.00000 -0.01490
F1 -0.00100 0.00626 0.00533
F2 0.00081 -0.00326 -0.00466
F3 -0.00012 0.00057 -0.00339
F4 0.00194 -0.00174 -0.00328
F5 0.04043 0.00822 0.12666
F6 0.00311 -0.00296 0.01333
F7 -0.00372 -0.00525 0.00780
F8 -0.00746 0.01142 -0.00140
F9 0.00100 0.00665 -0.00108
F10 -0.00019 0.00740 0.01106
F11 -0.00016 -0.00047 -0.00337
F12 0.00535 0.00461 -0.00312
F13 0.00052 0.00002 -0.00219
F14 -0.00592 -0.00013 -0.00558
F15 0.00048 0.00049 -0.00255
F16 0.00048 -0.00049 -0.00258
F17 -0.00041 -0.00027 -0.00658
F18 -0.00016 0.00214 -0.00472
F19 0.00149 -0.00012 -0.00057
F20 0.00250 0.00000 -0.00247
F21 0.00158 -0.00595 0.00427
F22 0.00010 -0.00594 -0.01253
F23 -0.00096 0.00002 -0.00320
F24 -0.01582 -0.01782 -0.02318
F25 0.00145 0.00008 -0.00061
F26 -0.00024 -0.00004 -0.00340
Dy1 -0.00038 0.00048 0.01039
Dy2 0.00148 0.00351 0.00721
Dy3 -0.01858 -0.00662 -0.03732
Dy4 -0.00158 -0.00924 -0.03934
Dy5 -0.00670 0.01206 -0.04549
Dy6 0.00222 -0.00339 0.00548
Au1 0.00304 -0.00023 0.00396
Au2 -0.00126 -0.00003 0.00596
Au3 -0.00118 0.00001 0.00225
Au4 0.00058 0.00000 -0.00044
Au5 0.00017 0.00014 0.00112
Au6 0.00017 -0.00014 0.00112
Au7 -0.00190 0.00000 0.00501
Au8 -0.00115 0.00000 0.00211

F7 moved by 0.01500 0.00000 0.00000
F1 -0.00010 -0.00035 -0.00098
F2 0.00424 0.00478 -0.01568
F3 -0.00113 -0.00089 -0.00097
F4 0.00026 0.00019 0.00013
F5 0.00248 0.00559 0.00275
F6 0.03690 -0.00310 0.00220
F7 -0.10768 -0.04516 0.03006
F8 -0.00669 0.00408 0.00294
F9 0.03169 0.00778 0.00763
F10 -0.00049 0.00002 0.00212
F11 0.00022 -0.00059 0.00008
F12 0.00038 -0.00013 0.00015
F13 0.00165 0.00000 -0.00028
F14 -0.00310 0.00004 -0.00050
F15 0.00070 0.00048 -0.00097
F16 0.00066 -0.00046 -0.00104
F17 -0.00030 -0.00003 -0.00314
F18 0.00031 0.00302 -0.00179
F19 0.00126 -0.00047 0.00079
F20 0.00159 0.00000 -0.00074
F21 0.00155 -0.00263 0.00243
F22 0.00186 -0.00604 0.00428
F23 -0.00237 -0.00010 -0.00003
F24 -0.00129 0.00139 -0.00328
F25 0.00126 0.00047 0.00078
F26 -0.00009 0.00012 0.00048
Dy1 -0.00209 -0.00113 -0.00199
Dy2 0.00056 0.00034 0.00468
Dy3 0.01161 0.01449 -0.00644
Dy4 0.01923 0.01760 -0.02188
Dy5 0.00111 -0.00071 0.00047
Dy6 0.00809 0.00140 -0.00645
Au1 0.00062 -0.00002 -0.00055
Au2 0.00046 -0.00002 0.00188
Au3 -0.00126 0.00000 -0.00009
Au4 0.00041 0.00000 -0.00132
Au5 0.00017 0.00009 0.00031
Au6 0.00017 -0.00009 0.00031
Au7 -0.00183 0.00001 0.00242
Au8 -0.00098 0.00000 0.00127

F7 moved by -0.01500 0.00000 0.00000
F1 -0.00004 0.00255 0.00194
F2 -0.00423 -0.00735 0.01471
F3 0.00153 0.00095 0.00044
F4 0.00044 -0.00057 0.00081
F5 -0.00286 -0.00373 -0.00359
F6 -0.03733 0.00056 -0.00400
F7 0.10576 0.04681 -0.02789
F8 0.00610 -0.00625 -0.00234
F9 -0.03180 -0.00709 -0.00714
F10 0.00009 0.00000 -0.00206
F11 0.00020 0.00052 -0.00061
F12 0.00032 0.00050 0.00079
F13 0.00201 0.00000 0.00042
F14 -0.00258 -0.00004 0.00067
F15 0.00070 0.00053 -0.00045
F16 0.00075 -0.00055 -0.00039
F17 -0.00035 0.00003 -0.00115
F18 -0.00039 -0.00052 0.00068
F19 0.00120 -0.00045 0.00140
F20 0.00126 0.00000 -0.00007
F21 -0.00314 0.00262 -0.00412
F22 -0.00333 0.00598 -0.00342
F23 -0.00288 0.00010 0.00071
F24 0.00113 -0.00355 0.00418
F25 0.00120 0.00045 0.00141
F26 -0.00002 -0.00012 0.00291
Dy1 0.00161 0.00112 -0.00390
Dy2 -0.00102 -0.00033 -0.00008
Dy3 -0.01140 -0.01502 0.00942
Dy4 -0.01722 -0.01651 0.01878
Dy5 0.00174 0.00074 0.00163
Dy6 -0.00515 -0.00143 0.00308
Au1 -0.00013 0.00002 -0.00218
Au2 0.00116 0.00002 0.00036
Au3 -0.00129 0.00000 -0.00129
Au4 0.00036 0.00000 -0.00167
Au5 0.00016 0.00005 -0.00002
Au6 0.00017 -0.00005 -0.00002
Au7 -0.00181 -0.00001 0.00111
Au8 -0.00093 0.00000 0.00093

F7 moved by 0.00000 0.01500 0.00000
F1 0.00038 -0.00247 -0.00034
F2 0.00607 -0.00393 -0.01644
F3 0.00370 0.00582 0.00177
F4 -0.00012 0.00155 0.00114
F5 0.00438 0.01033 0.00523
F6 0.00157 -0.00501 0.01185
F7 -0.04584 -0.16138 0.00344
F8 -0.00542 0.04927 0.00166
F9 0.00863 0.00632 0.00940
F10 -0.00048 0.00555 0.00908
F11 0.00200 -0.00454 0.00077
F12 -0.00003 -0.00131 0.00127
F13 0.00191 0.00000 0.00017
F14 -0.00259 0.00004 0.00062
F15 0.00074 -0.00002 -0.00096
F16 0.00077 0.00004 -0.00085
F17 -0.00018 -0.00004 -0.00242
F18 -0.00156 0.00950 -0.00656
F19 0.00120 -0.00065 0.00106
F20 0.00107 0.00002 -0.00008
F21 0.00089 0.00053 -0.01029
F22 -0.00715 0.01015 -0.01038
F23 -0.00451 -0.00034 0.00344
F24 -0.00068 0.00285 -0.00225
F25 0.00120 0.00064 0.00105
F26 -0.00033 0.00018 0.00041
Dy1 -0.00115 -0.00245 0.00554
Dy2 -0.00046 0.00069 0.00556
Dy3 0.02163 0.03496 -0.00558
Dy4 0.01565 0.02563 -0.00972
Dy5 0.00144 -0.00307 -0.00723
Dy6 -0.00123 0.02111 0.00960
Au1 0.00006 -0.00004 -0.00172
Au2 0.00180 0.00010 0.00025
Au3 -0.00130 0.00000 -0.00056
Au4 0.00035 0.00000 -0.00149
Au5 0.00017 0.00009 0.00011
Au6 0.00017 -0.00009 0.00011
Au7 -0.00180 -0.00002 0.00230
Au8 -0.00092 0.00000 0.00105

F7 moved by 0.00000 -0.01500 0.00000
F1 -0.00051 0.00468 0.00136
F2 -0.00614 0.00166 0.01534
F3 -0.00329 -0.00580 -0.00231
F4 0.00081 -0.00193 -0.00019
F5 -0.00494 -0.00866 -0.00635
F6 -0.00209 0.00356 -0.01274
F7 0.04618 0.16547 -0.00403
F8 0.00491 -0.04981 -0.00111
F9 -0.00887 -0.00651 -0.00943
F10 0.00007 -0.00558 -0.00930
F11 -0.00157 0.00450 -0.00133
F12 0.00072 0.00170 -0.00031
F13 0.00176 0.00000 -0.00001
F14 -0.00307 -0.00004 -0.00044
F15 0.00066 0.00103 -0.00046
F16 0.00064 -0.00105 -0.00057
F17 -0.00047 0.00004 -0.00184
F18 0.00149 -0.00713 0.00562
F19 0.00126 -0.00026 0.00114
F20 0.00177 -0.00002 -0.00073
F21 -0.00245 -0.00060 0.00858
F22 0.00591 -0.01031 0.01150
F23 -0.00078 0.00033 -0.00270
F24 0.00055 -0.00508 0.00324
F25 0.00126 0.00027 0.00115
F26 0.00023 -0.00017 0.00301
Dy1 0.00067 0.00236 -0.01157
Dy2 -0.00001 -0.00067 -0.00105
Dy3 -0.02361 -0.04042 0.00940
Dy4 -0.01343 -0.02443 0.00653
Dy5 0.00142 0.00296 0.00931
Dy6 0.00401 -0.02006 -0.01104
Au1 0.00042 0.00004 -0.00104
Au2 -0.00016 -0.00010 0.00197
Au3 -0.00125 0.00000 -0.00083
Au4 0.00042 0.00000 -0.00150
Au5 0.00016 0.00005 0.00018
Au6 0.00016 -0.00005 0.00018
Au7 -0.00184 0.00002 0.00121
Au8 -0.00098 0.00000 0.00114

F7 moved by 0.00171 0.00000 0.01490
F1 -0.00019 0.00166 0.00433
F2 -0.01480 -0.01653 0.01951
F3 0.00491 0.00424 0.00318
F4 -0.00005 -0.00054 0.00352
F5 -0.00303 -0.00425 -0.00726
F6 0.00087 0.01104 0.00191
F7 0.01633 -0.00205 -0.12029
F8 0.00158 -0.00181 -0.01292
F9 0.00721 0.00914 -0.00941
F10 0.00091 0.00665 0.00151
F11 0.00181 -0.00171 0.00358
F12 0.00002 0.00065 0.00353
F13 0.00287 0.00000 0.00206
F14 -0.00122 0.00002 0.00352
F15 0.00093 0.00012 0.00094
F16 0.00096 -0.00016 0.00088
F17 -0.00050 -0.00005 0.00275
F18 -0.00090 0.00683 -0.00567
F19 0.00102 -0.00044 0.00290
F20 0.00015 0.00002 0.00179
F21 0.00053 -0.00652 0.01280
F22 0.00228 -0.00737 -0.00382
F23 -0.00567 -0.00015 0.00595
F24 0.00053 -0.00255 0.00376
F25 0.00102 0.00045 0.00287
F26 -0.00015 -0.00024 0.00587
Dy1 0.00105 0.00326 -0.00768
Dy2 -0.00020 0.00056 -0.01055
Dy3 0.00071 -0.00578 0.03819
Dy4 -0.01432 -0.00303 0.03359
Dy5 0.00214 -0.00355 -0.00617
Dy6 -0.00523 0.01233 0.04376
Au1 -0.00175 -0.00004 -0.00604
Au2 0.00354 -0.00024 -0.00406
Au3 -0.00137 0.00000 -0.00382
Au4 0.00019 0.00000 -0.00247
Au5 0.00017 0.00000 -0.00080
Au6 0.00017 0.00000 -0.00080
Au7 -0.00174 0.00001 -0.00104
Au8 -0.00077 0.00000 0.00008

F7 moved by -0.00171 0.00000 -0.01490
F1 0.00008 0.00052 -0.00333
F2 0.01418 0.01357 -0.02004
F3 -0.00438 -0.00408 -0.00367
F4 0.00073 0.00018 -0.00255
F5 0.00266 0.00618 0.00645
F6 -0.00144 -0.01297 -0.00261
F7 -0.01688 0.00109 0.11817
F8 -0.00221 -0.00024 0.01344
F9 -0.00745 -0.00912 0.00909
F10 -0.00135 -0.00677 -0.00152
F11 -0.00134 0.00160 -0.00407
F12 0.00067 -0.00029 -0.00256
F13 0.00080 0.00000 -0.00190
F14 -0.00444 -0.00002 -0.00331
F15 0.00048 0.00087 -0.00235
F16 0.00045 -0.00084 -0.00229
F17 -0.00014 0.00005 -0.00700
F18 0.00076 -0.00415 0.00440
F19 0.00144 -0.00047 -0.00070
F20 0.00268 -0.00002 -0.00258
F21 -0.00231 0.00676 -0.01485
F22 -0.00372 0.00730 0.00447
F23 0.00037 0.00014 -0.00519
F24 -0.00064 0.00036 -0.00273
F25 0.00144 0.00046 -0.00067
F26 0.00003 0.00024 -0.00246
Dy1 -0.00151 -0.00324 0.00186
Dy2 -0.00029 -0.00056 0.01510
Dy3 -0.00034 0.00585 -0.03512
Dy4 0.01627 0.00391 -0.03616
Dy5 0.00072 0.00352 0.00807
Dy6 0.00768 -0.01008 -0.04362
Au1 0.00222 0.00004 0.00326
Au2 -0.00189 0.00023 0.00625
Au3 -0.00119 0.00000 0.00242
Au4 0.00058 0.00000 -0.00052
Au5 0.00017 0.00014 0.00108
Au6 0.00016 -0.00014 0.00108
Au7 -0.00190 -0.00001 0.00454
Au8 -0.00114 0.00000 0.00211

F9 moved by 0.00814 0.01260 0.00000
F1 0.00014 0.00132 0.00097
F2 -0.00324 0.00404 -0.00465
F3 -0.00100 0.00212 0.00409
F4 0.00028 -0.00020 0.00062
F5 -0.00037 0.00545 -0.00682
F6 -0.00039 0.00391 0.00454
F7 0.02275 0.01092 0.00909
F8 0.01098 -0.00030 -0.00477
F9 -0.05634 -0.05276 -0.01410
F10 -0.00014 0.00113 -0.00018
F11 0.00362 0.00045 -0.00618
F12 0.00041 0.00031 0.00067
F13 0.00191 0.00000 0.00022
F14 -0.00272 -0.00003 0.00034
F15 0.00061 0.00061 -0.00081
F16 0.00079 -0.00049 -0.00036
F17 -0.00033 0.00000 -0.00175
F18 0.00596 0.01311 0.00681
F19 0.00122 -0.00046 0.00123
F20 0.00139 0.00000 -0.00029
F21 -0.00102 -0.00071 -0.00102
F22 -0.00097 0.00384 -0.00027
F23 -0.00265 -0.00038 0.00003
F24 -0.00001 -0.00268 0.00195
F25 0.00122 0.00046 0.00122
F26 -0.00002 0.00064 0.00232
Dy1 0.00075 -0.00786 -0.00360
Dy2 -0.00052 0.00003 0.00145
Dy3 -0.00075 -0.01787 0.00452
Dy4 0.00621 0.01432 0.00277
Dy5 0.00161 -0.00229 0.00104
Dy6 0.01301 0.02278 0.00174
Au1 0.00008 -0.00001 -0.00172
Au2 0.00091 0.00068 0.00072
Au3 -0.00128 0.00000 -0.00093
Au4 0.00037 -0.00001 -0.00157
Au5 0.00017 0.00007 0.00008
Au6 0.00016 -0.00006 0.00008
Au7 -0.00181 -0.00009 0.00146
Au8 -0.00094 0.00000 0.00103

F9 moved by -0.00814 -0.01260 0.00000
F1 -0.00027 0.00094 0.00007
F2 0.00316 -0.00651 0.00352
F3 0.00146 -0.00211 -0.00467
F4 0.00041 -0.00019 0.00034
F5 -0.00007 -0.00360 0.00579
F6 -0.00005 -0.00573 -0.00554
F7 -0.02421 -0.00935 -0.00896
F8 -0.01099 -0.00158 0.00519
F9 0.05590 0.05276 0.01359
F10 -0.00027 -0.00113 0.00017
F11 -0.00315 -0.00062 0.00587
F12 0.00028 0.00007 0.00029
F13 0.00176 0.00000 -0.00006
F14 -0.00294 0.00003 -0.00015
F15 0.00080 0.00040 -0.00060
F16 0.00062 -0.00051 -0.00106
F17 -0.00032 0.00000 -0.00250
F18 -0.00583 -0.01017 -0.00766
F19 0.00125 -0.00046 0.00098
F20 0.00145 0.00000 -0.00051
F21 -0.00059 0.00071 -0.00066
F22 -0.00049 -0.00385 0.00106
F23 -0.00263 0.00037 0.00071
F24 -0.00012 0.00045 -0.00093
F25 0.00124 0.00046 0.00098
F26 -0.00009 -0.00065 0.00112
Dy1 -0.00121 0.00787 -0.00236
Dy2 0.00004 -0.00003 0.00305
Dy3 0.00104 0.01785 -0.00132
Dy4 -0.00518 -0.01428 -0.00464
Dy5 0.00126 0.00228 0.00101
Dy6 -0.01005 -0.02283 -0.00427
Au1 0.00039 0.00001 -0.00105
Au2 0.00074 -0.00068 0.00148
Au3 -0.00127 0.00000 -0.00047
Au4 0.00039 0.00000 -0.00142
Au5 0.00016 0.00007 0.00020
Au6 0.00017 -0.00008 0.00020
Au7 -0.00182 0.00009 0.00205
Au8 -0.00096 0.00000 0.00116

F9 moved by 0.00171 0.00000 0.01490
F1 0.00045 0.00602 0.00799
F2 0.00393 -0.01196 -0.00460
F3 -0.00310 0.01125 0.01121
F4 -0.00020 -0.00065 0.00364
F5 -0.00229 -0.00816 0.00071
F6 -0.00229 0.00816 0.00071
F7 0.01058 0.01127 -0.00923
F8 0.01058 -0.01127 -0.00923
F9 -0.03669 0.00000 -0.10025
F10 0.00012 0.00000 -0.00150
F11 -0.00310 -0.01125 0.01121
F12 -0.00020 0.00065 0.00364
F13 0.00303 0.00000 0.00235
F14 -0.00093 0.00000 0.00411
F15 0.00109 -0.00023 0.00116
F16 0.00109 0.00023 0.00116
F17 -0.00049 0.00000 0.00349
F18 0.00393 0.01196 -0.00460
F19 0.00100 -0.00047 0.00309
F20 0.00008 0.00000 0.00214
F21 -0.00049 0.00000 0.00387
F22 -0.00219 0.00000 -0.00846
F23 -0.00430 0.00000 0.00506
F24 0.00045 -0.00602 0.00799
F25 0.00100 0.00047 0.00309
F26 -0.00057 0.00000 0.00572
Dy1 -0.00110 0.00000 -0.00243
Dy2 -0.00166 0.00000 -0.01140
Dy3 0.00193 0.00000 0.02840
Dy4 0.00753 0.00000 0.02917
Dy5 0.00270 0.00000 -0.00624
Dy6 0.01224 0.00000 0.04066
Au1 -0.00212 0.00000 -0.00667
Au2 0.00337 0.00000 -0.00599
Au3 -0.00139 0.00000 -0.00425
Au4 0.00014 0.00000 -0.00260
Au5 0.00017 0.00000 -0.00094
Au6 0.00017 0.00000 -0.00094
Au7 -0.00173 0.00000 -0.00117
Au8 -0.00072 0.00000 -0.00007

F9 moved by -0.00171 0.00000 -0.01490
F1 -0.00058 -0.00397 -0.00715
F2 -0.00399 0.00943 0.00342
F3 0.00338 -0.01103 -0.01160
F4 0.00089 0.00029 -0.00271
F5 0.00192 0.01016 -0.00157
F6 0.00192 -0.01016 -0.00157
F7 -0.01134 -0.00944 0.01010
F8 -0.01134 0.00944 0.01010
F9 0.03763 0.00000 0.10351
F10 -0.00054 0.00000 0.00158
F11 0.00338 0.01103 -0.01160
F12 0.00089 -0.00029 -0.00271
F13 0.00063 0.00000 -0.00222
F14 -0.00474 0.00000 -0.00396
F15 0.00031 0.00124 -0.00260
F16 0.00031 -0.00124 -0.00260
F17 -0.00015 0.00000 -0.00782
F18 -0.00399 -0.00943 0.00342
F19 0.00147 -0.00044 -0.00091
F20 0.00277 0.00000 -0.00297
F21 -0.00117 0.00000 -0.00560
F22 0.00076 0.00000 0.00930
F23 -0.00093 0.00000 -0.00441
F24 -0.00058 0.00397 -0.00715
F25 0.00147 0.00044 -0.00091
F26 0.00045 0.00000 -0.00236
Dy1 0.00059 0.00000 -0.00335
Dy2 0.00122 0.00000 0.01611
Dy3 -0.00167 0.00000 -0.02559
Dy4 -0.00786 0.00000 -0.03555
Dy5 0.00014 0.00000 0.00824
Dy6 -0.00877 0.00000 -0.04308
Au1 0.00262 0.00000 0.00397
Au2 -0.00176 0.00000 0.00826
Au3 -0.00116 0.00000 0.00290
Au4 0.00063 0.00000 -0.00037
Au5 0.00016 0.00014 0.00123
Au6 0.00016 -0.00014 0.00123
Au7 -0.00191 0.00000 0.00472
Au8 -0.00119 0.00000 0.00227

F10 moved by 0.00814 0.01260 0.00000
F1 0.00595 0.01296 -0.00688
F2 0.00001 -0.00283 -0.00202
F3 0.00028 0.00016 -0.00045
F4 0.00375 0.00030 0.00640
F5 0.02283 0.01088 -0.00926
F6 0.01107 -0.00027 0.00460
F7 -0.00045 0.00548 0.00665
F8 -0.00047 0.00388 -0.00471
F9 -0.00012 0.00113 0.00014
F10 -0.05636 -0.05276 0.01407
F11 0.00015 -0.00005 -0.00041
F12 -0.00088 0.00227 -0.00387
F13 0.00180 0.00000 -0.00004
F14 -0.00285 -0.00038 0.00042
F15 0.00069 0.00051 -0.00083
F16 0.00069 -0.00050 -0.00084
F17 -0.00029 0.00065 -0.00275
F18 0.00016 0.00147 -0.00104
F19 0.00131 -0.00045 0.00075
F20 0.00150 0.00000 -0.00055
F21 -0.00106 0.00384 -0.00018
F22 -0.00094 -0.00071 0.00057
F23 -0.00252 -0.00003 0.00011
F24 -0.00325 0.00419 0.00458
F25 0.00114 0.00056 0.00120
F26 -0.00007 0.00000 0.00132
Dy1 -0.00053 0.00003 -0.00214
Dy2 0.00075 -0.00786 0.00292
Dy3 0.00584 0.01433 -0.00216
Dy4 -0.00038 -0.01787 -0.00390
Dy5 0.01300 0.02278 -0.00231
Dy6 0.00162 -0.00229 -0.00160
Au1 0.00033 0.00068 -0.00099
Au2 0.00066 -0.00001 0.00145
Au3 -0.00127 -0.00009 -0.00039
Au4 0.00039 0.00000 -0.00143
Au5 0.00016 0.00008 0.00020
Au6 0.00017 -0.00007 0.00021
Au7 -0.00182 0.00000 0.00199
Au8 -0.00096 0.00000 0.00117

F10 moved by -0.00814 -0.01260 0.00000
F1 -0.00585 -0.01032 0.00759
F2 -0.00011 0.00029 0.00087
F3 0.00015 -0.00008 -0.00007
F4 -0.00302 -0.00077 -0.00566
F5 -0.02412 -0.00939 0.00879
F6 -0.01091 -0.00154 -0.00536
F7 -0.00015 -0.00357 -0.00597
F8 -0.00013 -0.00577 0.00536
F9 -0.00025 -0.00113 -0.00021
F10 0.05588 0.05275 -0.01364
F11 0.00029 -0.00003 -0.00012
F12 0.00159 -0.00196 0.00488
F13 0.00186 0.00000 0.00019
F14 -0.00282 0.00037 -0.00026
F15 0.00072 0.00050 -0.00059
F16 0.00072 -0.00050 -0.00059
F17 -0.00036 -0.00065 -0.00155
F18 -0.00025 0.00109 -0.00014
F19 0.00115 -0.00047 0.00145
F20 0.00135 0.00000 -0.00026
F21 -0.00058 -0.00385 -0.00150
F22 -0.00050 0.00071 0.00022
F23 -0.00274 0.00003 0.00060
F24 0.00314 -0.00636 -0.00359
F25 0.00133 0.00036 0.00099
F26 -0.00005 0.00000 0.00207
Dy1 0.00004 -0.00003 -0.00373
Dy2 -0.00120 0.00787 0.00167
Dy3 -0.00556 -0.01428 0.00527
Dy4 0.00141 0.01785 0.00195
Dy5 -0.01006 -0.02283 0.00372
Dy6 0.00127 0.00229 -0.00157
Au1 0.00016 -0.00069 -0.00175
Au2 0.00097 0.00001 0.00078
Au3 -0.00128 0.00009 -0.00099
Au4 0.00037 0.00000 -0.00156
Au5 0.00017 0.00006 0.00008
Au6 0.00017 -0.00007 0.00008
Au7 -0.00182 0.00000 0.00153
Au8 -0.00095 0.00001 0.00103

F10 moved by 0.00171 0.00000 0.01490
F1 -0.00345 -0.00827 -0.00414
F2 -0.00051 0.00344 0.00667
F3 0.00076 -0.00042 0.00286
F4 0.00395 0.01054 0.01214
F5 -0.00388 -0.00744 -0.01113
F6 -0.00388 0.00744 -0.01113
F7 0.00177 0.01014 0.00168
F8 0.00177 -0.01014 0.00168
F9 -0.00049 0.00000 -0.00154
F10 0.01427 0.00000 -0.09740
F11 0.00076 0.00042 0.00286
F12 0.00395 -0.01054 0.01214
F13 0.00318 0.00000 0.00260
F14 -0.00114 0.00000 0.00501
F15 0.00094 0.00049 0.00125
F16 0.00094 -0.00049 0.00125
F17 0.00020 0.00000 0.00169
F18 -0.00051 -0.00344 0.00667
F19 0.00084 -0.00121 0.00294
F20 0.00025 0.00000 0.00183
F21 0.00057 0.00000 -0.00946
F22 -0.00118 0.00000 0.00524
F23 -0.00450 0.00000 0.00430
F24 -0.00345 0.00827 -0.00414
F25 0.00084 0.00121 0.00294
F26 0.00012 0.00000 0.00722
Dy1 0.00109 0.00000 -0.01645
Dy2 0.00100 0.00000 0.00291
Dy3 -0.00579 0.00000 0.03433
Dy4 -0.00168 0.00000 0.02499
Dy5 -0.00444 0.00000 0.04126
Dy6 0.00023 0.00000 -0.00881
Au1 -0.00231 0.00000 -0.00836
Au2 0.00313 0.00000 -0.00409
Au3 -0.00138 0.00000 -0.00354
Au4 0.00015 0.00000 -0.00264
Au5 0.00016 0.00000 -0.00092
Au6 0.00016 0.00000 -0.00092
Au7 -0.00171 0.00000 -0.00173
Au8 -0.00072 0.00000 0.00001

F10 moved by -0.00171 0.00000 -0.01490
F1 0.00333 0.01044 0.00521
F2 0.00042 -0.00582 -0.00768
F3 -0.00032 0.00047 -0.00336
F4 -0.00344 -0.01109 -0.01138
F5 0.00353 0.00927 0.00991
F6 0.00353 -0.00927 0.00991
F7 -0.00231 -0.00806 -0.00114
F8 -0.00231 0.00806 -0.00114
F9 0.00012 0.00000 0.00139
F10 -0.01286 0.00000 0.09478
F11 -0.00032 -0.00047 -0.00336
F12 -0.00344 0.01109 -0.01138
F13 0.00050 0.00000 -0.00242
F14 -0.00449 0.00000 -0.00476
F15 0.00047 0.00052 -0.00265
F16 0.00047 -0.00052 -0.00265
F17 -0.00086 0.00000 -0.00590
F18 0.00042 0.00582 -0.00768
F19 0.00162 0.00030 -0.00072
F20 0.00258 0.00000 -0.00261
F21 -0.00218 0.00000 0.00774
F22 -0.00032 0.00000 -0.00439
F23 -0.00078 0.00000 -0.00356
F24 0.00333 -0.01044 0.00521
F25 0.00162 -0.00030 -0.00072
F26 -0.00023 0.00000 -0.00376
Dy1 -0.00155 0.00000 0.01038
Dy2 -0.00151 0.00000 0.00149
Dy3 0.00484 0.00000 -0.02735
Dy4 0.00268 0.00000 -0.02656
Dy5 0.00689 0.00000 -0.03993
Dy6 0.00264 0.00000 0.00569
Au1 0.00276 0.00000 0.00557
Au2 -0.00148 0.00000 0.00627
Au3 -0.00117 0.00000 0.00212
Au4 0.00061 0.00000 -0.00036
Au5 0.00017 0.00014 0.00120
Au6 0.00017 -0.00014 0.00120
Au7 -0.00193 0.00000 0.00521
Au8 -0.00119 0.00000 0.00217

F13 moved by 0.00814 0.01260 0.00000
F1 -0.00008 0.00161 0.00077
F2 -0.00014 -0.00123 0.00004
F3 0.00032 0.00010 0.00025
F4 0.00107 -0.00136 0.00049
F5 -0.00012 0.00073 0.00023
F6 -0.00012 -0.00070 0.00027
F7 -0.00039 0.00099 0.00086
F8 -0.00039 -0.00099 0.00086
F9 -0.00011 0.00000 0.00060
F10 -0.00024 0.00000 0.00074
F11 0.00032 -0.00009 0.00026
F12 0.00041 0.00102 0.00074
F13 -0.09868 -0.03198 -0.07310
F14 -0.00271 -0.01305 0.00709
F15 0.00076 0.00053 -0.00050
F16 0.00069 -0.00059 -0.00052
F17 -0.00029 0.00061 -0.00397
F18 -0.00014 0.00123 0.00004
F19 0.00745 0.00109 0.00524
F20 0.00109 0.00000 0.00009
F21 -0.00084 -0.00001 -0.00054
F22 -0.00064 0.00000 0.00108
F23 -0.00297 0.00000 0.00102
F24 -0.00005 -0.00169 0.00089
F25 -0.00519 -0.00193 -0.00469
F26 0.00001 -0.00003 0.00248
Dy1 -0.00017 0.00001 -0.00467
Dy2 -0.00018 -0.00053 0.00348
Dy3 0.00000 0.00000 -0.00041
Dy4 0.00064 0.00000 -0.00248
Dy5 0.00074 -0.00025 -0.00297
Dy6 0.00133 0.00000 -0.00345
Au1 0.10073 0.04376 0.06966
Au2 0.00122 0.00000 0.00026
Au3 -0.00144 -0.00083 0.00045
Au4 0.00121 -0.00080 -0.00288
Au5 -0.00122 0.00203 -0.00263
Au6 0.00131 0.00164 0.00126
Au7 -0.00217 0.00016 0.00152
Au8 -0.00098 0.00055 0.00212

F13 moved by -0.00814 -0.01260 0.00000
F1 -0.00004 0.00059 0.00022
F2 0.00005 -0.00128 -0.00117
F3 0.00012 -0.00002 -0.00077
F4 -0.00038 0.00100 0.00046
F5 -0.00031 0.00109 -0.00114
F6 -0.00030 -0.00111 -0.00117
F7 -0.00020 0.00090 -0.00030
F8 -0.00020 -0.00090 -0.00030
F9 -0.00026 0.00000 -0.00069
F10 -0.00017 0.00000 -0.00073
F11 0.00012 0.00002 -0.00077
F12 0.00027 -0.00066 0.00021
F13 0.09992 0.03265 0.07067
F14 -0.00271 0.01280 -0.00655
F15 0.00066 0.00047 -0.00092
F16 0.00073 -0.00041 -0.00090
F17 -0.00035 -0.00062 -0.00028
F18 0.00005 0.00128 -0.00116
F19 -0.00470 -0.00184 -0.00274
F20 0.00175 0.00001 -0.00089
F21 -0.00078 0.00001 -0.00116
F22 -0.00081 0.00000 -0.00028
F23 -0.00230 0.00000 -0.00030
F24 -0.00008 -0.00052 0.00010
F25 0.00767 0.00276 0.00686
F26 -0.00012 0.00003 0.00092
Dy1 -0.00032 -0.00001 -0.00126
Dy2 -0.00029 0.00053 0.00104
Dy3 0.00028 -0.00001 0.00350
Dy4 0.00039 -0.00001 0.00064
Dy5 0.00212 0.00024 0.00504
Dy6 0.00155 0.00000 0.00028
Au1 -0.09835 -0.04427 -0.07033
Au2 0.00042 0.00000 0.00196
Au3 -0.00115 0.00084 -0.00186
Au4 -0.00049 0.00081 -0.00013
Au5 0.00153 -0.00189 0.00285
Au6 -0.00097 -0.00176 -0.00099
Au7 -0.00144 -0.00017 0.00198
Au8 -0.00089 -0.00056 0.00006

F13 moved by 0.00171 0.00000 0.01490
F1 0.00006 0.00249 0.00205
F2 -0.00040 -0.00118 0.00162
F3 0.00060 0.00025 0.00166
F4 0.00092 -0.00302 0.00198
F5 0.00014 0.00054 0.00193
F6 0.00014 -0.00054 0.00193
F7 -0.00066 0.00105 0.00243
F8 -0.00066 -0.00105 0.00243
F9 0.00009 0.00000 0.00235
F10 -0.00042 0.00000 0.00270
F11 0.00060 -0.00025 0.00166
F12 0.00092 0.00302 0.00198
F13 -0.15619 0.00000 -0.16439
F14 0.00221 0.00000 0.00290
F15 0.00135 0.00033 0.00044
F16 0.00135 -0.00033 0.00044
F17 -0.00022 0.00000 -0.00744
F18 -0.00040 0.00118 0.00162
F19 0.00061 0.00515 -0.00171
F20 0.00047 0.00000 0.00100
F21 -0.00100 0.00000 0.00076
F22 -0.00040 0.00000 0.00287
F23 -0.00372 0.00000 0.00262
F24 0.00006 -0.00249 0.00205
F25 0.00061 -0.00515 -0.00171
F26 -0.00056 0.00000 0.00454
Dy1 0.00009 0.00000 -0.00908
Dy2 -0.00045 0.00000 0.00381
Dy3 -0.00030 0.00000 -0.00550
Dy4 0.00094 0.00000 -0.00711
Dy5 0.00025 0.00000 -0.01121
Dy6 0.00101 0.00000 -0.00840
Au1 0.15109 0.00000 0.15460
Au2 0.00220 0.00000 -0.00169
Au3 -0.00369 0.00000 0.00427
Au4 -0.00889 0.00000 0.00229
Au5 0.00359 -0.00600 0.00282
Au6 0.00359 0.00600 0.00282
Au7 0.00297 0.00000 0.00026
Au8 0.00213 0.00000 0.00341

F13 moved by -0.00171 0.00000 -0.01490
F1 -0.00019 -0.00027 -0.00105
F2 0.00030 -0.00133 -0.00274
F3 -0.00016 -0.00017 -0.00218
F4 -0.00020 0.00263 -0.00106
F5 -0.00056 0.00127 -0.00282
F6 -0.00056 -0.00127 -0.00282
F7 0.00007 0.00084 -0.00186
F8 0.00007 -0.00084 -0.00186
F9 -0.00046 0.00000 -0.00243
F10 0.00001 0.00000 -0.00268
F11 -0.00016 0.00017 -0.00218
F12 -0.00020 -0.00263 -0.00106
F13 0.14894 0.00000 0.15720
F14 -0.00693 0.00000 -0.00219
F15 0.00003 0.00067 -0.00186
F16 0.00003 -0.00067 -0.00186
F17 -0.00044 0.00000 0.00315
F18 0.00030 0.00133 -0.00274
F19 0.00178 -0.00589 0.00376
F20 0.00236 0.00000 -0.00182
F21 -0.00063 0.00000 -0.00247
F22 -0.00104 0.00000 -0.00206
F23 -0.00155 0.00000 -0.00190
F24 -0.00019 0.00027 -0.00105
F25 0.00178 0.00589 0.00376
F26 0.00046 0.00000 -0.00111
Dy1 -0.00057 0.00000 0.00312
Dy2 0.00000 0.00000 0.00078
Dy3 0.00059 0.00000 0.00857
Dy4 0.00009 0.00000 0.00525
Dy5 0.00255 0.00000 0.01312
Dy6 0.00187 0.00000 0.00521
Au1 -0.14033 0.00000 -0.14987
Au2 -0.00057 0.00000 0.00390
Au3 0.00124 0.00000 -0.00557
Au4 0.01011 0.00000 -0.00541
Au5 -0.00340 0.00644 -0.00258
Au6 -0.00340 -0.00644 -0.00258
Au7 -0.00683 0.00000 0.00319
Au8 -0.00415 0.00000 -0.00121

F14 moved by 0.00814 0.01260 0.00000
F1 -0.00032 0.00551 0.00446
F2 -0.00020 -0.00122 0.00042
F3 0.00039 0.00014 0.00058
F4 0.00886 -0.00037 -0.00337
F5 -0.00016 -0.00039 0.00132
F6 0.00001 -0.00019 0.00109
F7 -0.00040 0.00110 0.00119
F8 -0.00047 -0.00104 0.00115
F9 -0.00008 -0.00003 0.00098
F10 -0.00023 -0.00037 0.00091
F11 0.00039 -0.00014 0.00058
F12 0.00995 0.00555 0.00498
F13 0.00169 -0.01278 0.00235
F14 -0.11839 -0.03214 -0.07648
F15 0.00078 0.00047 -0.00026
F16 0.00078 -0.00046 -0.00026
F17 -0.00041 0.00285 -0.00479
F18 -0.00020 0.00122 0.00042
F19 -0.00439 -0.00338 -0.00540
F20 0.00109 0.00000 0.00015
F21 -0.00080 0.00062 -0.00082
F22 -0.00058 0.00000 0.00154
F23 -0.00309 0.00000 0.00132
F24 -0.00028 0.00101 -0.00326
F25 0.00572 0.00093 0.00376
F26 -0.00006 -0.00001 0.00298
Dy1 -0.00011 0.00000 -0.00576
Dy2 0.00003 -0.00953 0.00626
Dy3 -0.00024 0.00007 -0.00174
Dy4 0.00079 -0.00140 -0.00284
Dy5 0.00183 0.00581 -0.00032
Dy6 0.00125 -0.00001 -0.00457
Au1 0.09895 0.03932 0.07117
Au2 0.00136 0.00000 -0.00013
Au3 -0.00163 -0.00124 0.00174
Au4 0.00022 0.00002 -0.00191
Au5 0.00022 0.00000 0.00004
Au6 0.00019 0.00006 0.00028
Au7 -0.00166 0.00001 0.00095
Au8 -0.00078 0.00000 0.00129

F14 moved by -0.00814 -0.01260 0.00000
F1 0.00019 -0.00328 -0.00340
F2 0.00011 -0.00129 -0.00157
F3 0.00005 -0.00007 -0.00111
F4 -0.00850 -0.00007 0.00443
F5 -0.00027 0.00220 -0.00223
F6 -0.00043 -0.00164 -0.00202
F7 -0.00018 0.00078 -0.00064
F8 -0.00012 -0.00084 -0.00060
F9 -0.00029 0.00003 -0.00107
F10 -0.00020 0.00038 -0.00093
F11 0.00005 0.00007 -0.00111
F12 -0.00889 -0.00511 -0.00382
F13 0.00169 0.01307 -0.00265
F14 0.11500 0.03127 0.07906
F15 0.00063 0.00054 -0.00116
F16 0.00063 -0.00054 -0.00116
F17 -0.00021 -0.00283 0.00055
F18 0.00011 0.00129 -0.00156
F19 0.00684 0.00259 0.00764
F20 0.00176 0.00000 -0.00096
F21 -0.00083 -0.00062 -0.00088
F22 -0.00087 0.00001 -0.00075
F23 -0.00218 0.00000 -0.00061
F24 0.00015 -0.00321 0.00430
F25 -0.00348 -0.00013 -0.00179
F26 -0.00006 0.00000 0.00042
Dy1 -0.00037 0.00000 -0.00013
Dy2 -0.00047 0.00958 -0.00184
Dy3 0.00052 -0.00008 0.00488
Dy4 0.00024 0.00140 0.00102
Dy5 0.00106 -0.00583 0.00233
Dy6 0.00163 0.00002 0.00144
Au1 -0.10032 -0.03880 -0.07601
Au2 0.00027 0.00000 0.00236
Au3 -0.00093 0.00122 -0.00312
Au4 0.00054 -0.00002 -0.00107
Au5 0.00011 0.00013 0.00027
Au6 0.00014 -0.00019 0.00001
Au7 -0.00198 -0.00001 0.00257
Au8 -0.00112 0.00000 0.00091

F14 moved by 0.00171 0.00000 0.01490
F1 -0.00128 0.00883 0.00277
F2 -0.00068 -0.00108 0.00352
F3 0.00091 0.00044 0.00321
F4 0.00765 -0.01061 -0.00424
F5 0.00018 -0.00241 0.00557
F6 0.00018 0.00241 0.00557
F7 -0.00091 0.00151 0.00396
F8 -0.00091 -0.00151 0.00396
F9 0.00029 0.00000 0.00418
F10 0.00043 0.00000 0.00503
F11 0.00091 -0.00044 0.00321
F12 0.00765 0.01061 -0.00424
F13 0.01391 0.00000 0.00150
F14 -0.16509 0.00000 -0.18917
F15 0.00100 0.00038 0.00116
F16 0.00100 -0.00038 0.00116
F17 -0.00065 0.00000 -0.01320
F18 -0.00068 0.00108 0.00352
F19 0.00059 -0.00711 -0.00421
F20 0.00015 0.00000 0.00185
F21 -0.00070 0.00000 -0.00128
F22 -0.00015 0.00000 0.00508
F23 -0.00450 0.00000 0.00432
F24 -0.00128 -0.00883 0.00277
F25 0.00059 0.00711 -0.00421
F26 0.00000 0.00000 0.00685
Dy1 0.00029 0.00000 -0.01450
Dy2 0.00130 0.00000 0.02464
Dy3 -0.00101 0.00000 -0.01232
Dy4 0.00140 0.00000 -0.00935
Dy5 0.00412 0.00000 0.01698
Dy6 0.00066 0.00000 -0.01387
Au1 0.13519 0.00000 0.16338
Au2 0.00307 0.00000 -0.00400
Au3 -0.00224 0.00000 0.00624
Au4 -0.00016 0.00000 -0.00352
Au5 0.00013 0.00013 -0.00089
Au6 0.00013 -0.00013 -0.00089
Au7 -0.00122 0.00000 -0.00155
Au8 -0.00025 0.00000 0.00101

F14 moved by -0.00171 0.00000 -0.01490
F1 0.00112 -0.00645 -0.00177
F2 0.00058 -0.00143 -0.00460
F3 -0.00047 -0.00036 -0.00369
F4 -0.00670 0.01007 0.00497
F5 -0.00061 0.00411 -0.00636
F6 -0.00061 -0.00411 -0.00636
F7 0.00032 0.00040 -0.00337
F8 0.00032 -0.00040 -0.00337
F9 -0.00065 0.00000 -0.00422
F10 -0.00080 0.00000 -0.00497
F11 -0.00047 0.00036 -0.00369
F12 -0.00670 -0.01007 0.00497
F13 -0.01106 0.00000 -0.00177
F14 0.16893 0.00000 0.19379
F15 0.00041 0.00063 -0.00256
F16 0.00041 -0.00063 -0.00256
F17 -0.00001 0.00000 0.00888
F18 0.00058 0.00143 -0.00460
F19 0.00196 0.00621 0.00644
F20 0.00268 0.00000 -0.00263
F21 -0.00092 0.00000 -0.00048
F22 -0.00130 0.00000 -0.00422
F23 -0.00078 0.00000 -0.00357
F24 0.00112 0.00645 -0.00177
F25 0.00196 -0.00621 0.00644
F26 -0.00011 0.00000 -0.00339
Dy1 -0.00077 0.00000 0.00845
Dy2 -0.00176 0.00000 -0.01979
Dy3 0.00128 0.00000 0.01523
Dy4 -0.00035 0.00000 0.00750
Dy5 -0.00033 0.00000 -0.01215
Dy6 0.00221 0.00000 0.01058
Au1 -0.14497 0.00000 -0.17298
Au2 -0.00142 0.00000 0.00617
Au3 -0.00031 0.00000 -0.00763
Au4 0.00093 0.00000 0.00054
Au5 0.00021 0.00000 0.00118
Au6 0.00021 0.00000 0.00118
Au7 -0.00244 0.00000 0.00502
Au8 -0.00167 0.00000 0.00117

F15 moved by 0.01500 0.00000 0.00000
F1 -0.00003 0.00113 0.00072
F2 0.00004 -0.00099 -0.00076
F3 0.00031 -0.00087 -0.00010
F4 0.00031 -0.00018 0.00069
F5 -0.00018 0.00088 -0.00023
F6 -0.00018 -0.00088 -0.00023
F7 -0.00030 0.00098 0.00051
F8 -0.00034 -0.00101 0.00054
F9 -0.00019 -0.00011 0.00036
F10 -0.00023 0.00000 0.00024
F11 0.00066 -0.00246 0.00922
F12 0.00030 0.00018 0.00069
F13 0.00186 0.00004 0.00074
F14 -0.00270 0.00000 0.00037
F15 -0.04365 0.00805 -0.00280
F16 -0.01180 0.00265 -0.00121
F17 -0.00024 0.00003 -0.00194
F18 -0.00033 0.00135 -0.00042
F19 0.00108 -0.00051 0.00122
F20 0.00110 -0.00733 0.00020
F21 -0.00084 0.00000 -0.00059
F22 -0.00070 0.00012 0.00046
F23 -0.00354 0.00615 0.00087
F24 -0.00003 -0.00112 0.00073
F25 0.00104 0.00048 0.00120
F26 0.01554 -0.00349 -0.00116
Dy1 0.00279 -0.00099 -0.00205
Dy2 -0.00028 0.00000 0.00168
Dy3 0.00008 0.00000 0.00099
Dy4 0.00055 0.00001 -0.00171
Dy5 0.00148 0.00000 0.00029
Dy6 0.00054 0.00092 -0.00209
Au1 -0.00010 0.00003 -0.00179
Au2 0.03952 -0.00130 -0.00813
Au3 -0.00244 -0.00014 -0.00072
Au4 -0.00330 -0.00036 -0.00150
Au5 0.00005 -0.00036 0.00039
Au6 0.00170 0.00029 -0.00051
Au7 0.00168 -0.00138 0.00485
Au8 0.00077 0.00018 0.00097

F15 moved by -0.01500 0.00000 0.00000
F1 -0.00010 0.00108 0.00028
F2 -0.00013 -0.00152 -0.00037
F3 0.00014 0.00095 -0.00042
F4 0.00039 -0.00019 0.00027
F5 -0.00024 0.00094 -0.00067
F6 -0.00025 -0.00094 -0.00067
F7 -0.00030 0.00090 0.00006
F8 -0.00025 -0.00088 0.00003
F9 -0.00018 0.00010 -0.00043
F10 -0.00018 0.00000 -0.00023
F11 -0.00011 0.00240 -0.00973
F12 0.00039 0.00019 0.00027
F13 0.00181 -0.00004 -0.00058
F14 -0.00297 0.00000 -0.00018
F15 0.04487 -0.00569 0.00131
F16 0.01327 -0.00335 -0.00016
F17 -0.00040 -0.00002 -0.00232
F18 0.00022 0.00116 -0.00071
F19 0.00138 -0.00041 0.00098
F20 0.00173 0.00754 -0.00090
F21 -0.00078 0.00000 -0.00110
F22 -0.00074 -0.00012 0.00036
F23 -0.00169 -0.00600 -0.00027
F24 -0.00010 -0.00108 0.00028
F25 0.00142 0.00043 0.00100
F26 -0.01560 0.00305 0.00418
Dy1 -0.00325 0.00095 -0.00378
Dy2 -0.00020 0.00000 0.00286
Dy3 0.00020 -0.00001 0.00207
Dy4 0.00048 -0.00001 -0.00016
Dy5 0.00138 0.00000 0.00173
Dy6 0.00232 -0.00090 -0.00107
Au1 0.00057 -0.00003 -0.00097
Au2 -0.03805 -0.00025 0.01041
Au3 -0.00012 0.00013 -0.00069
Au4 0.00407 0.00034 -0.00148
Au5 0.00028 0.00052 -0.00010
Au6 -0.00135 -0.00045 0.00076
Au7 -0.00524 0.00135 -0.00108
Au8 -0.00268 -0.00016 0.00123

F15 moved by 0.00000 0.01500 0.00000
F1 -0.00007 0.00105 0.00040
F2 -0.00093 -0.00332 0.00004
F3 0.00035 0.00567 -0.00385
F4 0.00036 -0.00016 0.00040
F5 -0.00020 0.00109 -0.00044
F6 -0.00020 -0.00110 -0.00044
F7 -0.00032 0.00042 -0.00009
F8 -0.00034 -0.00041 -0.00005
F9 -0.00010 0.00006 -0.00078
F10 -0.00020 0.00000 -0.00001
F11 -0.00114 -0.00764 -0.00898
F12 0.00036 0.00017 0.00039
F13 0.00194 -0.00004 -0.00010
F14 -0.00290 0.00000 -0.00002
F15 0.00774 -0.25849 0.00520
F16 -0.00228 0.02292 -0.01003
F17 -0.00033 -0.00008 -0.00205
F18 -0.00179 0.00393 0.00042
F19 0.00128 -0.00040 0.00100
F20 -0.00217 -0.00063 0.00483
F21 -0.00081 0.00000 -0.00099
F22 0.00030 -0.00058 0.00323
F23 0.00068 -0.00157 -0.00604
F24 -0.00008 -0.00105 0.00040
F25 0.00126 0.00051 0.00110
F26 -0.00345 0.00817 0.00880
Dy1 -0.00086 -0.00367 -0.00909
Dy2 -0.00022 0.00002 0.00255
Dy3 0.00016 0.00013 0.00085
Dy4 0.00049 -0.00001 -0.00022
Dy5 0.00141 0.00000 0.00123
Dy6 0.00203 -0.00067 0.00409
Au1 0.00041 -0.00008 -0.00119
Au2 0.00272 0.24022 0.01122
Au3 -0.00104 0.00047 -0.00090
Au4 0.00164 0.00104 -0.00124
Au5 0.00033 0.00027 -0.00074
Au6 -0.00033 0.00001 0.00003
Au7 -0.00223 -0.00583 0.00083
Au8 -0.00147 -0.00043 0.00025

F15 moved by 0.00000 -0.01500 0.00000
F1 -0.00005 0.00116 0.00060
F2 0.00086 0.00086 -0.00116
F3 0.00006 -0.00562 0.00324
F4 0.00034 -0.00021 0.00056
F5 -0.00022 0.00072 -0.00046
F6 -0.00022 -0.00071 -0.00047
F7 -0.00027 0.00147 0.00066
F8 -0.00025 -0.00149 0.00062
F9 -0.00027 -0.00007 0.00072
F10 -0.00021 0.00000 0.00002
F11 0.00170 0.00756 0.00885
F12 0.00033 0.00021 0.00056
F13 0.00172 0.00004 0.00027
F14 -0.00276 0.00000 0.00021
F15 -0.00601 0.23828 -0.00534
F16 0.00371 -0.02318 0.00860
F17 -0.00032 0.00008 -0.00222
F18 0.00172 -0.00145 -0.00157
F19 0.00119 -0.00052 0.00121
F20 0.00483 0.00043 -0.00546
F21 -0.00082 0.00000 -0.00070
F22 -0.00178 0.00061 -0.00249
F23 -0.00577 0.00134 0.00658
F24 -0.00005 -0.00115 0.00060
F25 0.00120 0.00041 0.00110
F26 0.00343 -0.00810 -0.00561
Dy1 0.00041 0.00291 0.00296
Dy2 -0.00025 -0.00002 0.00199
Dy3 0.00012 -0.00016 0.00224
Dy4 0.00054 0.00001 -0.00165
Dy5 0.00145 0.00000 0.00080
Dy6 0.00079 0.00083 -0.00729
Au1 0.00006 0.00008 -0.00158
Au2 -0.00158 -0.21862 -0.01001
Au3 -0.00153 -0.00047 -0.00048
Au4 -0.00093 -0.00105 -0.00175
Au5 0.00001 -0.00012 0.00100
Au6 0.00066 -0.00015 0.00026
Au7 -0.00139 0.00566 0.00265
Au8 -0.00041 0.00044 0.00193

F15 moved by 0.00171 0.00000 0.01490
F1 0.00023 0.00113 0.00228
F2 -0.00050 -0.00123 0.00101
F3 0.00136 0.00250 -0.00149
F4 0.00003 0.00001 0.00202
F5 0.00010 0.00096 0.00137
F6 0.00009 -0.00094 0.00140
F7 -0.00055 0.00070 0.00198
F8 -0.00063 -0.00081 0.00193
F9 0.00004 -0.00028 0.00185
F10 -0.00043 0.00000 0.00200
F11 0.01051 -0.00994 0.02249
F12 0.00003 -0.00001 0.00203
F13 0.00220 0.00001 0.00126
F14 -0.00199 0.00000 0.00188
F15 -0.00617 0.00729 -0.06701
F16 -0.00122 0.00920 -0.01722
F17 -0.00040 0.00010 0.00007
F18 -0.00171 0.00235 0.00060
F19 0.00110 -0.00057 0.00194
F20 0.00298 0.00497 -0.00291
F21 -0.00108 -0.00001 0.00114
F22 0.00007 -0.00012 0.00376
F23 0.00071 -0.00476 -0.00447
F24 0.00023 -0.00113 0.00228
F25 0.00111 0.00046 0.00183
F26 -0.00048 0.00565 -0.00633
Dy1 0.00126 -0.00576 0.00795
Dy2 -0.00047 -0.00002 -0.00280
Dy3 -0.00023 -0.00036 -0.00414
Dy4 0.00084 0.00006 -0.00644
Dy5 0.00177 -0.00001 -0.00460
Dy6 -0.00089 0.00305 -0.00326
Au1 -0.00087 0.00006 -0.00376
Au2 -0.00667 -0.00769 0.04533
Au3 -0.00153 -0.00052 -0.00172
Au4 -0.00089 -0.00214 0.00142
Au5 0.00033 -0.00017 0.00061
Au6 0.00063 -0.00060 -0.00012
Au7 0.00148 -0.00194 0.01512
Au8 -0.00036 0.00050 0.00072

F15 moved by -0.00171 0.00000 -0.01490
F1 -0.00036 0.00108 -0.00130
F2 0.00041 -0.00128 -0.00214
F3 -0.00094 -0.00251 0.00104
F4 0.00066 -0.00039 -0.00108
F5 -0.00053 0.00086 -0.00229
F6 -0.00052 -0.00087 -0.00231
F7 -0.00004 0.00119 -0.00142
F8 0.00004 -0.00108 -0.00138
F9 -0.00041 0.00028 -0.00194
F10 0.00002 0.00000 -0.00200
F11 -0.01055 0.01029 -0.02405
F12 0.00067 0.00039 -0.00109
F13 0.00146 -0.00001 -0.00111
F14 -0.00368 0.00000 -0.00170
F15 0.00803 -0.00472 0.06764
F16 0.00268 -0.00999 0.01597
F17 -0.00025 -0.00010 -0.00435
F18 0.00165 0.00014 -0.00174
F19 0.00136 -0.00035 0.00026
F20 -0.00020 -0.00487 0.00205
F21 -0.00054 0.00001 -0.00285
F22 -0.00152 0.00012 -0.00298
F23 -0.00595 0.00485 0.00528
F24 -0.00036 -0.00108 -0.00130
F25 0.00135 0.00045 0.00036
F26 0.00033 -0.00567 0.00983
Dy1 -0.00177 0.00515 -0.01503
Dy2 0.00000 0.00001 0.00738
Dy3 0.00052 0.00036 0.00726
Dy4 0.00019 -0.00007 0.00462
Dy5 0.00108 0.00001 0.00667
Dy6 0.00380 -0.00310 0.00005
Au1 0.00135 -0.00006 0.00102
Au2 0.00828 0.00625 -0.04344
Au3 -0.00102 0.00051 0.00034
Au4 0.00162 0.00206 -0.00427
Au5 0.00001 0.00032 -0.00029
Au6 -0.00029 0.00044 0.00042
Au7 -0.00502 0.00184 -0.01163
Au8 -0.00154 -0.00048 0.00148

F17 moved by 0.00814 0.01260 0.00000
F1 0.00223 0.00115 -0.00588
F2 -0.00004 -0.00123 -0.00061
F3 0.00020 0.00002 -0.00031
F4 0.00571 0.00668 0.00761
F5 -0.00013 0.00090 -0.00019
F6 -0.00033 -0.00061 -0.00061
F7 -0.00031 0.00098 0.00015
F8 -0.00026 -0.00106 0.00023
F9 -0.00019 0.00000 -0.00013
F10 -0.00017 0.00065 0.00030
F11 0.00021 -0.00002 -0.00029
F12 -0.00187 0.00332 -0.00243
F13 0.00186 0.00061 0.00012
F14 -0.00294 0.00283 -0.00008
F15 0.00077 0.00043 -0.00067
F16 0.00073 -0.00057 -0.00083
F17 -0.03637 -0.03579 -0.00584
F18 -0.00004 0.00124 -0.00060
F19 0.01216 0.00810 0.00726
F20 0.00148 -0.00003 -0.00011
F21 -0.00104 -0.00058 -0.00237
F22 -0.00073 0.00002 0.00037
F23 -0.00264 -0.00001 0.00034
F24 -0.00099 -0.00035 0.00486
F25 0.00714 0.00550 -0.00286
F26 -0.00003 0.00017 0.00165
Dy1 -0.00025 -0.00004 -0.00281
Dy2 0.01124 0.01881 0.00028
Dy3 0.00015 -0.00020 0.00152
Dy4 0.00052 0.00175 -0.00065
Dy5 0.00226 -0.00611 0.00042
Dy6 0.00145 0.00004 -0.00140
Au1 0.00146 -0.01053 -0.00071
Au2 0.00092 0.00014 0.00111
Au3 -0.00108 0.00269 0.00146
Au4 -0.00044 0.00001 -0.00170
Au5 -0.00040 0.00127 0.00161
Au6 -0.00011 0.00142 -0.00155
Au7 -0.00161 -0.00086 0.00199
Au8 0.00150 -0.00075 0.00138

F17 moved by -0.00814 -0.01260 0.00000
F1 -0.00231 0.00102 0.00704
F2 -0.00006 -0.00128 -0.00050
F3 0.00024 0.00005 -0.00019
F4 -0.00484 -0.00673 -0.00643
F5 -0.00030 0.00091 -0.00071
F6 -0.00009 -0.00121 -0.00028
F7 -0.00029 0.00090 0.00043
F8 -0.00033 -0.00083 0.00035
F9 -0.00017 0.00000 0.00006
F10 -0.00024 -0.00064 -0.00027
F11 0.00023 -0.00005 -0.00021
F12 0.00255 -0.00291 0.00336
F13 0.00180 -0.00062 0.00001
F14 -0.00275 -0.00285 0.00025
F15 0.00064 0.00058 -0.00074
F16 0.00068 -0.00044 -0.00058
F17 0.03573 0.03564 0.00048
F18 -0.00006 0.00127 -0.00051
F19 -0.01018 -0.00922 -0.00533
F20 0.00136 0.00003 -0.00068
F21 -0.00059 0.00058 0.00072
F22 -0.00071 -0.00002 0.00046
F23 -0.00264 0.00001 0.00039
F24 0.00087 -0.00189 -0.00392
F25 -0.00433 -0.00452 0.00494
F26 -0.00008 -0.00017 0.00178
Dy1 -0.00023 0.00004 -0.00316
Dy2 -0.01184 -0.01879 0.00480
Dy3 0.00013 0.00020 0.00153
Dy4 0.00052 -0.00177 -0.00124
Dy5 0.00062 0.00611 0.00159
Dy6 0.00143 -0.00004 -0.00181
Au1 -0.00095 0.01057 -0.00199
Au2 0.00073 -0.00014 0.00109
Au3 -0.00144 -0.00267 -0.00229
Au4 0.00120 -0.00001 -0.00128
Au5 0.00072 -0.00117 -0.00132
Au6 0.00046 -0.00153 0.00184
Au7 -0.00203 0.00086 0.00152
Au8 -0.00342 0.00075 0.00084

F17 moved by 0.00171 0.00000 0.01490
F1 -0.00211 -0.00896 0.01565
F2 -0.00083 -0.00123 0.00415
F3 0.00105 0.00054 0.00388
F4 0.00361 0.01216 -0.00155
F5 0.00099 0.00217 0.00385
F6 0.00099 -0.00217 0.00385
F7 -0.00128 0.00067 0.00523
F8 -0.00128 -0.00067 0.00523
F9 0.00050 0.00000 0.00549
F10 -0.00130 0.00000 0.00396
F11 0.00105 -0.00054 0.00388
F12 0.00361 -0.01216 -0.00155
F13 -0.00151 0.00000 -0.00478
F14 -0.00771 0.00000 -0.01038
F15 0.00090 0.00058 0.00146
F16 0.00090 -0.00058 0.00146
F17 -0.01360 0.00000 -0.12439
F18 -0.00083 0.00123 0.00415
F19 0.00556 0.00709 -0.00633
F20 0.00002 0.00000 0.00232
F21 -0.00102 0.00000 0.00443
F22 0.00000 0.00000 0.00565
F23 -0.00497 0.00000 0.00518
F24 -0.00211 0.00896 0.01565
F25 0.00556 -0.00709 -0.00633
F26 0.00007 0.00000 0.00734
Dy1 0.00040 0.00000 -0.01639
Dy2 0.00242 0.00000 0.02796
Dy3 -0.00076 0.00000 -0.01255
Dy4 0.00116 0.00000 -0.01959
Dy5 0.00139 0.00000 0.00118
Dy6 0.00054 0.00000 -0.01666
Au1 0.00710 0.00000 0.01557
Au2 0.00364 0.00000 -0.00504
Au3 0.00087 0.00000 0.07613
Au4 0.00125 0.00000 -0.00087
Au5 0.00045 -0.00291 0.00086
Au6 0.00045 0.00291 0.00086
Au7 -0.00255 0.00000 -0.00213
Au8 -0.00255 0.00000 0.00323

F17 moved by -0.00171 0.00000 -0.01490
F1 0.00182 0.01097 -0.01442
F2 0.00074 -0.00129 -0.00532
F3 -0.00062 -0.00047 -0.00443
F4 -0.00286 -0.01252 0.00245
F5 -0.00142 -0.00035 -0.00479
F6 -0.00142 0.00035 -0.00479
F7 0.00069 0.00122 -0.00471
F8 0.00069 -0.00122 -0.00471
F9 -0.00087 0.00000 -0.00562
F10 0.00089 0.00000 -0.00400
F11 -0.00062 0.00047 -0.00443
F12 -0.00286 0.01252 0.00245
F13 0.00522 0.00000 0.00501
F14 0.00212 0.00000 0.01064
F15 0.00051 0.00041 -0.00290
F16 0.00051 -0.00041 -0.00290
F17 0.01313 0.00000 0.12589
F18 0.00074 0.00129 -0.00532
F19 -0.00316 -0.00799 0.00874
F20 0.00284 0.00000 -0.00314
F21 -0.00059 0.00000 -0.00623
F22 -0.00145 0.00000 -0.00489
F23 -0.00027 0.00000 -0.00452
F24 0.00182 -0.01097 -0.01442
F25 -0.00316 0.00799 0.00874
F26 -0.00018 0.00000 -0.00397
Dy1 -0.00088 0.00000 0.01058
Dy2 -0.00253 0.00000 -0.02259
Dy3 0.00105 0.00000 0.01577
Dy4 -0.00014 0.00000 0.01786
Dy5 0.00143 0.00000 0.00102
Dy6 0.00235 0.00000 0.01363
Au1 -0.00674 0.00000 -0.01843
Au2 -0.00203 0.00000 0.00731
Au3 -0.00356 0.00000 -0.08463
Au4 -0.00050 0.00000 -0.00215
Au5 -0.00012 0.00309 -0.00066
Au6 -0.00012 -0.00309 -0.00066
Au7 -0.00108 0.00000 0.00567
Au8 0.00065 0.00000 -0.00115

F19 moved by 0.01500 0.00000 0.00000
F1 0.00002 0.00084 0.00069
F2 -0.00001 -0.00128 -0.00079
F3 0.00018 0.00003 -0.00047
F4 0.00044 0.00072 0.00031
F5 -0.00026 0.00097 -0.00071
F6 -0.00021 -0.00095 -0.00068
F7 -0.00026 0.00092 0.00006
F8 -0.00027 -0.00092 0.00006
F9 -0.00021 0.00000 -0.00028
F10 -0.00021 0.00010 -0.00039
F11 0.00018 -0.00003 -0.00047
F12 0.00078 0.00261 -0.00898
F13 0.00150 0.00734 -0.00053
F14 -0.00375 -0.00616 -0.00043
F15 0.00055 0.00055 -0.00083
F16 0.00051 -0.00053 -0.00081
F17 0.01527 0.00345 0.00067
F18 -0.00001 0.00128 -0.00079
F19 -0.04309 -0.00805 0.00314
F20 0.00145 -0.00004 -0.00108
F21 -0.00079 -0.00012 -0.00090
F22 -0.00076 0.00000 0.00015
F23 -0.00250 0.00000 0.00008
F24 -0.00035 -0.00120 0.00036
F25 -0.01126 -0.00270 0.00158
F26 0.00002 -0.00002 0.00152
Dy1 -0.00028 0.00000 -0.00238
Dy2 0.00280 0.00095 0.00135
Dy3 0.00018 -0.00001 0.00232
Dy4 0.00046 -0.00001 -0.00038
Dy5 0.00053 -0.00092 0.00152
Dy6 0.00149 0.00000 -0.00086
Au1 0.03900 0.00140 0.00788
Au2 0.00048 -0.00003 0.00152
Au3 0.00219 0.00141 -0.00366
Au4 0.00211 -0.00015 -0.00134
Au5 0.00005 0.00051 -0.00010
Au6 0.00169 -0.00046 0.00079
Au7 -0.00298 0.00013 0.00175
Au8 -0.00465 0.00035 0.00110

F19 moved by -0.01500 0.00000 0.00000
F1 -0.00015 0.00136 0.00029
F2 -0.00008 -0.00123 -0.00035
F3 0.00026 0.00004 -0.00006
F4 0.00027 -0.00110 0.00064
F5 -0.00017 0.00085 -0.00020
F6 -0.00021 -0.00087 -0.00023
F7 -0.00033 0.00097 0.00049
F8 -0.00032 -0.00097 0.00049
F9 -0.00016 0.00000 0.00019
F10 -0.00020 -0.00010 0.00039
F11 0.00026 -0.00004 -0.00006
F12 0.00003 -0.00224 0.00992
F13 0.00216 -0.00755 0.00057
F14 -0.00188 0.00601 0.00073
F15 0.00086 0.00046 -0.00060
F16 0.00090 -0.00048 -0.00061
F17 -0.01586 -0.00302 -0.00454
F18 -0.00008 0.00123 -0.00035
F19 0.04537 0.00578 -0.00087
F20 0.00140 0.00004 0.00027
F21 -0.00083 0.00012 -0.00082
F22 -0.00069 0.00000 0.00065
F23 -0.00277 0.00000 0.00063
F24 0.00020 -0.00101 0.00064
F25 0.01379 0.00330 0.00056
F26 -0.00013 0.00002 0.00188
Dy1 -0.00020 0.00000 -0.00353
Dy2 -0.00324 -0.00092 0.00312
Dy3 0.00011 0.00001 0.00079
Dy4 0.00057 0.00000 -0.00144
Dy5 0.00230 0.00090 0.00053
Dy6 0.00140 0.00000 -0.00228
Au1 -0.03868 0.00014 -0.01070
Au2 0.00115 0.00003 0.00071
Au3 -0.00466 -0.00138 0.00201
Au4 -0.00134 0.00014 -0.00165
Au5 0.00028 -0.00038 0.00038
Au6 -0.00135 0.00033 -0.00047
Au7 -0.00067 -0.00011 0.00177
Au8 0.00274 -0.00033 0.00109

F19 moved by 0.00000 0.01500 0.00000
F1 0.00085 -0.00101 0.00109
F2 -0.00004 -0.00131 -0.00067
F3 0.00021 0.00006 -0.00034
F4 0.00019 0.00548 -0.00303
F5 -0.00017 0.00146 -0.00080
F6 -0.00019 -0.00144 -0.00083
F7 -0.00030 0.00075 0.00029
F8 -0.00031 -0.00076 0.00029
F9 -0.00019 0.00000 -0.00006
F10 -0.00029 0.00007 -0.00076
F11 0.00020 -0.00006 -0.00035
F12 0.00183 -0.00742 -0.00863
F13 0.00526 -0.00043 0.00514
F14 -0.00598 -0.00135 -0.00615
F15 0.00066 0.00056 -0.00081
F16 0.00068 -0.00045 -0.00071
F17 0.00308 0.00810 0.00518
F18 -0.00004 0.00131 -0.00067
F19 -0.00553 -0.23824 0.00573
F20 0.00131 -0.00004 -0.00058
F21 -0.00187 -0.00061 0.00204
F22 -0.00073 0.00000 0.00025
F23 -0.00257 0.00000 0.00024
F24 0.00171 0.00160 0.00151
F25 0.00424 0.02316 -0.00822
F26 -0.00005 -0.00008 0.00178
Dy1 -0.00026 0.00002 -0.00268
Dy2 0.00042 -0.00293 -0.00365
Dy3 0.00017 -0.00002 0.00227
Dy4 0.00050 0.00015 -0.00161
Dy5 0.00077 -0.00083 0.00675
Dy6 0.00146 0.00000 -0.00136
Au1 -0.00212 0.21861 0.00978
Au2 0.00064 -0.00008 0.00131
Au3 -0.00084 -0.00564 -0.00157
Au4 0.00093 -0.00042 -0.00231
Au5 0.00001 0.00025 -0.00074
Au6 0.00064 0.00001 0.00001
Au7 -0.00207 0.00046 0.00154
Au8 -0.00219 0.00105 0.00134

F19 moved by 0.00000 -0.01500 0.00000
F1 -0.00095 0.00317 -0.00011
F2 -0.00006 -0.00120 -0.00046
F3 0.00023 0.00001 -0.00019
F4 0.00048 -0.00583 0.00408
F5 -0.00025 0.00037 -0.00012
F6 -0.00024 -0.00038 -0.00008
F7 -0.00029 0.00114 0.00026
F8 -0.00028 -0.00113 0.00027
F9 -0.00018 0.00000 -0.00003
F10 -0.00012 -0.00006 0.00074
F11 0.00023 -0.00002 -0.00017
F12 -0.00101 0.00780 0.00920
F13 -0.00177 0.00063 -0.00516
F14 0.00050 0.00157 0.00651
F15 0.00075 0.00045 -0.00061
F16 0.00073 -0.00056 -0.00071
F17 -0.00364 -0.00817 -0.00923
F18 -0.00006 0.00120 -0.00046
F19 0.00832 0.25854 -0.00482
F20 0.00153 0.00004 -0.00023
F21 0.00022 0.00058 -0.00367
F22 -0.00072 0.00000 0.00054
F23 -0.00270 0.00000 0.00047
F24 -0.00181 -0.00378 -0.00049
F25 -0.00176 -0.02300 0.01043
F26 -0.00006 0.00008 0.00162
Dy1 -0.00022 -0.00002 -0.00324
Dy2 -0.00086 0.00368 0.00841
Dy3 0.00011 0.00001 0.00084
Dy4 0.00053 -0.00013 -0.00023
Dy5 0.00202 0.00067 -0.00467
Dy6 0.00142 0.00000 -0.00179
Au1 0.00211 -0.24020 -0.01152
Au2 0.00099 0.00008 0.00092
Au3 -0.00170 0.00581 0.00021
Au4 -0.00013 0.00041 -0.00067
Au5 0.00033 -0.00012 0.00104
Au6 -0.00030 -0.00015 0.00026
Au7 -0.00158 -0.00046 0.00197
Au8 0.00022 -0.00104 0.00087

F19 moved by 0.00171 0.00000 0.01490
F1 0.00041 0.00106 0.00212
F2 -0.00034 -0.00124 0.00118
F3 0.00052 0.00024 0.00125
F4 -0.00080 0.00257 -0.00085
F5 0.00011 0.00106 0.00115
F6 0.00005 -0.00116 0.00120
F7 -0.00060 0.00090 0.00209
F8 -0.00061 -0.00089 0.00207
F9 0.00004 0.00000 0.00191
F10 -0.00043 -0.00026 0.00182
F11 0.00053 -0.00024 0.00126
F12 -0.01032 -0.00956 0.02201
F13 0.00012 0.00654 -0.00251
F14 -0.00635 -0.00627 -0.00494
F15 0.00081 0.00040 0.00011
F16 0.00079 -0.00051 0.00000
F17 0.00368 0.00642 -0.00967
F18 -0.00034 0.00124 0.00118
F19 -0.00157 0.00323 -0.06666
F20 0.00106 0.00001 0.00063
F21 -0.00161 -0.00015 0.00252
F22 -0.00046 -0.00001 0.00235
F23 -0.00345 0.00000 0.00209
F24 0.00157 -0.00001 0.00164
F25 0.00033 0.00929 -0.01546
F26 0.00004 0.00009 0.00388
Dy1 -0.00002 -0.00002 -0.00794
Dy2 -0.00110 -0.00494 0.01415
Dy3 -0.00017 0.00006 -0.00383
Dy4 0.00088 -0.00036 -0.00652
Dy5 0.00359 0.00289 -0.00051
Dy6 0.00111 -0.00001 -0.00707
Au1 0.01656 -0.00618 0.04526
Au2 0.00185 0.00006 -0.00120
Au3 -0.00371 -0.00152 0.01201
Au4 0.00017 0.00044 -0.00185
Au5 -0.00001 -0.00008 0.00052
Au6 0.00008 -0.00067 0.00001
Au7 -0.00182 -0.00047 0.00072
Au8 -0.00057 -0.00198 0.00387

F19 moved by -0.00171 0.00000 -0.01490
F1 -0.00054 0.00114 -0.00112
F2 0.00024 -0.00128 -0.00230
F3 -0.00009 -0.00016 -0.00176
F4 0.00147 -0.00285 0.00174
F5 -0.00053 0.00076 -0.00205
F6 -0.00047 -0.00066 -0.00210
F7 0.00000 0.00099 -0.00152
F8 0.00002 -0.00100 -0.00150
F9 -0.00041 0.00000 -0.00199
F10 0.00002 0.00025 -0.00180
F11 -0.00009 0.00016 -0.00177
F12 0.01055 0.00957 -0.02022
F13 0.00345 -0.00671 0.00270
F14 0.00073 0.00612 0.00505
F15 0.00060 0.00060 -0.00152
F16 0.00063 -0.00050 -0.00142
F17 -0.00425 -0.00637 0.00531
F18 0.00024 0.00127 -0.00230
F19 0.00453 -0.00563 0.06702
F20 0.00178 -0.00001 -0.00143
F21 -0.00002 0.00015 -0.00420
F22 -0.00099 0.00001 -0.00154
F23 -0.00182 0.00000 -0.00137
F24 -0.00167 -0.00217 -0.00064
F25 0.00218 -0.00855 0.01749
F26 -0.00015 -0.00009 -0.00046
Dy1 -0.00046 0.00002 0.00199
Dy2 0.00057 0.00553 -0.00846
Dy3 0.00045 -0.00006 0.00690
Dy4 0.00015 0.00035 0.00465
Dy5 -0.00071 -0.00285 0.00259
Dy6 0.00178 0.00001 0.00389
Au1 -0.01615 0.00759 -0.04773
Au2 -0.00021 -0.00006 0.00341
Au3 0.00115 0.00159 -0.01335
Au4 0.00059 -0.00046 -0.00114
Au5 0.00035 0.00021 -0.00027
Au6 0.00026 0.00054 0.00026
Au7 -0.00181 0.00048 0.00278
Au8 -0.00134 0.00206 -0.00182

F20 moved by 0.00814 0.01260 0.00000
F1 -0.00016 0.00108 -0.00010
F2 -0.00003 -0.00184 -0.00096
F3 0.00029 0.00087 -0.00052
F4 0.00045 -0.00024 -0.00004
F5 -0.00031 0.00095 -0.00103
F6 -0.00031 -0.00095 -0.00103
F7 -0.00020 0.00077 -0.00040
F8 -0.00021 -0.00074 -0.00043
F9 -0.00022 0.00000 -0.00077
F10 -0.00013 0.00000 -0.00064
F11 0.00095 -0.00121 -0.00027
F12 0.00045 0.00025 -0.00003
F13 0.00150 0.00000 -0.00041
F14 -0.00317 0.00000 -0.00056
F15 -0.00570 -0.00188 0.00507
F16 0.00693 0.00103 -0.00485
F17 -0.00027 -0.00003 -0.00291
F18 -0.00007 0.00176 -0.00084
F19 0.00121 -0.00055 0.00091
F20 -0.09892 -0.03199 0.07274
F21 -0.00072 0.00000 -0.00153
F22 -0.00075 -0.00001 0.00009
F23 -0.00254 -0.01304 -0.00667
F24 -0.00016 -0.00108 -0.00010
F25 0.00128 0.00049 0.00089
F26 -0.00002 0.00061 0.00353
Dy1 -0.00018 -0.00053 -0.00417
Dy2 -0.00016 0.00000 0.00397
Dy3 0.00027 0.00001 0.00309
Dy4 0.00038 0.00000 0.00102
Dy5 0.00132 0.00000 0.00288
Dy6 0.00075 -0.00025 0.00241
Au1 0.00063 0.00000 -0.00054
Au2 0.10114 0.04374 -0.06988
Au3 -0.00163 0.00015 -0.00047
Au4 0.00033 0.00055 -0.00253
Au5 0.00134 0.00179 -0.00095
Au6 -0.00123 0.00189 0.00289
Au7 -0.00198 -0.00082 0.00061
Au8 -0.00010 -0.00078 0.00249

F20 moved by -0.00814 -0.01260 0.00000
F1 0.00003 0.00113 0.00109
F2 -0.00006 -0.00067 -0.00017
F3 0.00014 -0.00081 0.00000
F4 0.00025 -0.00013 0.00099
F5 -0.00012 0.00087 0.00012
F6 -0.00012 -0.00087 0.00012
F7 -0.00039 0.00112 0.00097
F8 -0.00038 -0.00115 0.00100
F9 -0.00015 0.00000 0.00069
F10 -0.00028 0.00000 0.00065
F11 -0.00051 0.00115 -0.00025
F12 0.00025 0.00013 0.00099
F13 0.00216 0.00001 0.00055
F14 -0.00250 0.00000 0.00075
F15 0.00714 0.00280 -0.00646
F16 -0.00523 -0.00188 0.00313
F17 -0.00038 0.00003 -0.00136
F18 -0.00003 0.00074 -0.00029
F19 0.00126 -0.00036 0.00129
F20 0.09935 0.03265 -0.07097
F21 -0.00090 0.00000 -0.00017
F22 -0.00069 0.00001 0.00071
F23 -0.00249 0.01279 0.00704
F24 0.00003 -0.00112 0.00110
F25 0.00119 0.00042 0.00130
F26 -0.00009 -0.00062 -0.00014
Dy1 -0.00029 0.00053 -0.00172
Dy2 -0.00031 -0.00001 0.00058
Dy3 0.00002 -0.00001 0.00000
Dy4 0.00065 -0.00001 -0.00287
Dy5 0.00154 0.00000 -0.00084
Dy6 0.00213 0.00024 -0.00558
Au1 -0.00015 0.00000 -0.00222
Au2 -0.09761 -0.04424 0.07001
Au3 -0.00089 -0.00016 -0.00092
Au4 0.00047 -0.00056 -0.00045
Au5 -0.00100 -0.00163 0.00126
Au6 0.00154 -0.00202 -0.00254
Au7 -0.00170 0.00083 0.00291
Au8 -0.00186 0.00079 -0.00028

F20 moved by 0.00171 0.00000 0.01490
F1 0.00024 0.00117 0.00242
F2 -0.00018 -0.00011 0.00084
F3 -0.00017 -0.00237 0.00122
F4 0.00001 -0.00001 0.00218
F5 0.00012 0.00083 0.00145
F6 0.00012 -0.00083 0.00145
F7 -0.00061 0.00123 0.00236
F8 -0.00061 -0.00123 0.00236
F9 0.00002 0.00000 0.00234
F10 -0.00045 0.00000 0.00212
F11 -0.00017 0.00237 0.00122
F12 0.00001 0.00001 0.00218
F13 0.00266 0.00000 0.00129
F14 -0.00188 0.00000 0.00208
F15 0.00119 0.00516 -0.00302
F16 0.00119 -0.00516 -0.00302
F17 0.00022 0.00000 0.00037
F18 -0.00018 0.00011 0.00084
F19 0.00055 -0.00064 0.00217
F20 0.10910 0.00000 -0.12909
F21 -0.00110 0.00000 0.00133
F22 -0.00055 0.00000 0.00189
F23 -0.00685 0.00000 -0.00027
F24 0.00024 -0.00117 0.00242
F25 0.00055 0.00064 0.00217
F26 -0.00017 0.00000 -0.00282
Dy1 0.00002 0.00000 -0.00197
Dy2 -0.00053 0.00000 -0.00310
Dy3 -0.00023 0.00000 -0.00398
Dy4 0.00090 0.00000 -0.00713
Dy5 0.00181 0.00000 -0.00499
Dy6 0.00228 0.00000 -0.01203
Au1 -0.00101 0.00000 -0.00382
Au2 -0.10018 0.00000 0.12217
Au3 -0.00658 0.00000 -0.00208
Au4 -0.00283 0.00000 0.00033
Au5 -0.00348 -0.00638 0.00315
Au6 -0.00348 0.00638 0.00315
Au7 0.00065 0.00000 0.00622
Au8 0.00935 0.00000 0.00560

F20 moved by -0.00171 0.00000 -0.01490
F1 -0.00037 0.00104 -0.00143
F2 0.00008 -0.00241 -0.00197
F3 0.00062 0.00244 -0.00171
F4 0.00069 -0.00037 -0.00123
F5 -0.00054 0.00099 -0.00235
F6 -0.00054 -0.00099 -0.00235
F7 0.00002 0.00066 -0.00180
F8 0.00002 -0.00066 -0.00180
F9 -0.00039 0.00000 -0.00242
F10 0.00004 0.00000 -0.00211
F11 0.00062 -0.00244 -0.00171
F12 0.00069 0.00037 -0.00123
F13 0.00101 0.00000 -0.00113
F14 -0.00378 0.00000 -0.00189
F15 0.00017 -0.00426 0.00169
F16 0.00017 0.00426 0.00169
F17 -0.00086 0.00000 -0.00464
F18 0.00008 0.00241 -0.00197
F19 0.00189 -0.00027 0.00003
F20 -0.11229 0.00000 0.13181
F21 -0.00053 0.00000 -0.00303
F22 -0.00089 0.00000 -0.00108
F23 0.00227 0.00000 0.00051
F24 -0.00037 -0.00104 -0.00143
F25 0.00189 0.00027 0.00003
F26 0.00005 0.00000 0.00623
Dy1 -0.00049 0.00000 -0.00398
Dy2 0.00006 0.00000 0.00766
Dy3 0.00052 0.00000 0.00707
Dy4 0.00013 0.00000 0.00529
Dy5 0.00105 0.00000 0.00704
Dy6 0.00056 0.00000 0.00893
Au1 0.00147 0.00000 0.00106
Au2 0.10737 0.00000 -0.12356
Au3 0.00380 0.00000 0.00072
Au4 0.00351 0.00000 -0.00333
Au5 0.00367 0.00625 -0.00282
Au6 0.00367 -0.00625 -0.00282
Au7 -0.00422 0.00000 -0.00276
Au8 -0.01079 0.00000 -0.00324

F21 moved by 0.00814 0.01260 0.00000
F1 0.00960 0.00084 0.00528
F2 0.00010 -0.00112 -0.00112
F3 0.00014 0.00000 -0.00046
F4 -0.00001 0.00519 -0.00532
F5 -0.00386 0.00594 0.00369
F6 0.00612 0.01100 -0.00741
F7 -0.00124 0.00235 -0.00448
F8 0.00317 -0.00134 0.00637
F9 -0.00040 -0.00071 0.00018
F10 -0.00044 0.00386 0.00077
F11 0.00021 -0.00008 -0.00055
F12 0.00020 0.00501 0.00773
F13 0.00180 -0.00001 -0.00002
F14 -0.00282 0.00062 0.00015
F15 0.00069 0.00051 -0.00086
F16 0.00069 -0.00051 -0.00085
F17 -0.00056 -0.00058 -0.00221
F18 -0.00012 0.00145 -0.00066
F19 0.00114 -0.00151 0.00056
F20 0.00150 0.00000 -0.00056
F21 -0.06201 -0.05464 0.01748
F22 -0.00075 0.00072 -0.00013
F23 -0.00250 -0.00001 0.00007
F24 0.02441 0.00923 -0.00956
F25 0.00135 0.00051 0.00079
F26 -0.00007 0.00002 0.00132
Dy1 -0.00027 -0.00025 -0.00202
Dy2 0.00570 0.01512 -0.00216
Dy3 0.00106 -0.00682 0.00215
Dy4 0.01743 0.02109 -0.00708
Dy5 0.00060 -0.01730 -0.00212
Dy6 0.00151 0.00199 -0.00062
Au1 0.00033 -0.00065 -0.00153
Au2 0.00065 0.00002 0.00149
Au3 -0.00129 0.00009 -0.00048
Au4 0.00040 0.00000 -0.00142
Au5 0.00017 0.00007 0.00022
Au6 0.00017 -0.00008 0.00021
Au7 -0.00182 0.00000 0.00200
Au8 -0.00097 0.00000 0.00119

F21 moved by -0.00814 -0.01260 0.00000
F1 -0.01027 0.00138 -0.00441
F2 -0.00020 -0.00139 0.00000
F3 0.00030 0.00008 -0.00004
F4 0.00071 -0.00557 0.00616
F5 0.00342 -0.00415 -0.00460
F6 -0.00679 -0.01328 0.00679
F7 0.00063 -0.00041 0.00498
F8 -0.00380 -0.00048 -0.00560
F9 0.00004 0.00071 -0.00023
F10 0.00004 -0.00384 -0.00078
F11 0.00023 0.00000 0.00005
F12 0.00052 -0.00466 -0.00692
F13 0.00186 0.00001 0.00018
F14 -0.00285 -0.00062 0.00003
F15 0.00072 0.00050 -0.00056
F16 0.00072 -0.00050 -0.00057
F17 -0.00011 0.00058 -0.00203
F18 0.00002 0.00107 -0.00045
F19 0.00132 0.00062 0.00165
F20 0.00133 0.00000 -0.00023
F21 0.06063 0.05459 -0.01967
F22 -0.00070 -0.00072 0.00096
F23 -0.00278 0.00000 0.00066
F24 -0.02367 -0.01110 0.01008
F25 0.00112 0.00037 0.00143
F26 -0.00004 -0.00002 0.00211
Dy1 -0.00021 0.00024 -0.00395
Dy2 -0.00616 -0.01517 0.00680
Dy3 -0.00080 0.00682 0.00090
Dy4 -0.01665 -0.02097 0.00593
Dy5 0.00224 0.01732 0.00429
Dy6 0.00137 -0.00196 -0.00259
Au1 0.00015 0.00066 -0.00122
Au2 0.00099 -0.00002 0.00071
Au3 -0.00126 -0.00009 -0.00093
Au4 0.00037 0.00000 -0.00157
Au5 0.00016 0.00007 0.00006
Au6 0.00017 -0.00006 0.00007
Au7 -0.00182 0.00000 0.00150
Au8 -0.00094 0.00000 0.00100

F21 moved by 0.00171 0.00000 0.01490
F1 -0.00525 0.00942 -0.00998
F2 -0.00101 -0.00238 0.00310
F3 0.00112 0.00090 0.00357
F4 0.00332 -0.01206 0.00177
F5 -0.00374 0.01100 -0.00538
F6 -0.00374 -0.01100 -0.00538
F7 0.00332 -0.00833 0.01398
F8 0.00332 0.00833 0.01398
F9 -0.00056 0.00000 0.00474
F10 0.00095 0.00000 -0.00856
F11 0.00112 -0.00090 0.00357
F12 0.00332 0.01206 0.00177
F13 0.00239 0.00000 0.00161
F14 -0.00277 0.00000 -0.00027
F15 0.00096 0.00036 0.00122
F16 0.00096 -0.00036 0.00122
F17 -0.00314 0.00000 0.00347
F18 -0.00101 0.00238 0.00310
F19 0.00119 0.00222 0.00435
F20 0.00020 0.00000 0.00188
F21 0.01936 0.00000 -0.10931
F22 0.00027 0.00000 0.00362
F23 -0.00469 0.00000 0.00468
F24 -0.00525 -0.00942 -0.00998
F25 0.00119 -0.00222 0.00435
F26 0.00003 0.00000 0.00687
Dy1 0.00031 0.00000 -0.01409
Dy2 -0.00377 0.00000 0.04688
Dy3 0.00122 0.00000 0.00142
Dy4 -0.00834 0.00000 0.04104
Dy5 -0.00168 0.00000 0.02762
Dy6 0.00068 0.00000 -0.01831
Au1 -0.00016 0.00000 -0.00332
Au2 0.00322 0.00000 -0.00432
Au3 -0.00128 0.00000 -0.00497
Au4 0.00021 0.00000 -0.00252
Au5 0.00017 -0.00004 -0.00086
Au6 0.00017 0.00004 -0.00086
Au7 -0.00178 0.00000 -0.00159
Au8 -0.00080 0.00000 -0.00009

F21 moved by -0.00171 0.00000 -0.01490
F1 0.00506 -0.00721 0.01131
F2 0.00092 -0.00013 -0.00427
F3 -0.00069 -0.00083 -0.00413
F4 -0.00270 0.01195 -0.00078
F5 0.00331 -0.00923 0.00440
F6 0.00331 0.00923 0.00440
F7 -0.00372 0.01004 -0.01319
F8 -0.00372 -0.01004 -0.01319
F9 0.00018 0.00000 -0.00490
F10 -0.00137 0.00000 0.00860
F11 -0.00069 0.00083 -0.00413
F12 -0.00270 -0.01195 -0.00078
F13 0.00127 0.00000 -0.00146
F14 -0.00287 0.00000 0.00052
F15 0.00045 0.00064 -0.00266
F16 0.00045 -0.00064 -0.00266
F17 0.00261 0.00000 -0.00779
F18 0.00092 0.00013 -0.00427
F19 0.00127 -0.00322 -0.00220
F20 0.00265 0.00000 -0.00270
F21 -0.02285 0.00000 0.11126
F22 -0.00172 0.00000 -0.00287
F23 -0.00056 0.00000 -0.00401
F24 0.00506 0.00721 0.01131
F25 0.00127 0.00322 -0.00220
F26 -0.00014 0.00000 -0.00352
Dy1 -0.00080 0.00000 0.00828
Dy2 0.00461 0.00000 -0.04734
Dy3 -0.00089 0.00000 0.00183
Dy4 0.00966 0.00000 -0.04226
Dy5 0.00457 0.00000 -0.02589
Dy6 0.00222 0.00000 0.01525
Au1 0.00062 0.00000 0.00051
Au2 -0.00161 0.00000 0.00659
Au3 -0.00128 0.00000 0.00364
Au4 0.00055 0.00000 -0.00046
Au5 0.00016 0.00018 0.00115
Au6 0.00016 -0.00018 0.00115
Au7 -0.00186 0.00000 0.00513
Au8 -0.00111 0.00000 0.00230

F22 moved by 0.00814 0.01260 0.00000
F1 -0.00014 0.00129 0.00059
F2 0.02443 0.00908 0.00949
F3 0.00007 0.00485 -0.00751
F4 0.00033 -0.00023 0.00077
F5 -0.00115 0.00231 0.00430
F6 0.00325 -0.00131 -0.00654
F7 -0.00394 0.00598 -0.00386
F8 0.00604 0.01096 0.00724
F9 -0.00042 0.00386 -0.00081
F10 -0.00042 -0.00071 -0.00022
F11 -0.00013 0.00533 0.00554
F12 0.00027 0.00015 0.00068
F13 0.00192 0.00000 0.00024
F14 -0.00269 -0.00001 0.00038
F15 0.00082 0.00056 -0.00040
F16 0.00062 -0.00156 -0.00017
F17 -0.00033 0.00002 -0.00175
F18 0.00962 0.00099 -0.00535
F19 0.00122 -0.00046 0.00124
F20 0.00139 -0.00001 -0.00031
F21 -0.00083 0.00072 -0.00031
F22 -0.06191 -0.05464 -0.01795
F23 -0.00262 0.00062 0.00030
F24 0.00008 -0.00097 0.00106
F25 0.00121 0.00046 0.00125
F26 -0.00030 -0.00058 0.00178
Dy1 0.00570 0.01512 0.00149
Dy2 -0.00027 -0.00025 0.00134
Dy3 0.01704 0.02109 0.00772
Dy4 0.00144 -0.00682 -0.00153
Dy5 0.00150 0.00199 0.00006
Dy6 0.00062 -0.01730 0.00157
Au1 0.00007 0.00002 -0.00176
Au2 0.00091 -0.00065 0.00125
Au3 -0.00128 0.00000 -0.00094
Au4 0.00037 0.00000 -0.00159
Au5 0.00016 0.00006 0.00007
Au6 0.00017 -0.00007 0.00007
Au7 -0.00184 0.00009 0.00154
Au8 -0.00094 0.00000 0.00102

F22 moved by -0.00814 -0.01260 0.00000
F1 0.00000 0.00092 0.00038
F2 -0.02366 -0.01125 -0.01014
F3 0.00039 -0.00481 0.00714
F4 0.00036 -0.00015 0.00017
F5 0.00071 -0.00045 -0.00515
F6 -0.00371 -0.00044 0.00542
F7 0.00333 -0.00412 0.00443
F8 -0.00688 -0.01332 -0.00697
F9 0.00006 -0.00384 0.00075
F10 0.00001 0.00071 0.00020
F11 0.00058 -0.00542 -0.00594
F12 0.00043 0.00023 0.00026
F13 0.00174 0.00000 -0.00009
F14 -0.00298 0.00000 -0.00021
F15 0.00059 0.00042 -0.00104
F16 0.00080 0.00057 -0.00126
F17 -0.00031 -0.00002 -0.00254
F18 -0.01026 0.00153 0.00435
F19 0.00125 -0.00046 0.00095
F20 0.00145 0.00001 -0.00050
F21 -0.00079 -0.00072 -0.00141
F22 0.06071 0.05459 0.01924
F23 -0.00265 -0.00062 0.00042
F24 -0.00021 -0.00123 -0.00007
F25 0.00125 0.00045 0.00095
F26 0.00015 0.00058 0.00160
Dy1 -0.00617 -0.01517 -0.00750
Dy2 -0.00020 0.00024 0.00326
Dy3 -0.01701 -0.02096 -0.00532
Dy4 -0.00042 0.00681 -0.00028
Dy5 0.00135 -0.00196 0.00204
Dy6 0.00226 0.01732 -0.00486
Au1 0.00041 -0.00002 -0.00098
Au2 0.00072 0.00066 0.00096
Au3 -0.00127 0.00000 -0.00043
Au4 0.00040 0.00000 -0.00139
Au5 0.00017 0.00008 0.00022
Au6 0.00016 -0.00007 0.00022
Au7 -0.00180 -0.00009 0.00199
Au8 -0.00097 0.00000 0.00117

F22 moved by 0.00171 0.00000 0.01490
F1 0.00092 -0.00001 0.00435
F2 0.01235 0.00930 -0.01033
F3 -0.00294 -0.01222 0.00065
F4 -0.00058 0.00068 0.00445
F5 -0.00311 0.01040 0.01278
F6 -0.00311 -0.01040 0.01278
F7 0.00381 -0.01066 -0.00396
F8 0.00381 0.01066 -0.00396
F9 -0.00145 0.00000 -0.00896
F10 0.00006 0.00000 0.00477
F11 -0.00294 0.01222 0.00065
F12 -0.00058 -0.00068 0.00445
F13 0.00310 0.00000 0.00245
F14 -0.00069 0.00000 0.00459
F15 0.00075 0.00351 0.00278
F16 0.00075 -0.00351 0.00278
F17 -0.00041 0.00000 0.00326
F18 0.01235 -0.00930 -0.01033
F19 0.00098 -0.00060 0.00311
F20 0.00085 0.00000 0.00117
F21 -0.00182 0.00000 0.00265
F22 -0.04827 0.00000 -0.11999
F23 -0.00267 0.00000 -0.00010
F24 0.00092 0.00001 0.00435
F25 0.00098 0.00060 0.00311
F26 0.00278 0.00000 0.00740
Dy1 0.00716 0.00000 0.04903
Dy2 -0.00080 0.00000 -0.00939
Dy3 0.01591 0.00000 0.04556
Dy4 -0.00013 0.00000 -0.00147
Dy5 0.00223 0.00000 -0.01624
Dy6 0.00424 0.00000 0.02670
Au1 -0.00227 0.00000 -0.00703
Au2 0.00124 0.00000 -0.00071
Au3 -0.00133 0.00000 -0.00419
Au4 0.00022 0.00000 -0.00274
Au5 0.00016 -0.00004 -0.00090
Au6 0.00016 0.00004 -0.00090
Au7 -0.00184 0.00000 -0.00267
Au8 -0.00078 0.00000 0.00003

F22 moved by -0.00171 0.00000 -0.01490
F1 -0.00104 0.00222 -0.00331
F2 -0.01225 -0.01172 0.00888
F3 0.00330 0.01203 -0.00122
F4 0.00127 -0.00105 -0.00346
F5 0.00286 -0.00873 -0.01385
F6 0.00286 0.00873 -0.01385
F7 -0.00443 0.01256 0.00458
F8 -0.00443 -0.01256 0.00458
F9 0.00107 0.00000 0.00885
F10 -0.00049 0.00000 -0.00470
F11 0.00330 -0.01203 -0.00122
F12 0.00127 0.00105 -0.00346
F13 0.00057 0.00000 -0.00227
F14 -0.00495 0.00000 -0.00435
F15 0.00065 -0.00241 -0.00413
F16 0.00065 0.00241 -0.00413
F17 -0.00024 0.00000 -0.00747
F18 -0.01225 0.01172 0.00888
F19 0.00149 -0.00031 -0.00089
F20 0.00199 0.00000 -0.00197
F21 0.00019 0.00000 -0.00430
F22 0.04563 0.00000 0.11642
F23 -0.00258 0.00000 0.00075
F24 -0.00104 -0.00222 -0.00331
F25 0.00149 0.00031 -0.00089
F26 -0.00279 0.00000 -0.00394
Dy1 -0.00625 0.00000 -0.04922
Dy2 0.00033 0.00000 0.01381
Dy3 -0.01645 0.00000 -0.04319
Dy4 0.00119 0.00000 -0.00053
Dy5 0.00063 0.00000 0.01816
Dy6 -0.00132 0.00000 -0.02954
Au1 0.00271 0.00000 0.00421
Au2 0.00038 0.00000 0.00300
Au3 -0.00123 0.00000 0.00276
Au4 0.00055 0.00000 -0.00026
Au5 0.00017 0.00018 0.00117
Au6 0.00017 -0.00018 0.00117
Au7 -0.00181 0.00000 0.00612
Au8 -0.00112 0.00000 0.00215

F23 moved by 0.00814 0.01260 0.00000
F1 -0.00022 0.00107 -0.00049
F2 -0.00026 0.00086 0.00319
F3 0.00983 0.00541 -0.00477
F4 0.00051 -0.00029 -0.00037
F5 -0.00032 0.00107 -0.00136
F6 -0.00038 -0.00101 -0.00133
F7 -0.00024 -0.00035 -0.00150
F8 -0.00007 -0.00022 -0.00126
F9 -0.00020 -0.00037 -0.00094
F10 -0.00010 -0.00003 -0.00102
F11 0.00873 -0.00022 0.00359
F12 0.00052 0.00029 -0.00037
F13 0.00150 0.00000 -0.00047
F14 -0.00328 0.00000 -0.00087
F15 0.00520 0.00098 -0.00338
F16 -0.00491 -0.00341 0.00580
F17 -0.00033 -0.00001 -0.00341
F18 -0.00031 0.00566 -0.00452
F19 0.00131 -0.00042 0.00065
F20 0.00125 -0.01277 -0.00267
F21 -0.00067 0.00000 -0.00199
F22 -0.00071 0.00062 0.00038
F23 -0.11816 -0.03214 0.07701
F24 -0.00022 -0.00107 -0.00049
F25 0.00130 0.00042 0.00065
F26 -0.00015 0.00285 0.00437
Dy1 0.00002 -0.00952 -0.00694
Dy2 -0.00011 0.00000 0.00508
Dy3 0.00041 -0.00140 0.00346
Dy4 0.00013 0.00007 0.00236
Dy5 0.00124 -0.00001 0.00401
Dy6 0.00184 0.00581 -0.00024
Au1 0.00078 0.00000 -0.00014
Au2 0.09951 0.03931 -0.07152
Au3 -0.00111 0.00001 0.00011
Au4 0.00055 0.00000 -0.00169
Au5 0.00020 0.00020 0.00000
Au6 0.00023 -0.00014 0.00024
Au7 -0.00217 -0.00124 -0.00069
Au8 -0.00111 0.00002 0.00152

F23 moved by -0.00814 -0.01260 0.00000
F1 0.00009 0.00114 0.00149
F2 0.00017 -0.00337 -0.00436
F3 -0.00903 -0.00527 0.00404
F4 0.00018 -0.00008 0.00133
F5 -0.00010 0.00075 0.00046
F6 -0.00004 -0.00081 0.00043
F7 -0.00035 0.00224 0.00206
F8 -0.00051 -0.00168 0.00185
F9 -0.00017 0.00038 0.00089
F10 -0.00032 0.00003 0.00104
F11 -0.00863 0.00008 -0.00421
F12 0.00018 0.00008 0.00133
F13 0.00217 0.00000 0.00063
F14 -0.00238 0.00000 0.00106
F15 -0.00402 -0.00008 0.00218
F16 0.00630 0.00253 -0.00726
F17 -0.00032 0.00001 -0.00084
F18 0.00021 -0.00313 0.00333
F19 0.00116 -0.00050 0.00155
F20 0.00130 0.01306 0.00231
F21 -0.00095 0.00001 0.00030
F22 -0.00074 -0.00062 0.00043
F23 0.11516 0.03128 -0.07869
F24 0.00009 -0.00114 0.00150
F25 0.00116 0.00049 0.00155
F26 0.00006 -0.00283 -0.00099
Dy1 -0.00047 0.00957 0.00114
Dy2 -0.00037 0.00000 -0.00056
Dy3 -0.00013 0.00140 -0.00040
Dy4 0.00090 -0.00008 -0.00425
Dy5 0.00162 0.00001 -0.00200
Dy6 0.00107 -0.00582 -0.00288
Au1 -0.00031 0.00000 -0.00263
Au2 -0.09972 -0.03879 0.07581
Au3 -0.00144 -0.00001 -0.00151
Au4 0.00022 0.00000 -0.00130
Au5 0.00014 -0.00005 0.00027
Au6 0.00011 -0.00001 0.00002
Au7 -0.00147 0.00122 0.00419
Au8 -0.00079 -0.00002 0.00066

F23 moved by 0.00171 0.00000 0.01490
F1 0.00050 0.00126 0.00411
F2 0.00104 0.00582 0.00167
F3 -0.00312 -0.00908 -0.00486
F4 -0.00027 0.00017 0.00355
F5 0.00034 0.00042 0.00282
F6 0.00034 -0.00042 0.00282
F7 -0.00064 0.00374 0.00549
F8 -0.00064 -0.00374 0.00549
F9 -0.00079 0.00000 0.00454
F10 -0.00063 0.00000 0.00375
F11 -0.00312 0.00908 -0.00486
F12 -0.00027 -0.00017 0.00355
F13 0.00296 0.00000 0.00207
F14 -0.00117 0.00000 0.00361
F15 0.00119 -0.00538 -0.00525
F16 0.00119 0.00538 -0.00525
F17 -0.00037 0.00000 0.00242
F18 0.00104 -0.00582 0.00167
F19 0.00098 -0.00056 0.00276
F20 -0.01140 0.00000 0.00031
F21 -0.00132 0.00000 0.00329
F22 -0.00083 0.00000 0.00001
F23 0.11778 0.00000 -0.15904
F24 0.00050 -0.00126 0.00411
F25 0.00098 0.00056 0.00276
F26 0.00023 0.00000 -0.00817
Dy1 -0.00166 0.00000 0.01738
Dy2 -0.00071 0.00000 -0.00794
Dy3 -0.00061 0.00000 -0.00604
Dy4 0.00149 0.00000 -0.01322
Dy5 0.00212 0.00000 -0.00987
Dy6 -0.00020 0.00000 0.01243
Au1 -0.00177 0.00000 -0.00591
Au2 -0.10000 0.00000 0.13997
Au3 -0.00184 0.00000 -0.00363
Au4 -0.00025 0.00000 -0.00165
Au5 0.00022 0.00017 -0.00089
Au6 0.00022 -0.00017 -0.00089
Au7 -0.00102 0.00000 0.00768
Au8 -0.00047 0.00000 -0.00078

F23 moved by -0.00171 0.00000 -0.01490
F1 -0.00064 0.00094 -0.00317
F2 -0.00116 -0.00850 -0.00281
F3 0.00362 0.00930 0.00455
F4 0.00097 -0.00055 -0.00264
F5 -0.00077 0.00141 -0.00376
F6 -0.00077 -0.00141 -0.00376
F7 0.00004 -0.00193 -0.00503
F8 0.00004 0.00193 -0.00503
F9 0.00046 0.00000 -0.00469
F10 0.00022 0.00000 -0.00379
F11 0.00362 -0.00930 0.00455
F12 0.00097 0.00055 -0.00264
F13 0.00069 0.00000 -0.00194
F14 -0.00451 0.00000 -0.00346
F15 0.00027 0.00642 0.00384
F16 0.00027 -0.00642 0.00384
F17 -0.00027 0.00000 -0.00675
F18 -0.00116 0.00850 -0.00281
F19 0.00149 -0.00035 -0.00058
F20 0.01370 0.00000 -0.00075
F21 -0.00029 0.00000 -0.00504
F22 -0.00062 0.00000 0.00084
F23 -0.11819 0.00000 0.15856
F24 -0.00064 -0.00094 -0.00317
F25 0.00149 0.00035 -0.00058
F26 -0.00035 0.00000 0.01166
Dy1 0.00119 0.00000 -0.02362
Dy2 0.00024 0.00000 0.01263
Dy3 0.00091 0.00000 0.00917
Dy4 -0.00048 0.00000 0.01156
Dy5 0.00073 0.00000 0.01206
Dy6 0.00393 0.00000 -0.01782
Au1 0.00227 0.00000 0.00321
Au2 0.09628 0.00000 -0.13467
Au3 -0.00073 0.00000 0.00228
Au4 0.00101 0.00000 -0.00132
Au5 0.00012 -0.00002 0.00117
Au6 0.00012 0.00002 0.00117
Au7 -0.00263 0.00000 -0.00419
Au8 -0.00143 0.00000 0.00297

F26 moved by 0.00814 0.01260 0.00000
F1 -0.00005 0.00109 0.00053
F2 -0.00097 -0.00050 -0.00493
F3 -0.00200 0.00316 0.00265
F4 0.00034 -0.00017 0.00051
F5 -0.00022 0.00095 -0.00032
F6 -0.00018 -0.00102 -0.00040
F7 -0.00021 0.00094 0.00002
F8 -0.00042 -0.00064 0.00044
F9 -0.00015 0.00065 -0.00033
F10 -0.00021 0.00000 0.00009
F11 0.00559 0.00683 -0.00739
F12 0.00033 0.00017 0.00053
F13 0.00189 -0.00003 -0.00022
F14 -0.00284 -0.00001 0.00011
F15 0.00659 0.00550 0.00326
F16 0.01166 0.00809 -0.00687
F17 -0.00030 0.00017 -0.00208
F18 0.00224 0.00130 0.00582
F19 0.00126 -0.00053 0.00122
F20 0.00144 0.00061 -0.00045
F21 -0.00082 0.00002 -0.00081
F22 -0.00095 -0.00058 0.00193
F23 -0.00275 0.00283 0.00054
F24 -0.00006 -0.00108 0.00054
F25 0.00129 0.00039 0.00106
F26 -0.03613 -0.03580 0.00551
Dy1 0.01124 0.01882 -0.00097
Dy2 -0.00025 -0.00004 0.00212
Dy3 0.00014 0.00175 0.00127
Dy4 0.00053 -0.00020 -0.00090
Dy5 0.00144 0.00004 0.00085
Dy6 0.00227 -0.00611 -0.00099
Au1 0.00034 0.00014 -0.00138
Au2 0.00203 -0.01053 0.00044
Au3 -0.00107 -0.00086 -0.00093
Au4 0.00282 -0.00076 -0.00179
Au5 -0.00010 0.00156 0.00184
Au6 -0.00040 0.00114 -0.00133
Au7 -0.00159 0.00270 -0.00049
Au8 -0.00177 0.00001 0.00132

F26 moved by -0.00814 -0.01260 0.00000
F1 -0.00008 0.00112 0.00045
F2 0.00089 -0.00204 0.00385
F3 0.00242 -0.00306 -0.00315
F4 0.00036 -0.00020 0.00043
F5 -0.00020 0.00087 -0.00060
F6 -0.00025 -0.00080 -0.00052
F7 -0.00038 0.00095 0.00054
F8 -0.00017 -0.00125 0.00011
F9 -0.00022 -0.00065 0.00023
F10 -0.00020 0.00000 -0.00010
F11 -0.00497 -0.00659 0.00664
F12 0.00037 0.00021 0.00041
F13 0.00177 0.00003 0.00036
F14 -0.00284 0.00001 0.00006
F15 -0.00482 -0.00444 -0.00456
F16 -0.01074 -0.00931 0.00572
F17 -0.00035 -0.00017 -0.00221
F18 -0.00229 0.00117 -0.00711
F19 0.00121 -0.00039 0.00097
F20 0.00138 -0.00062 -0.00033
F21 -0.00080 -0.00002 -0.00091
F22 -0.00050 0.00058 -0.00117
F23 -0.00255 -0.00285 0.00020
F24 -0.00008 -0.00113 0.00043
F25 0.00117 0.00053 0.00113
F26 0.03602 0.03564 -0.00101
Dy1 -0.01185 -0.01879 -0.00548
Dy2 -0.00022 0.00003 0.00248
Dy3 0.00015 -0.00177 0.00186
Dy4 0.00050 0.00020 -0.00090
Dy5 0.00141 -0.00004 0.00126
Dy6 0.00063 0.00611 -0.00214
Au1 0.00015 -0.00014 -0.00136
Au2 -0.00037 0.01057 0.00173
Au3 -0.00149 0.00086 -0.00045
Au4 -0.00207 0.00076 -0.00122
Au5 0.00045 -0.00139 -0.00156
Au6 0.00073 -0.00132 0.00161
Au7 -0.00201 -0.00267 0.00345
Au8 -0.00014 0.00000 0.00087

F26 moved by 0.00171 0.00000 0.01490
F1 0.00073 0.00112 0.00527
F2 0.00211 -0.01097 0.01476
F3 -0.00236 0.01164 -0.00309
F4 -0.00050 0.00033 0.00467
F5 0.00078 0.00121 0.00457
F6 0.00078 -0.00121 0.00457
F7 -0.00151 -0.00038 0.00460
F8 -0.00151 0.00038 0.00460
F9 0.00092 0.00000 0.00384
F10 -0.00090 0.00000 0.00562
F11 -0.00236 -0.01164 -0.00309
F12 -0.00050 -0.00033 0.00467
F13 0.00328 0.00000 0.00268
F14 -0.00047 0.00000 0.00498
F15 -0.00014 0.00724 -0.00884
F16 -0.00014 -0.00724 -0.00884
F17 -0.00044 0.00000 0.00357
F18 0.00211 0.01097 0.01476
F19 0.00106 -0.00037 0.00331
F20 0.00481 0.00000 -0.00537
F21 -0.00154 0.00000 0.00446
F22 -0.00060 0.00000 0.00643
F23 0.00228 0.00000 -0.01013
F24 0.00073 -0.00112 0.00527
F25 0.00106 0.00037 0.00331
F26 -0.00113 0.00000 -0.12484
Dy1 0.00190 0.00000 0.02279
Dy2 -0.00088 0.00000 -0.01134
Dy3 -0.00051 0.00000 -0.01735
Dy4 0.00143 0.00000 -0.01514
Dy5 0.00234 0.00000 -0.01426
Dy6 0.00178 0.00000 -0.00132
Au1 -0.00256 0.00000 -0.00757
Au2 -0.00567 0.00000 0.01790
Au3 -0.00043 0.00000 -0.00472
Au4 0.00311 0.00000 0.00063
Au5 -0.00032 -0.00289 0.00099
Au6 -0.00032 0.00289 0.00099
Au7 -0.00421 0.00000 0.08482
Au8 -0.00222 0.00000 0.00187

F26 moved by -0.00171 0.00000 -0.01490
F1 -0.00085 0.00108 -0.00423
F2 -0.00238 0.00867 -0.01618
F3 0.00281 -0.01153 0.00266
F4 0.00119 -0.00070 -0.00368
F5 -0.00120 0.00061 -0.00544
F6 -0.00120 -0.00061 -0.00544
F7 0.00091 0.00227 -0.00399
F8 0.00091 -0.00227 -0.00399
F9 -0.00129 0.00000 -0.00387
F10 0.00048 0.00000 -0.00556
F11 0.00281 0.01153 0.00266
F12 0.00119 0.00070 -0.00368
F13 0.00040 0.00000 -0.00252
F14 -0.00517 0.00000 -0.00474
F15 0.00161 -0.00628 0.00721
F16 0.00161 0.00628 0.00721
F17 -0.00020 0.00000 -0.00780
F18 -0.00238 -0.00867 -0.01618
F19 0.00140 -0.00053 -0.00109
F20 -0.00193 0.00000 0.00448
F21 -0.00008 0.00000 -0.00612
F22 -0.00084 0.00000 -0.00553
F23 -0.00747 0.00000 0.01077
F24 -0.00085 -0.00108 -0.00423
F25 0.00140 0.00053 -0.00109
F26 0.00213 0.00000 0.12278
Dy1 -0.00288 0.00000 -0.02963
Dy2 0.00041 0.00000 0.01578
Dy3 0.00078 0.00000 0.02033
Dy4 -0.00039 0.00000 0.01316
Dy5 0.00052 0.00000 0.01618
Dy6 0.00104 0.00000 -0.00200
Au1 0.00301 0.00000 0.00477
Au2 0.00721 0.00000 -0.01557
Au3 -0.00210 0.00000 0.00329
Au4 -0.00226 0.00000 -0.00352
Au5 0.00064 0.00300 -0.00062
Au6 0.00064 -0.00300 -0.00062
Au7 0.00014 0.00000 -0.07432
Au8 0.00026 0.00000 0.00037

Dy1 moved by 0.00814 0.01260 0.00000
F1 -0.00003 0.00105 0.00082
F2 0.02327 0.02808 -0.01085
F3 0.02642 0.06924 0.00527
F4 0.00029 -0.00014 0.00071
F5 0.00050 0.00134 -0.00088
F6 -0.00007 -0.00019 0.00000
F7 -0.00225 -0.00153 0.00397
F8 -0.00035 -0.00251 -0.00175
F9 0.00079 -0.00787 -0.00053
F10 -0.00049 0.00003 0.00075
F11 -0.01124 0.03846 -0.00502
F12 0.00032 0.00016 0.00073
F13 0.00191 0.00001 0.00025
F14 -0.00270 0.00000 0.00037
F15 0.00153 -0.00243 -0.00440
F16 0.00314 -0.00313 0.00459
F17 -0.00034 -0.00004 -0.00179
F18 -0.00383 0.01456 -0.00937
F19 0.00121 -0.00045 0.00121
F20 0.00149 -0.00053 -0.00029
F21 -0.00084 -0.00025 -0.00054
F22 0.00519 0.01514 0.00330
F23 -0.00233 -0.00957 -0.00056
F24 -0.00003 -0.00116 0.00070
F25 0.00121 0.00048 0.00124
F26 0.01157 0.01878 0.00204
Dy1 -0.06964 -0.24431 0.01420
Dy2 -0.00027 0.00007 0.00149
Dy3 0.00409 -0.02391 -0.00736
Dy4 0.00073 0.00285 -0.00169
Dy5 0.00147 -0.00049 0.00028
Dy6 0.01253 0.07534 0.00390
Au1 0.00007 -0.00002 -0.00173
Au2 -0.00171 0.03943 -0.00010
Au3 -0.00132 0.00015 -0.00089
Au4 0.00032 -0.00022 -0.00153
Au5 0.00024 0.00016 -0.00004
Au6 0.00011 0.00001 0.00016
Au7 -0.00009 -0.00648 0.00238
Au8 -0.00086 -0.00014 0.00098

Dy1 moved by -0.00814 -0.01260 0.00000
F1 -0.00010 0.00116 0.00017
F2 -0.02093 -0.02838 0.00738
F3 -0.02885 -0.07775 -0.00683
F4 0.00040 -0.00024 0.00024
F5 -0.00092 0.00044 -0.00005
F6 -0.00036 -0.00158 -0.00093
F7 0.00165 0.00350 -0.00337
F8 -0.00022 0.00054 0.00233
F9 -0.00117 0.00787 0.00061
F10 0.00007 -0.00003 -0.00076
F11 0.00996 -0.03526 0.00401
F12 0.00038 0.00022 0.00022
F13 0.00176 -0.00001 -0.00009
F14 -0.00296 0.00000 -0.00018
F15 -0.00011 0.00379 0.00336
F16 -0.00177 0.00171 -0.00574
F17 -0.00031 0.00004 -0.00249
F18 0.00403 -0.01231 0.00821
F19 0.00125 -0.00046 0.00099
F20 0.00137 0.00053 -0.00056
F21 -0.00078 0.00025 -0.00115
F22 -0.00668 -0.01514 -0.00264
F23 -0.00282 0.00952 0.00106
F24 -0.00010 -0.00106 0.00029
F25 0.00125 0.00043 0.00096
F26 -0.01152 -0.01883 0.00208
Dy1 0.07108 0.24820 -0.01732
Dy2 -0.00020 -0.00008 0.00306
Dy3 -0.00382 0.02376 0.01053
Dy4 0.00029 -0.00284 -0.00024
Dy5 0.00139 0.00049 0.00179
Dy6 -0.00979 -0.07548 -0.00758
Au1 0.00040 0.00002 -0.00102
Au2 0.00321 -0.03950 0.00287
Au3 -0.00124 -0.00015 -0.00049
Au4 0.00044 0.00022 -0.00147
Au5 0.00009 -0.00002 0.00033
Au6 0.00022 -0.00015 0.00013
Au7 -0.00355 0.00649 0.00106
Au8 -0.00105 0.00014 0.00123

Dy1 moved by 0.00171 0.00000 0.01490
F1 -0.00194 0.00166 -0.00999
F2 -0.01992 -0.00691 0.03575
F3 0.01317 0.02201 0.03290
F4 0.00233 -0.00164 -0.00903
F5 -0.00248 -0.00238 -0.01350
F6 -0.00248 0.00238 -0.01350
F7 0.00045 0.00928 -0.00447
F8 0.00045 -0.00928 -0.00447
F9 -0.00112 0.00000 0.00035
F10 0.00119 0.00000 -0.01340
F11 0.01317 -0.02201 0.03290
F12 0.00233 0.00164 -0.00903
F13 -0.00127 0.00000 -0.00563
F14 -0.00794 0.00000 -0.01069
F15 0.00193 -0.00521 0.01147
F16 0.00193 0.00521 0.01147
F17 0.00000 0.00000 -0.01556
F18 -0.01992 0.00691 0.03575
F19 0.00180 -0.00017 -0.00390
F20 -0.00083 0.00000 0.00091
F21 0.00094 0.00000 -0.01217
F22 0.00802 0.00000 0.04619
F23 -0.00998 0.00000 0.02155
F24 -0.00194 -0.00166 -0.00999
F25 0.00180 0.00017 -0.00390
F26 0.00691 0.00000 0.02780
Dy1 0.01264 0.00000 -0.25320
Dy2 0.00119 0.00000 0.03256
Dy3 -0.00275 0.00000 0.05595
Dy4 -0.00117 0.00000 0.02549
Dy5 -0.00066 0.00000 0.03660
Dy6 -0.00453 0.00000 -0.04115
Au1 0.00629 0.00000 0.01241
Au2 0.00414 0.00000 -0.02448
Au3 -0.00156 0.00000 0.00804
Au4 0.00043 0.00000 0.00306
Au5 0.00019 0.00033 0.00251
Au6 0.00019 -0.00033 0.00251
Au7 0.00002 0.00000 0.01874
Au8 -0.00099 0.00000 0.00309

Dy1 moved by -0.00171 0.00000 -0.01490
F1 0.00182 0.00054 0.01100
F2 0.02096 0.00520 -0.03764
F3 -0.01258 -0.02184 -0.03303
F4 -0.00164 0.00128 0.01001
F5 0.00206 0.00424 0.01266
F6 0.00206 -0.00424 0.01266
F7 -0.00102 -0.00750 0.00495
F8 -0.00102 0.00750 0.00495
F9 0.00074 0.00000 -0.00059
F10 -0.00161 0.00000 0.01345
F11 -0.01258 0.02184 -0.03303
F12 -0.00164 -0.00128 0.01001
F13 0.00493 0.00000 0.00578
F14 0.00232 0.00000 0.01095
F15 -0.00048 0.00690 -0.01158
F16 -0.00048 -0.00690 -0.01158
F17 -0.00064 0.00000 0.01134
F18 0.02096 -0.00520 -0.03764
F19 0.00067 -0.00072 0.00611
F20 0.00362 0.00000 -0.00166
F21 -0.00257 0.00000 0.01048
F22 -0.01099 0.00000 -0.05143
F23 0.00472 0.00000 -0.02081
F24 0.00182 -0.00054 0.01100
F25 0.00067 0.00072 0.00611
F26 -0.00621 0.00000 -0.02367
Dy1 -0.01542 0.00000 0.25090
Dy2 -0.00166 0.00000 -0.02811
Dy3 0.00322 0.00000 -0.05333
Dy4 0.00219 0.00000 -0.02732
Dy5 0.00352 0.00000 -0.03468
Dy6 0.00753 0.00000 0.03859
Au1 -0.00585 0.00000 -0.01520
Au2 -0.00252 0.00000 0.02642
Au3 -0.00100 0.00000 -0.00945
Au4 0.00034 0.00000 -0.00604
Au5 0.00015 -0.00019 -0.00223
Au6 0.00015 0.00019 -0.00223
Au7 -0.00360 0.00000 -0.01523
Au8 -0.00092 0.00000 -0.00090

Dy2 moved by 0.00814 0.01260 0.00000
F1 -0.00385 0.01441 0.00930
F2 -0.00002 -0.00131 -0.00077
F3 0.00019 0.00001 -0.00051
F4 -0.01111 0.03828 0.00524
F5 -0.00217 -0.00157 -0.00415
F6 -0.00026 -0.00247 0.00158
F7 0.00042 0.00138 0.00071
F8 -0.00015 -0.00023 -0.00017
F9 -0.00047 0.00003 -0.00079
F10 0.00076 -0.00787 0.00050
F11 0.00017 0.00001 -0.00049
F12 0.02654 0.06936 -0.00506
F13 0.00190 -0.00053 -0.00003
F14 -0.00252 -0.00958 0.00101
F15 0.00068 0.00053 -0.00085
F16 0.00068 -0.00050 -0.00082
F17 0.01130 0.01878 -0.00247
F18 -0.00002 0.00121 -0.00089
F19 0.00364 -0.00309 -0.00420
F20 0.00150 0.00001 -0.00057
F21 0.00510 0.01514 -0.00374
F22 -0.00076 -0.00025 0.00009
F23 -0.00251 0.00000 0.00008
F24 0.02326 0.02824 0.01079
F25 0.00209 -0.00249 0.00479
F26 -0.00007 -0.00004 0.00136
Dy1 -0.00027 0.00008 -0.00218
Dy2 -0.06964 -0.24427 -0.01493
Dy3 0.00036 0.00285 0.00231
Dy4 0.00446 -0.02391 0.00798
Dy5 0.01252 0.07535 -0.00445
Dy6 0.00148 -0.00049 -0.00084
Au1 -0.00229 0.03946 -0.00017
Au2 0.00066 -0.00002 0.00147
Au3 0.00046 -0.00646 -0.00129
Au4 0.00048 -0.00014 -0.00138
Au5 0.00012 0.00016 0.00012
Au6 0.00024 0.00001 0.00033
Au7 -0.00186 0.00015 0.00196
Au8 -0.00101 -0.00022 0.00114

Dy2 moved by -0.00814 -0.01260 0.00000
F1 0.00402 -0.01247 -0.00828
F2 -0.00008 -0.00121 -0.00036
F3 0.00025 0.00007 0.00000
F4 0.01009 -0.03539 -0.00380
F5 0.00173 0.00346 0.00320
F6 -0.00013 0.00058 -0.00250
F7 -0.00101 0.00048 -0.00012
F8 -0.00044 -0.00162 0.00076
F9 0.00010 -0.00003 0.00072
F10 -0.00119 0.00787 -0.00065
F11 0.00027 -0.00009 -0.00002
F12 -0.02871 -0.07757 0.00705
F13 0.00179 0.00053 0.00023
F14 -0.00302 0.00953 -0.00061
F15 0.00073 0.00048 -0.00057
F16 0.00072 -0.00051 -0.00060
F17 -0.01178 -0.01883 -0.00252
F18 -0.00008 0.00131 -0.00024
F19 -0.00121 0.00176 0.00613
F20 0.00135 -0.00001 -0.00023
F21 -0.00676 -0.01515 0.00218
F22 -0.00069 0.00025 0.00070
F23 -0.00276 0.00000 0.00063
F24 -0.02095 -0.02823 -0.00746
F25 0.00039 0.00375 -0.00297
F26 -0.00004 0.00004 0.00206
Dy1 -0.00021 -0.00008 -0.00374
Dy2 0.07109 0.24816 0.01667
Dy3 -0.00008 -0.00285 0.00087
Dy4 -0.00345 0.02376 -0.00991
Dy5 -0.00980 -0.07549 0.00702
Dy6 0.00140 0.00049 -0.00234
Au1 0.00264 -0.03953 -0.00313
Au2 0.00098 0.00002 0.00075
Au3 -0.00301 0.00647 -0.00003
Au4 0.00029 0.00014 -0.00162
Au5 0.00021 -0.00001 0.00015
Au6 0.00009 -0.00016 -0.00005
Au7 -0.00178 -0.00015 0.00156
Au8 -0.00090 0.00022 0.00107

Dy2 moved by 0.00171 0.00000 0.01490
F1 0.02509 -0.00880 0.04166
F2 0.00185 -0.00069 -0.01119
F3 -0.00179 -0.00144 -0.00990
F4 -0.00888 0.01391 0.03300
F5 -0.00137 -0.00774 -0.00548
F6 -0.00137 0.00774 -0.00548
F7 0.00216 0.00423 -0.01284
F8 0.00216 -0.00423 -0.01284
F9 -0.00170 0.00000 -0.01382
F10 0.00113 0.00000 0.00078
F11 -0.00179 0.00144 -0.00990
F12 -0.00888 -0.01391 0.03300
F13 0.00405 0.00000 0.00128
F14 0.00464 0.00000 0.02162
F15 0.00012 0.00077 -0.00577
F16 0.00012 -0.00077 -0.00577
F17 -0.00211 0.00000 0.02330
F18 0.00185 0.00069 -0.01119
F19 0.00072 -0.00671 0.01173
F20 0.00454 0.00000 -0.00617
F21 -0.00851 0.00000 0.04927
F22 -0.00249 0.00000 -0.01107
F23 0.00257 0.00000 -0.01062
F24 0.02509 0.00880 0.04166
F25 0.00072 0.00671 0.01173
F26 -0.00038 0.00000 -0.01192
Dy1 -0.00168 0.00000 0.02776
Dy2 -0.04535 0.00000 -0.25873
Dy3 0.00191 0.00000 0.02827
Dy4 0.00531 0.00000 0.05782
Dy5 0.01225 0.00000 -0.04154
Dy6 0.00355 0.00000 0.03445
Au1 -0.00416 0.00000 -0.02609
Au2 -0.00534 0.00000 0.01510
Au3 -0.00229 0.00000 0.01602
Au4 0.00047 0.00000 0.00056
Au5 0.00015 0.00034 0.00255
Au6 0.00015 -0.00034 0.00255
Au7 -0.00154 0.00000 0.01059
Au8 -0.00099 0.00000 0.00566

Dy2 moved by -0.00171 0.00000 -0.01490
F1 -0.02345 0.00956 -0.03928
F2 -0.00194 -0.00181 0.01003
F3 0.00222 0.00151 0.00935
F4 0.00974 -0.01458 -0.03229
F5 0.00096 0.00946 0.00465
F6 0.00096 -0.00946 0.00465
F7 -0.00274 -0.00229 0.01335
F8 -0.00274 0.00229 0.01335
F9 0.00133 0.00000 0.01368
F10 -0.00155 0.00000 -0.00063
F11 0.00222 -0.00151 0.00935
F12 0.00974 0.01458 -0.03229
F13 -0.00044 0.00000 -0.00118
F14 -0.01029 0.00000 -0.02144
F15 0.00130 0.00021 0.00433
F16 0.00130 -0.00021 0.00433
F17 0.00129 0.00000 -0.02821
F18 -0.00194 0.00181 0.01003
F19 0.00179 0.00512 -0.01082
F20 -0.00170 0.00000 0.00537
F21 0.00546 0.00000 -0.04560
F22 0.00104 0.00000 0.01186
F23 -0.00780 0.00000 0.01126
F24 -0.02345 -0.00956 -0.03928
F25 0.00179 -0.00512 -0.01082
F26 0.00027 0.00000 0.01527
Dy1 0.00120 0.00000 -0.03358
Dy2 0.04205 0.00000 0.25850
Dy3 -0.00164 0.00000 -0.02520
Dy4 -0.00399 0.00000 -0.05904
Dy5 -0.00920 0.00000 0.04297
Dy6 -0.00066 0.00000 -0.03750
Au1 0.00463 0.00000 0.02360
Au2 0.00694 0.00000 -0.01283
Au3 -0.00026 0.00000 -0.01738
Au4 0.00029 0.00000 -0.00355
Au5 0.00018 -0.00019 -0.00226
Au6 0.00018 0.00019 -0.00226
Au7 -0.00211 0.00000 -0.00705
Au8 -0.00093 0.00000 -0.00348

Dy3 moved by 0.00814 0.01260 0.00000
F1 -0.00003 -0.00028 0.00225
F2 0.00466 0.01782 0.00607
F3 -0.00068 -0.00209 0.00189
F4 0.00052 0.00034 -0.00014
F5 0.02288 0.02877 0.01242
F6 -0.00479 0.01236 0.00441
F7 0.01950 0.04809 -0.00682
F8 -0.00587 0.01722 0.00607
F9 -0.00104 -0.01782 0.00099
F10 0.00552 0.01430 -0.00368
F11 0.00057 -0.00198 -0.00352
F12 0.00122 0.00070 0.00071
F13 0.00169 0.00001 -0.00015
F14 -0.00322 0.00008 -0.00050
F15 0.00068 0.00064 -0.00122
F16 0.00067 -0.00040 -0.00061
F17 -0.00031 -0.00020 -0.00263
F18 0.00175 0.02108 -0.01239
F19 0.00125 -0.00045 0.00098
F20 0.00155 0.00001 -0.00062
F21 0.00012 -0.00681 -0.00031
F22 0.01651 0.02095 0.00766
F23 -0.00235 -0.00140 -0.00010
F24 -0.00197 -0.00337 -0.00311
F25 0.00126 0.00043 0.00087
F26 -0.00005 0.00176 0.00136
Dy1 0.00378 -0.02381 -0.00512
Dy2 -0.00001 0.00284 0.00318
Dy3 -0.07521 -0.23804 -0.01894
Dy4 0.01054 0.06516 -0.00606
Dy5 0.00378 -0.02226 0.01015
Dy6 -0.00068 0.06544 0.00420
Au1 0.00054 -0.00020 -0.00091
Au2 0.00062 0.00126 0.00161
Au3 -0.00127 0.00002 -0.00038
Au4 0.00040 -0.00001 -0.00139
Au5 0.00017 0.00009 0.00024
Au6 0.00016 -0.00007 0.00024
Au7 -0.00183 -0.00015 0.00206
Au8 -0.00097 0.00000 0.00120

Dy3 moved by -0.00814 -0.01260 0.00000
F1 -0.00012 0.00257 -0.00125
F2 -0.00486 -0.01964 -0.00643
F3 0.00108 0.00208 -0.00247
F4 0.00018 -0.00076 0.00107
F5 -0.02560 -0.02910 -0.01578
F6 0.00408 -0.01391 -0.00542
F7 -0.01783 -0.03979 0.00674
F8 0.00645 -0.02149 -0.00575
F9 0.00075 0.01789 -0.00118
F10 -0.00588 -0.01431 0.00342
F11 -0.00016 0.00198 0.00293
F12 -0.00053 -0.00028 0.00021
F13 0.00197 -0.00001 0.00030
F14 -0.00245 -0.00008 0.00067
F15 0.00073 0.00038 -0.00021
F16 0.00074 -0.00062 -0.00081
F17 -0.00034 0.00020 -0.00164
F18 -0.00179 -0.01933 0.01258
F19 0.00122 -0.00046 0.00122
F20 0.00130 -0.00001 -0.00019
F21 -0.00174 0.00682 -0.00124
F22 -0.01756 -0.02110 -0.00610
F23 -0.00290 0.00140 0.00079
F24 0.00185 0.00110 0.00414
F25 0.00121 0.00048 0.00133
F26 -0.00005 -0.00176 0.00207
Dy1 -0.00413 0.02385 -0.00095
Dy2 -0.00045 -0.00286 0.00129
Dy3 0.07397 0.23559 0.02290
Dy4 -0.00944 -0.06520 0.00367
Dy5 -0.00088 0.02243 -0.00799
Dy6 0.00359 -0.06515 -0.00666
Au1 -0.00005 0.00020 -0.00183
Au2 0.00101 -0.00126 0.00063
Au3 -0.00129 -0.00002 -0.00101
Au4 0.00036 0.00001 -0.00160
Au5 0.00016 0.00005 0.00004
Au6 0.00017 -0.00007 0.00004
Au7 -0.00181 0.00015 0.00145
Au8 -0.00093 0.00000 0.00099

Dy3 moved by 0.00171 0.00000 0.01490
F1 -0.00136 0.00913 -0.00585
F2 -0.00453 0.00956 0.04225
F3 0.00149 0.00932 -0.00527
F4 0.00309 -0.00555 -0.01200
F5 0.02122 0.00989 0.03800
F6 0.02122 -0.00989 0.03800
F7 -0.00688 -0.00391 0.03783
F8 -0.00688 0.00391 0.03783
F9 0.00500 0.00000 0.02662
F10 -0.00522 0.00000 0.02879
F11 0.00149 -0.00932 -0.00527
F12 0.00309 0.00555 -0.01200
F13 -0.00178 0.00000 -0.00660
F14 -0.00894 0.00000 -0.01307
F15 0.00017 -0.00020 -0.00639
F16 0.00017 0.00020 -0.00639
F17 -0.00032 0.00000 -0.01639
F18 -0.00453 -0.00956 0.04225
F19 0.00200 0.00027 -0.00438
F20 0.00427 0.00000 -0.00629
F21 0.00053 0.00000 -0.00117
F22 0.01525 0.00000 0.04522
F23 0.00096 0.00000 -0.00774
F24 -0.00136 -0.00913 -0.00585
F25 0.00200 -0.00027 -0.00438
F26 -0.00059 0.00000 -0.01719
Dy1 -0.01592 0.00000 0.05329
Dy2 0.00114 0.00000 0.02907
Dy3 -0.05226 0.00000 -0.33052
Dy4 0.01142 0.00000 -0.03977
Dy5 0.00707 0.00000 0.06400
Dy6 0.00984 0.00000 -0.03950
Au1 0.00735 0.00000 0.01479
Au2 -0.00484 0.00000 0.01460
Au3 -0.00105 0.00000 0.00868
Au4 0.00092 0.00000 0.00169
Au5 0.00018 0.00034 0.00307
Au6 0.00018 -0.00034 0.00307
Au7 -0.00208 0.00000 0.01283
Au8 -0.00151 0.00000 0.00414

Dy3 moved by -0.00171 0.00000 -0.01490
F1 0.00121 -0.00702 0.00676
F2 0.00393 -0.00981 -0.03988
F3 -0.00103 -0.00915 0.00480
F4 -0.00242 0.00523 0.01299
F5 -0.02337 -0.00960 -0.04042
F6 -0.02337 0.00960 -0.04042
F7 0.00625 0.00579 -0.03711
F8 0.00625 -0.00579 -0.03711
F9 -0.00532 0.00000 -0.02661
F10 0.00603 0.00000 -0.03297
F11 -0.00103 0.00915 0.00480
F12 -0.00242 -0.00523 0.01299
F13 0.00543 0.00000 0.00674
F14 0.00333 0.00000 0.01334
F15 0.00125 0.00117 0.00497
F16 0.00125 -0.00117 0.00497
F17 -0.00032 0.00000 0.01214
F18 0.00393 0.00981 -0.03988
F19 0.00047 -0.00116 0.00659
F20 -0.00145 0.00000 0.00551
F21 -0.00214 0.00000 -0.00069
F22 -0.01579 0.00000 -0.04370
F23 -0.00623 0.00000 0.00847
F24 0.00121 0.00702 0.00676
F25 0.00047 0.00116 0.00659
F26 0.00049 0.00000 0.02051
Dy1 0.01516 0.00000 -0.05888
Dy2 -0.00160 0.00000 -0.02449
Dy3 0.05563 0.00000 0.33315
Dy4 -0.01060 0.00000 0.03857
Dy5 -0.00453 0.00000 -0.06259
Dy6 -0.00692 0.00000 0.03564
Au1 -0.00691 0.00000 -0.01757
Au2 0.00648 0.00000 -0.01240
Au3 -0.00151 0.00000 -0.01006
Au4 -0.00017 0.00000 -0.00468
Au5 0.00015 -0.00020 -0.00279
Au6 0.00015 0.00020 -0.00279
Au7 -0.00157 0.00000 -0.00930
Au8 -0.00041 0.00000 -0.00195

Dy4 moved by 0.00814 0.01260 0.00000
F1 0.00173 0.02094 0.01234
F2 -0.00195 -0.00352 0.00304
F3 0.00109 0.00055 -0.00050
F4 0.00070 -0.00213 0.00374
F5 0.01957 0.04805 0.00665
F6 -0.00578 0.01725 -0.00624
F7 0.02279 0.02880 -0.01259
F8 -0.00487 0.01232 -0.00458
F9 0.00554 0.01429 0.00363
F10 -0.00106 -0.01782 -0.00103
F11 0.00039 0.00049 0.00035
F12 -0.00055 -0.00194 -0.00167
F13 0.00196 0.00001 0.00030
F14 -0.00255 -0.00140 0.00055
F15 0.00073 0.00047 -0.00048
F16 0.00072 -0.00050 -0.00059
F17 -0.00032 0.00176 -0.00179
F18 -0.00001 -0.00013 -0.00232
F19 0.00120 -0.00035 0.00100
F20 0.00128 0.00001 -0.00017
F21 0.01643 0.02095 -0.00810
F22 0.00021 -0.00681 -0.00014
F23 -0.00302 0.00008 0.00095
F24 0.00464 0.01798 -0.00615
F25 0.00120 0.00059 0.00160
F26 -0.00005 -0.00020 0.00220
Dy1 -0.00001 0.00284 -0.00387
Dy2 0.00378 -0.02382 0.00443
Dy3 0.01016 0.06516 0.00668
Dy4 -0.07484 -0.23803 0.01954
Dy5 -0.00069 0.06545 -0.00476
Dy6 0.00379 -0.02226 -0.01071
Au1 0.00004 0.00126 -0.00188
Au2 0.00112 -0.00020 0.00064
Au3 -0.00129 -0.00015 -0.00100
Au4 0.00036 0.00000 -0.00160
Au5 0.00016 0.00007 0.00004
Au6 0.00017 -0.00005 0.00004
Au7 -0.00181 0.00002 0.00144
Au8 -0.00093 -0.00001 0.00099

Dy4 moved by -0.00814 -0.01260 0.00000
F1 -0.00181 -0.01950 -0.01267
F2 0.00187 0.00094 -0.00421
F3 -0.00066 -0.00043 0.00000
F4 -0.00003 0.00183 -0.00271
F5 -0.01774 -0.03982 -0.00691
F6 0.00653 -0.02145 0.00557
F7 -0.02567 -0.02905 0.01561
F8 0.00399 -0.01395 0.00524
F9 -0.00586 -0.01431 -0.00345
F10 0.00073 0.01789 0.00114
F11 0.00005 -0.00061 -0.00085
F12 0.00121 0.00223 0.00269
F13 0.00171 -0.00001 -0.00014
F14 -0.00310 0.00140 -0.00034
F15 0.00068 0.00053 -0.00094
F16 0.00069 -0.00050 -0.00083
F17 -0.00032 -0.00176 -0.00250
F18 -0.00010 0.00272 0.00118
F19 0.00127 -0.00057 0.00120
F20 0.00156 0.00000 -0.00063
F21 -0.01765 -0.02111 0.00565
F22 -0.00165 0.00682 0.00079
F23 -0.00225 -0.00008 -0.00022
F24 -0.00488 -0.01949 0.00637
F25 0.00126 0.00033 0.00060
F26 -0.00007 0.00020 0.00121
Dy1 -0.00046 -0.00285 -0.00198
Dy2 -0.00413 0.02385 0.00026
Dy3 -0.00982 -0.06520 -0.00305
Dy4 0.07434 0.23559 -0.02227
Dy5 0.00357 -0.06516 0.00611
Dy6 -0.00087 0.02243 0.00743
Au1 0.00043 -0.00126 -0.00090
Au2 0.00053 0.00020 0.00156
Au3 -0.00127 0.00015 -0.00039
Au4 0.00040 0.00000 -0.00139
Au5 0.00017 0.00007 0.00024
Au6 0.00016 -0.00009 0.00024
Au7 -0.00183 -0.00002 0.00207
Au8 -0.00097 0.00001 0.00120

Dy4 moved by 0.00171 0.00000 0.01490
F1 0.00531 0.00994 0.04106
F2 0.00083 0.00669 -0.00643
F3 -0.00232 -0.00539 -0.01270
F4 -0.00101 0.00902 -0.00436
F5 0.00896 0.01095 0.03707
F6 0.00896 -0.01095 0.03707
F7 -0.01900 -0.00592 0.03594
F8 -0.01900 0.00592 0.03594
F9 0.00851 0.00000 0.03467
F10 -0.00572 0.00000 0.02611
F11 -0.00232 0.00539 -0.01270
F12 -0.00101 -0.00902 -0.00436
F13 -0.00100 0.00000 -0.00574
F14 -0.00631 0.00000 -0.00784
F15 -0.00006 0.00119 -0.00612
F16 -0.00006 -0.00119 -0.00612
F17 0.00022 0.00000 -0.02080
F18 0.00083 -0.00669 -0.00643
F19 0.00175 -0.00112 -0.00450
F20 0.00495 0.00000 -0.00697
F21 -0.00931 0.00000 0.04041
F22 -0.00165 0.00000 0.00004
F23 0.00336 0.00000 -0.01264
F24 0.00531 -0.00994 0.04106
F25 0.00175 0.00112 -0.00450
F26 -0.00005 0.00000 -0.01235
Dy1 -0.00151 0.00000 0.02338
Dy2 0.01678 0.00000 0.05904
Dy3 -0.00671 0.00000 -0.03588
Dy4 0.02448 0.00000 -0.32307
Dy5 -0.00781 0.00000 -0.03849
Dy6 -0.00350 0.00000 0.05813
Au1 0.00582 0.00000 0.01193
Au2 -0.00620 0.00000 0.01711
Au3 -0.00101 0.00000 0.01026
Au4 0.00094 0.00000 0.00151
Au5 0.00015 0.00034 0.00303
Au6 0.00015 -0.00034 0.00303
Au7 -0.00203 0.00000 0.01097
Au8 -0.00148 0.00000 0.00424

Dy4 moved by -0.00171 0.00000 -0.01490
F1 -0.00589 -0.01011 -0.04376
F2 -0.00095 -0.00911 0.00539
F3 0.00275 0.00540 0.01214
F4 0.00173 -0.00949 0.00526
F5 -0.00942 -0.00906 -0.03823
F6 -0.00942 0.00906 -0.03823
F7 0.01724 0.00691 -0.03446
F8 0.01724 -0.00691 -0.03446
F9 -0.00751 0.00000 -0.02998
F10 0.00536 0.00000 -0.02621
F11 0.00275 -0.00540 0.01214
F12 0.00173 0.00949 0.00526
F13 0.00465 0.00000 0.00587
F14 0.00065 0.00000 0.00800
F15 0.00148 -0.00022 0.00469
F16 0.00148 0.00022 0.00469
F17 -0.00085 0.00000 0.01663
F18 -0.00095 0.00911 0.00539
F19 0.00072 0.00025 0.00671
F20 -0.00212 0.00000 0.00618
F21 0.00736 0.00000 -0.04275
F22 0.00023 0.00000 0.00092
F23 -0.00858 0.00000 0.01328
F24 -0.00589 0.01011 -0.04376
F25 0.00072 -0.00025 0.00671
F26 -0.00005 0.00000 0.01574
Dy1 0.00104 0.00000 -0.02934
Dy2 -0.01764 0.00000 -0.05492
Dy3 0.00689 0.00000 0.03836
Dy4 -0.02060 0.00000 0.32304
Dy5 0.01074 0.00000 0.04123
Dy6 0.00614 0.00000 -0.06082
Au1 -0.00534 0.00000 -0.01466
Au2 0.00781 0.00000 -0.01487
Au3 -0.00156 0.00000 -0.01167
Au4 -0.00018 0.00000 -0.00450
Au5 0.00018 -0.00020 -0.00275
Au6 0.00018 0.00020 -0.00275
Au7 -0.00163 0.00000 -0.00745
Au8 -0.00044 0.00000 -0.00204

Dy5 moved by 0.00814 0.01260 0.00000
F1 -0.00485 0.01332 -0.00509
F2 -0.00016 -0.00088 -0.00049
F3 0.00024 0.00002 0.00015
F4 -0.00442 0.00937 -0.00043
F5 0.00459 0.01639 -0.00543
F6 0.00214 0.01819 0.01343
F7 -0.00107 -0.00155 -0.00226
F8 0.00016 -0.00351 0.00357
F9 -0.00002 -0.00229 0.00062
F10 0.01121 0.02285 -0.00407
F11 0.00034 -0.00015 0.00003
F12 0.03201 0.03183 -0.02634
F13 0.00112 -0.00024 -0.00050
F14 -0.00251 0.00581 0.00119
F15 0.00073 0.00049 -0.00053
F16 0.00073 -0.00050 -0.00052
F17 0.00049 -0.00611 -0.00215
F18 -0.00004 0.00165 0.00010
F19 -0.00001 -0.00139 0.00486
F20 0.00131 0.00000 -0.00018
F21 -0.00166 -0.01735 -0.00252
F22 -0.00065 0.00198 0.00084
F23 -0.00282 -0.00001 0.00076
F24 0.01275 0.02520 0.00468
F25 0.00152 0.00013 -0.00019
F26 -0.00004 0.00004 0.00220
Dy1 -0.00020 -0.00049 -0.00410
Dy2 0.01092 0.07551 0.00659
Dy3 0.00241 -0.02236 0.00437
Dy4 -0.00163 0.06517 -0.00538
Dy5 -0.06734 -0.22870 0.02187
Dy6 0.00137 0.00319 -0.00282
Au1 0.00568 -0.00674 -0.00262
Au2 0.00104 0.00004 0.00060
Au3 -0.00125 0.00112 -0.00112
Au4 0.00034 0.00004 -0.00156
Au5 0.00018 0.00001 0.00007
Au6 0.00015 -0.00008 0.00003
Au7 -0.00181 -0.00002 0.00144
Au8 -0.00090 0.00004 0.00091

Dy5 moved by -0.00814 -0.01260 0.00000
F1 0.00375 -0.00919 0.00586
F2 0.00007 -0.00162 -0.00064
F3 0.00020 0.00005 -0.00068
F4 0.00542 -0.01011 0.00125
F5 -0.00497 -0.01534 0.00532
F6 -0.00266 -0.01922 -0.01306
F7 0.00050 0.00350 0.00276
F8 -0.00072 0.00156 -0.00308
F9 -0.00036 0.00229 -0.00074
F10 -0.01185 -0.02276 0.00477
F11 0.00009 0.00009 -0.00056
F12 -0.02851 -0.02861 0.02409
F13 0.00249 0.00024 0.00060
F14 -0.00328 -0.00582 -0.00114
F15 0.00068 0.00052 -0.00089
F16 0.00068 -0.00051 -0.00091
F17 -0.00115 0.00611 -0.00194
F18 -0.00005 0.00084 -0.00123
F19 0.00247 0.00055 -0.00263
F20 0.00153 0.00000 -0.00063
F21 -0.00002 0.01727 0.00071
F22 -0.00080 -0.00198 -0.00002
F23 -0.00244 0.00001 -0.00005
F24 -0.01495 -0.03282 -0.00426
F25 0.00096 0.00072 0.00239
F26 -0.00007 -0.00004 0.00121
Dy1 -0.00028 0.00049 -0.00182
Dy2 -0.01140 -0.07532 -0.00257
Dy3 -0.00225 0.02233 -0.00144
Dy4 0.00264 -0.06544 0.00427
Dy5 0.07063 0.22986 -0.01827
Dy6 0.00151 -0.00319 -0.00029
Au1 -0.00506 0.00669 -0.00010
Au2 0.00058 -0.00004 0.00163
Au3 -0.00130 -0.00111 -0.00035
Au4 0.00043 -0.00004 -0.00142
Au5 0.00015 0.00013 0.00021
Au6 0.00019 -0.00006 0.00026
Au7 -0.00183 0.00002 0.00208
Au8 -0.00101 -0.00004 0.00128

Dy5 moved by 0.00171 0.00000 0.01490
F1 0.00943 -0.00880 0.03769
F2 0.00167 -0.00301 -0.01304
F3 -0.00167 -0.00047 -0.01026
F4 -0.02280 0.01432 0.03984
F5 0.00545 -0.01088 0.04645
F6 0.00545 0.01088 0.04645
F7 -0.00092 -0.00731 -0.00666
F8 -0.00092 0.00731 -0.00666
F9 -0.00010 0.00000 -0.00710
F10 -0.00306 0.00000 0.04069
F11 -0.00167 0.00047 -0.01026
F12 -0.02280 -0.01432 0.03984
F13 -0.00567 0.00000 -0.01136
F14 -0.00568 0.00000 0.01372
F15 0.00000 0.00069 -0.00623
F16 0.00000 -0.00069 -0.00623
F17 -0.00122 0.00000 -0.00204
F18 0.00167 0.00301 -0.01304
F19 0.00164 0.00514 -0.00029
F20 0.00479 0.00000 -0.00676
F21 -0.00689 0.00000 0.02632
F22 -0.00252 0.00000 -0.01653
F23 0.00284 0.00000 -0.01117
F24 0.00943 0.00880 0.03769
F25 0.00164 -0.00514 -0.00029
F26 -0.00043 0.00000 -0.01339
Dy1 -0.00160 0.00000 0.03263
Dy2 -0.00833 0.00000 -0.03755
Dy3 0.01743 0.00000 0.06378
Dy4 -0.00992 0.00000 -0.04104
Dy5 0.02213 0.00000 -0.30557
Dy6 0.00375 0.00000 0.03137
Au1 0.01795 0.00000 0.02606
Au2 -0.00574 0.00000 0.01605
Au3 -0.00082 0.00000 0.00273
Au4 0.00113 0.00000 0.00215
Au5 0.00021 0.00007 0.00337
Au6 0.00021 -0.00007 0.00337
Au7 -0.00225 0.00000 0.01138
Au8 -0.00175 0.00000 0.00388

Dy5 moved by -0.00171 0.00000 -0.01490
F1 -0.00957 0.01117 -0.03646
F2 -0.00176 0.00048 0.01190
F3 0.00211 0.00055 0.00974
F4 0.02483 -0.01595 -0.03967
F5 -0.00554 0.01025 -0.04364
F6 -0.00554 -0.01025 -0.04364
F7 0.00031 0.00912 0.00728
F8 0.00031 -0.00912 0.00728
F9 -0.00025 0.00000 0.00710
F10 0.00311 0.00000 -0.03991
F11 0.00211 -0.00055 0.00974
F12 0.02483 0.01595 -0.03967
F13 0.00928 0.00000 0.01151
F14 -0.00103 0.00000 -0.01647
F15 0.00142 0.00028 0.00480
F16 0.00142 -0.00028 0.00480
F17 0.00058 0.00000 -0.00240
F18 -0.00176 -0.00048 0.01190
F19 0.00085 -0.00605 0.00241
F20 -0.00196 0.00000 0.00597
F21 0.00521 0.00000 -0.02787
F22 0.00106 0.00000 0.01727
F23 -0.00807 0.00000 0.01185
F24 -0.00957 -0.01117 -0.03646
F25 0.00085 0.00605 0.00241
F26 0.00032 0.00000 0.01677
Dy1 0.00113 0.00000 -0.03849
Dy2 0.00797 0.00000 0.04262
Dy3 -0.01675 0.00000 -0.06022
Dy4 0.01086 0.00000 0.03842
Dy5 -0.02222 0.00000 0.30353
Dy6 -0.00087 0.00000 -0.03457
Au1 -0.01755 0.00000 -0.02911
Au2 0.00736 0.00000 -0.01382
Au3 -0.00174 0.00000 -0.00404
Au4 -0.00037 0.00000 -0.00514
Au5 0.00012 0.00007 -0.00308
Au6 0.00012 -0.00007 -0.00308
Au7 -0.00140 0.00000 -0.00787
Au8 -0.00016 0.00000 -0.00168

Dy6 moved by 0.00814 0.01260 0.00000
F1 -0.00006 0.00150 -0.00017
F2 0.01276 0.02504 -0.00475
F3 0.03187 0.03166 0.02654
F4 0.00047 -0.00031 0.00019
F5 -0.00099 -0.00159 0.00209
F6 0.00024 -0.00347 -0.00375
F7 0.00451 0.01643 0.00527
F8 0.00206 0.01816 -0.01362
F9 0.01124 0.02285 0.00403
F10 -0.00004 -0.00229 -0.00066
F11 -0.00454 0.00951 0.00065
F12 0.00037 0.00017 0.00006
F13 0.00172 0.00000 -0.00014
F14 -0.00302 -0.00001 -0.00030
F15 0.00100 0.00018 0.00058
F16 -0.00054 -0.00144 -0.00447
F17 -0.00031 0.00004 -0.00263
F18 -0.00483 0.01347 0.00502
F19 0.00126 -0.00045 0.00091
F20 0.00070 -0.00024 0.00017
F21 -0.00074 0.00198 -0.00129
F22 -0.00158 -0.01735 0.00207
F23 -0.00231 0.00580 -0.00074
F24 -0.00018 -0.00073 0.00042
F25 0.00125 0.00045 0.00092
F26 0.00075 -0.00611 0.00172
Dy1 0.01091 0.07551 -0.00727
Dy2 -0.00020 -0.00049 0.00342
Dy3 -0.00200 0.06516 0.00600
Dy4 0.00278 -0.02236 -0.00374
Dy5 0.00136 0.00319 0.00227
Dy6 -0.06732 -0.22866 -0.02240
Au1 0.00046 0.00004 -0.00087
Au2 0.00625 -0.00674 0.00235
Au3 -0.00127 -0.00002 -0.00037
Au4 0.00043 0.00004 -0.00131
Au5 0.00015 0.00006 0.00025
Au6 0.00018 -0.00013 0.00021
Au7 -0.00179 0.00112 0.00217
Au8 -0.00100 0.00004 0.00116

Dy6 moved by -0.00814 -0.01260 0.00000
F1 -0.00006 0.00069 0.00116
F2 -0.01493 -0.03297 0.00419
F3 -0.02862 -0.02874 -0.02387
F4 0.00022 -0.00006 0.00077
F5 0.00058 0.00347 -0.00294
F6 -0.00064 0.00160 0.00291
F7 -0.00505 -0.01531 -0.00550
F8 -0.00275 -0.01927 0.01289
F9 -0.01184 -0.02277 -0.00480
F10 -0.00039 0.00229 0.00070
F11 0.00529 -0.00995 -0.00104
F12 0.00032 0.00020 0.00090
F13 0.00195 0.00000 0.00030
F14 -0.00264 0.00001 0.00050
F15 0.00043 0.00077 -0.00200
F16 0.00195 0.00050 0.00301
F17 -0.00034 -0.00004 -0.00164
F18 0.00377 -0.00904 -0.00593
F19 0.00121 -0.00047 0.00129
F20 0.00208 0.00025 -0.00093
F21 -0.00089 -0.00198 -0.00043
F22 0.00006 0.01727 -0.00115
F23 -0.00308 -0.00582 0.00160
F24 0.00006 -0.00147 0.00057
F25 0.00121 0.00047 0.00128
F26 -0.00088 0.00610 0.00151
Dy1 -0.01141 -0.07531 0.00188
Dy2 -0.00028 0.00048 0.00113
Dy3 0.00226 -0.06543 -0.00364
Dy4 -0.00188 0.02233 0.00206
Dy5 0.00150 -0.00320 -0.00028
Dy6 0.07064 0.22983 0.01769
Au1 0.00001 -0.00004 -0.00189
Au2 -0.00448 0.00668 -0.00017
Au3 -0.00129 0.00002 -0.00102
Au4 0.00032 -0.00004 -0.00168
Au5 0.00019 0.00008 0.00002
Au6 0.00015 -0.00001 0.00007
Au7 -0.00184 -0.00111 0.00142
Au8 -0.00090 -0.00004 0.00103

Dy6 moved by 0.00171 0.00000 0.01490
F1 -0.00181 -0.00063 -0.01213
F2 -0.00756 -0.00758 0.03664
F3 0.03033 0.02049 0.04569
F4 0.00227 -0.00072 -0.00967
F5 0.00032 0.00909 -0.00762
F6 0.00032 -0.00909 -0.00762
F7 -0.00408 0.00975 0.04191
F8 -0.00408 -0.00975 0.04191
F9 0.00742 0.00000 0.04174
F10 -0.00020 0.00000 -0.00743
F11 0.03033 -0.02049 0.04569
F12 0.00227 0.00072 -0.00967
F13 -0.00161 0.00000 -0.00639
F14 -0.00836 0.00000 -0.01156
F15 0.00011 0.00623 -0.00254
F16 0.00011 -0.00623 -0.00254
F17 0.00006 0.00000 -0.01741
F18 -0.00756 0.00758 0.03664
F19 0.00195 -0.00022 -0.00450
F20 0.00856 0.00000 -0.01160
F21 0.00101 0.00000 -0.01790
F22 0.00495 0.00000 0.02813
F23 -0.00064 0.00000 0.01622
F24 -0.00181 0.00063 -0.01213
F25 0.00195 0.00022 -0.00450
F26 0.00118 0.00000 0.00203
Dy1 0.01272 0.00000 -0.04527
Dy2 0.00115 0.00000 0.03831
Dy3 0.00960 0.00000 -0.03578
Dy4 -0.01545 0.00000 0.05968
Dy5 -0.00091 0.00000 0.03455
Dy6 -0.05139 0.00000 -0.31331
Au1 0.00687 0.00000 0.01376
Au2 -0.01468 0.00000 0.02938
Au3 -0.00082 0.00000 0.00910
Au4 0.00121 0.00000 0.00137
Au5 0.00012 0.00008 0.00340
Au6 0.00012 -0.00008 0.00340
Au7 -0.00223 0.00000 0.00522
Au8 -0.00172 0.00000 0.00478

Dy6 moved by -0.00171 0.00000 -0.01490
F1 0.00168 0.00285 0.01313
F2 0.00743 0.00496 -0.03794
F3 -0.02795 -0.01839 -0.04478
F4 -0.00157 0.00034 0.01062
F5 -0.00077 -0.00735 0.00666
F6 -0.00077 0.00735 0.00666
F7 0.00389 -0.01020 -0.04490
F8 0.00389 0.01020 -0.04490
F9 -0.00844 0.00000 -0.04259
F10 -0.00020 0.00000 0.00735
F11 -0.02795 0.01839 -0.04478
F12 -0.00157 -0.00034 0.01062
F13 0.00526 0.00000 0.00653
F14 0.00272 0.00000 0.01179
F15 0.00132 -0.00522 0.00118
F16 0.00132 0.00522 0.00118
F17 -0.00070 0.00000 0.01317
F18 0.00743 -0.00496 -0.03794
F19 0.00053 -0.00065 0.00670
F20 -0.00578 0.00000 0.01081
F21 -0.00263 0.00000 0.01626
F22 -0.00645 0.00000 -0.02744
F23 -0.00560 0.00000 -0.01299
F24 0.00168 -0.00285 0.01313
F25 0.00053 0.00065 0.00670
F26 -0.00128 0.00000 0.00154
Dy1 -0.01297 0.00000 0.03881
Dy2 -0.00161 0.00000 -0.03381
Dy3 -0.00939 0.00000 0.03962
Dy4 0.01678 0.00000 -0.06187
Dy5 0.00376 0.00000 -0.03246
Dy6 0.05091 0.00000 0.31278
Au1 -0.00642 0.00000 -0.01652
Au2 0.01632 0.00000 -0.02687
Au3 -0.00174 0.00000 -0.01048
Au4 -0.00045 0.00000 -0.00436
Au5 0.00021 0.00006 -0.00312
Au6 0.00021 -0.00006 -0.00312
Au7 -0.00142 0.00000 -0.00179
Au8 -0.00020 0.00000 -0.00258

Au1 moved by 0.00814 0.01260 0.00000
F1 0.00045 -0.00138 -0.00177
F2 0.00014 -0.00129 -0.00176
F3 0.00001 -0.00009 -0.00129
F4 -0.00259 0.00691 0.00203
F5 -0.00043 0.00152 -0.00176
F6 -0.00039 -0.00135 -0.00216
F7 -0.00011 0.00082 -0.00087
F8 -0.00007 -0.00088 -0.00080
F9 -0.00034 -0.00001 -0.00133
F10 -0.00012 0.00068 -0.00140
F11 0.00002 0.00009 -0.00128
F12 0.00330 0.00406 -0.00074
F13 0.09999 0.04447 0.06651
F14 0.09843 0.03853 0.06689
F15 0.00055 0.00054 -0.00125
F16 0.00049 -0.00066 -0.00135
F17 0.00088 -0.01056 0.00155
F18 0.00014 0.00130 -0.00174
F19 0.02236 0.19919 0.00155
F20 0.00182 0.00000 -0.00113
F21 -0.00072 -0.00066 -0.00108
F22 -0.00090 0.00002 -0.00095
F23 -0.00209 0.00000 -0.00081
F24 -0.00040 -0.00062 0.00055
F25 0.02250 0.18651 0.01297
F26 0.00004 0.00014 0.00016
Dy1 -0.00040 -0.00002 0.00039
Dy2 -0.00271 0.03948 0.00023
Dy3 0.00044 -0.00020 0.00543
Dy4 0.00032 0.00126 0.00218
Dy5 0.00680 -0.00669 0.01009
Dy6 0.00167 0.00004 0.00205
Au1 -0.24670 -0.52218 -0.15431
Au2 0.00014 0.00008 0.00262
Au3 0.00015 0.02095 -0.00438
Au4 0.00124 -0.00003 0.00032
Au5 0.00040 -0.00073 0.00226
Au6 0.00054 0.00040 0.00117
Au7 -0.00277 -0.00060 0.00269
Au8 -0.00207 0.00097 0.00051

Au1 moved by -0.00814 -0.01260 0.00000
F1 -0.00059 0.00359 0.00271
F2 -0.00023 -0.00122 0.00061
F3 0.00042 0.00016 0.00076
F4 0.00327 -0.00749 -0.00081
F5 0.00000 0.00028 0.00085
F6 -0.00004 -0.00046 0.00124
F7 -0.00048 0.00107 0.00141
F8 -0.00051 -0.00101 0.00135
F9 -0.00003 0.00001 0.00122
F10 -0.00029 -0.00068 0.00139
F11 0.00042 -0.00016 0.00075
F12 -0.00259 -0.00357 0.00170
F13 -0.09908 -0.04353 -0.06973
F14 -0.10083 -0.03956 -0.06317
F15 0.00086 0.00047 -0.00018
F16 0.00091 -0.00034 -0.00008
F17 -0.00153 0.01054 -0.00573
F18 -0.00023 0.00121 0.00060
F19 -0.02078 -0.18368 0.00032
F20 0.00103 0.00000 0.00031
F21 -0.00090 0.00066 -0.00063
F22 -0.00056 -0.00002 0.00173
F23 -0.00317 0.00000 0.00151
F24 0.00026 -0.00158 0.00040
F25 -0.01850 -0.20093 -0.01185
F26 -0.00015 -0.00014 0.00323
Dy1 -0.00008 0.00002 -0.00628
Dy2 0.00222 -0.03952 0.00446
Dy3 -0.00015 0.00020 -0.00229
Dy4 0.00071 -0.00126 -0.00396
Dy5 -0.00394 0.00674 -0.00808
Dy6 0.00122 -0.00004 -0.00516
Au1 0.24605 0.52129 0.15251
Au2 0.00149 -0.00008 -0.00038
Au3 -0.00270 -0.02098 0.00289
Au4 -0.00046 0.00003 -0.00331
Au5 -0.00006 0.00086 -0.00196
Au6 -0.00021 -0.00054 -0.00090
Au7 -0.00088 0.00060 0.00084
Au8 0.00015 -0.00097 0.00171

Au1 moved by 0.00171 0.00000 0.01490
F1 0.00071 -0.00412 -0.00249
F2 0.00078 -0.00143 -0.00575
F3 -0.00068 -0.00051 -0.00471
F4 -0.00142 0.00433 0.00759
F5 -0.00101 0.00187 -0.00604
F6 -0.00101 -0.00187 -0.00604
F7 0.00056 0.00058 -0.00472
F8 0.00056 -0.00058 -0.00472
F9 -0.00083 0.00000 -0.00559
F10 0.00051 0.00000 -0.00738
F11 -0.00068 0.00051 -0.00471
F12 -0.00142 -0.00433 0.00759
F13 0.14499 0.00000 0.14837
F14 0.15871 0.00000 0.16977
F15 0.00026 0.00072 -0.00319
F16 0.00026 -0.00072 -0.00319
F17 0.00110 0.00000 0.01562
F18 0.00078 0.00143 -0.00575
F19 0.01496 0.01013 0.04763
F20 0.00305 0.00000 -0.00318
F21 -0.00107 0.00000 -0.00279
F22 -0.00148 0.00000 -0.00544
F23 -0.00023 0.00000 -0.00474
F24 0.00071 0.00412 -0.00249
F25 0.01496 -0.01013 0.04763
F26 -0.00005 0.00000 -0.00482
Dy1 -0.00093 0.00000 0.01169
Dy2 0.00197 0.00000 -0.02360
Dy3 0.00105 0.00000 0.01853
Dy4 -0.00043 0.00000 0.01319
Dy5 0.00023 0.00000 0.03090
Dy6 0.00243 0.00000 0.01430
Au1 -0.33228 0.00000 -0.43788
Au2 -0.00209 0.00000 0.00765
Au3 -0.00012 0.00000 -0.01187
Au4 0.00089 0.00000 0.00423
Au5 0.00108 -0.00188 0.00464
Au6 0.00108 0.00188 0.00464
Au7 -0.00348 0.00000 0.00615
Au8 -0.00239 0.00000 0.00095

Au1 moved by -0.00171 0.00000 -0.01490
F1 -0.00083 0.00626 0.00346
F2 -0.00087 -0.00109 0.00457
F3 0.00111 0.00058 0.00414
F4 0.00193 -0.00500 -0.00608
F5 0.00058 -0.00005 0.00508
F6 0.00058 0.00005 0.00508
F7 -0.00114 0.00130 0.00523
F8 -0.00114 -0.00130 0.00523
F9 0.00046 0.00000 0.00545
F10 -0.00092 0.00000 0.00730
F11 0.00111 -0.00058 0.00414
F12 0.00193 0.00500 -0.00608
F13 -0.15333 0.00000 -0.15528
F14 -0.15280 0.00000 -0.16295
F15 0.00115 0.00028 0.00175
F16 0.00115 -0.00028 0.00175
F17 -0.00175 0.00000 -0.01964
F18 -0.00087 0.00109 0.00457
F19 -0.01236 -0.01058 -0.04596
F20 -0.00019 0.00000 0.00235
F21 -0.00056 0.00000 0.00108
F22 0.00002 0.00000 0.00619
F23 -0.00501 0.00000 0.00540
F24 -0.00083 -0.00626 0.00346
F25 -0.01236 0.01058 -0.04596
F26 -0.00006 0.00000 0.00816
Dy1 0.00045 0.00000 -0.01747
Dy2 -0.00241 0.00000 0.02761
Dy3 -0.00075 0.00000 -0.01527
Dy4 0.00145 0.00000 -0.01490
Dy5 0.00259 0.00000 -0.02862
Dy6 0.00046 0.00000 -0.01730
Au1 0.33334 0.00000 0.43556
Au2 0.00369 0.00000 -0.00536
Au3 -0.00250 0.00000 0.01047
Au4 -0.00011 0.00000 -0.00719
Au5 -0.00075 0.00203 -0.00433
Au6 -0.00075 -0.00203 -0.00433
Au7 -0.00015 0.00000 -0.00261
Au8 0.00047 0.00000 0.00131

Au2 moved by 0.00814 0.01260 0.00000
F1 0.00013 0.00115 0.00167
F2 -0.00038 -0.00077 -0.00062
F3 0.00317 0.00390 0.00096
F4 0.00015 -0.00006 0.00150
F5 -0.00003 0.00078 0.00069
F6 0.00001 -0.00084 0.00063
F7 -0.00051 0.00155 0.00159
F8 -0.00047 -0.00138 0.00199
F9 -0.00010 0.00068 0.00136
F10 -0.00036 -0.00001 0.00129
F11 -0.00272 0.00705 -0.00182
F12 0.00014 0.00006 0.00151
F13 0.00223 0.00000 0.00079
F14 -0.00229 0.00000 0.00126
F15 0.02204 0.18659 -0.01253
F16 0.02171 0.19914 -0.00120
F17 -0.00023 0.00014 -0.00059
F18 0.00046 -0.00123 0.00170
F19 0.00102 -0.00062 0.00174
F20 0.09942 0.04445 -0.06682
F21 -0.00098 0.00002 0.00050
F22 -0.00063 -0.00066 0.00064
F23 0.09861 0.03852 -0.06646
F24 0.00012 -0.00114 0.00169
F25 0.00107 0.00049 0.00164
F26 0.00114 -0.01056 -0.00199
Dy1 -0.00271 0.03945 -0.00093
Dy2 -0.00040 -0.00002 -0.00108
Dy3 -0.00005 0.00126 -0.00156
Dy4 0.00081 -0.00020 -0.00481
Dy5 0.00166 0.00004 -0.00261
Dy6 0.00681 -0.00668 -0.01065
Au1 -0.00044 0.00008 -0.00289
Au2 -0.24591 -0.52220 0.15407
Au3 -0.00224 -0.00061 -0.00164
Au4 -0.00071 0.00097 -0.00091
Au5 0.00052 0.00054 -0.00088
Au6 0.00041 -0.00086 -0.00196
Au7 -0.00037 0.02101 0.00547
Au8 -0.00009 -0.00002 -0.00075

Au2 moved by -0.00814 -0.01260 0.00000
F1 -0.00025 0.00106 -0.00067
F2 0.00027 -0.00174 -0.00046
F3 -0.00272 -0.00372 -0.00148
F4 0.00055 -0.00031 -0.00053
F5 -0.00040 0.00104 -0.00158
F6 -0.00043 -0.00098 -0.00152
F7 -0.00009 0.00032 -0.00102
F8 -0.00013 -0.00049 -0.00141
F9 -0.00026 -0.00068 -0.00142
F10 -0.00006 0.00001 -0.00126
F11 0.00315 -0.00733 0.00104
F12 0.00055 0.00031 -0.00054
F13 0.00144 0.00000 -0.00063
F14 -0.00337 0.00000 -0.00106
F15 -0.01909 -0.20092 0.01218
F16 -0.02119 -0.18372 0.00010
F17 -0.00042 -0.00014 -0.00366
F18 -0.00057 0.00375 -0.00278
F19 0.00144 -0.00030 0.00047
F20 -0.09933 -0.04351 0.06939
F21 -0.00064 -0.00002 -0.00218
F22 -0.00082 0.00066 0.00019
F23 -0.10061 -0.03955 0.06364
F24 -0.00025 -0.00107 -0.00068
F25 0.00139 0.00043 0.00057
F26 -0.00126 0.01054 0.00531
Dy1 0.00222 -0.03949 -0.00513
Dy2 -0.00007 0.00002 0.00559
Dy3 0.00034 -0.00126 0.00457
Dy4 0.00022 0.00020 0.00292
Dy5 0.00120 -0.00004 0.00461
Dy6 -0.00393 0.00674 0.00752
Au1 0.00090 -0.00008 0.00011
Au2 0.24641 0.52131 -0.15279
Au3 -0.00032 0.00061 0.00023
Au4 0.00147 -0.00097 -0.00209
Au5 -0.00019 -0.00039 0.00117
Au6 -0.00007 0.00071 0.00224
Au7 -0.00327 -0.02104 -0.00187
Au8 -0.00181 0.00003 0.00294

Au2 moved by 0.00171 0.00000 0.01490
F1 -0.00081 0.00095 -0.00414
F2 -0.00077 -0.00579 -0.00308
F3 0.00179 0.00416 0.00620
F4 0.00115 -0.00068 -0.00350
F5 -0.00098 0.00123 -0.00494
F6 -0.00098 -0.00123 -0.00494
F7 0.00042 0.00021 -0.00462
F8 0.00042 -0.00021 -0.00462
F9 -0.00086 0.00000 -0.00675
F10 0.00037 0.00000 -0.00496
F11 0.00179 -0.00416 0.00620
F12 0.00115 0.00068 -0.00350
F13 0.00037 0.00000 -0.00238
F14 -0.00498 0.00000 -0.00446
F15 -0.00398 0.01116 0.04363
F16 -0.00398 -0.01116 0.04363
F17 -0.00028 0.00000 -0.00796
F18 -0.00077 0.00579 -0.00308
F19 0.00160 -0.00028 -0.00111
F20 -0.10938 0.00000 0.12454
F21 -0.00014 0.00000 -0.00608
F22 -0.00043 0.00000 -0.00144
F23 -0.11311 0.00000 0.13795
F24 -0.00081 -0.00095 -0.00414
F25 0.00160 0.00028 -0.00111
F26 -0.00097 0.00000 0.01769
Dy1 -0.00342 0.00000 -0.02738
Dy2 0.00038 0.00000 0.01539
Dy3 0.00099 0.00000 0.01424
Dy4 -0.00026 0.00000 0.01427
Dy5 0.00054 0.00000 0.01523
Dy6 0.00482 0.00000 0.02426
Au1 0.00283 0.00000 0.00447
Au2 0.23013 0.00000 -0.37139
Au3 0.00001 0.00000 0.00330
Au4 0.00130 0.00000 -0.00145
Au5 -0.00062 -0.00160 0.00393
Au6 -0.00062 0.00160 0.00393
Au7 -0.00240 0.00000 -0.00793
Au8 -0.00110 0.00000 0.00612

Au2 moved by -0.00171 0.00000 -0.01490
F1 0.00069 0.00126 0.00519
F2 0.00069 0.00335 0.00196
F3 -0.00156 -0.00377 -0.00734
F4 -0.00047 0.00031 0.00449
F5 0.00056 0.00059 0.00408
F6 0.00056 -0.00059 0.00408
F7 -0.00101 0.00169 0.00523
F8 -0.00101 -0.00169 0.00523
F9 0.00050 0.00000 0.00675
F10 -0.00079 0.00000 0.00501
F11 -0.00156 0.00377 -0.00734
F12 -0.00047 -0.00031 0.00449
F13 0.00331 0.00000 0.00256
F14 -0.00065 0.00000 0.00470
F15 0.00559 -0.01045 -0.04450
F16 0.00559 0.01045 -0.04450
F17 -0.00037 0.00000 0.00375
F18 0.00069 -0.00335 0.00196
F19 0.00087 -0.00063 0.00333
F20 0.10492 0.00000 -0.12194
F21 -0.00149 0.00000 0.00443
F22 -0.00102 0.00000 0.00225
F23 0.11470 0.00000 -0.14029
F24 0.00069 -0.00126 0.00519
F25 0.00087 0.00063 0.00333
F26 0.00089 0.00000 -0.01452
Dy1 0.00303 0.00000 0.02203
Dy2 -0.00086 0.00000 -0.01098
Dy3 -0.00072 0.00000 -0.01127
Dy4 0.00129 0.00000 -0.01628
Dy5 0.00232 0.00000 -0.01334
Dy6 -0.00204 0.00000 -0.02763
Au1 -0.00239 0.00000 -0.00728
Au2 -0.22802 0.00000 0.37342
Au3 -0.00254 0.00000 -0.00472
Au4 -0.00054 0.00000 -0.00161
Au5 0.00095 0.00175 -0.00369
Au6 0.00095 -0.00175 -0.00369
Au7 -0.00133 0.00000 0.01142
Au8 -0.00080 0.00000 -0.00396

Au3 moved by 0.00814 0.01260 0.00000
F1 -0.00007 0.00130 0.00051
F2 -0.00004 -0.00132 -0.00056
F3 0.00023 0.00012 -0.00029
F4 0.00048 -0.00033 -0.00069
F5 -0.00021 0.00090 -0.00051
F6 -0.00022 -0.00094 -0.00049
F7 -0.00029 0.00093 0.00024
F8 -0.00029 -0.00093 0.00023
F9 -0.00019 0.00000 -0.00010
F10 -0.00020 -0.00009 -0.00005
F11 0.00018 -0.00012 -0.00040
F12 0.00002 -0.00019 0.00177
F13 0.00168 -0.00083 -0.00123
F14 -0.00319 -0.00123 -0.00041
F15 -0.00003 0.00103 -0.00120
F16 0.00019 -0.00025 -0.00036
F17 -0.00017 0.00267 -0.00119
F18 -0.00005 0.00130 -0.00059
F19 0.00414 -0.00512 -0.00180
F20 0.00105 0.00015 -0.00317
F21 -0.00083 0.00009 -0.00084
F22 -0.00073 0.00000 0.00038
F23 -0.00247 0.00001 0.00004
F24 -0.00003 -0.00087 0.00037
F25 0.00197 -0.00453 0.00101
F26 0.00015 -0.00086 0.00213
Dy1 -0.00028 0.00015 -0.00312
Dy2 0.00151 -0.00646 0.00151
Dy3 0.00015 0.00002 0.00166
Dy4 0.00051 -0.00015 -0.00079
Dy5 0.00145 0.00111 0.00130
Dy6 0.00145 -0.00002 -0.00135
Au1 0.00168 0.02091 -0.00083
Au2 -0.00013 -0.00061 0.00191
Au3 -0.03380 -0.04275 0.00351
Au4 0.00738 0.00001 -0.00073
Au5 -0.00072 0.02036 0.02274
Au6 -0.00235 0.01721 -0.02075
Au7 -0.00517 0.00420 0.00088
Au8 0.02723 -0.00489 0.00127

Au3 moved by -0.00814 -0.01260 0.00000
F1 -0.00006 0.00088 0.00051
F2 -0.00005 -0.00119 -0.00056
F3 0.00020 -0.00004 -0.00022
F4 0.00022 0.00000 0.00163
F5 -0.00021 0.00092 -0.00039
F6 -0.00020 -0.00088 -0.00041
F7 -0.00030 0.00095 0.00033
F8 -0.00030 -0.00096 0.00034
F9 -0.00018 0.00000 0.00003
F10 -0.00021 0.00009 0.00006
F11 0.00025 0.00005 -0.00011
F12 0.00069 0.00053 -0.00085
F13 0.00197 0.00084 0.00143
F14 -0.00249 0.00123 0.00055
F15 0.00145 -0.00002 -0.00022
F16 0.00122 -0.00077 -0.00107
F17 -0.00052 -0.00269 -0.00357
F18 -0.00004 0.00121 -0.00053
F19 -0.00193 0.00403 0.00418
F20 0.00179 -0.00016 0.00241
F21 -0.00079 -0.00009 -0.00085
F22 -0.00072 0.00000 0.00043
F23 -0.00280 -0.00001 0.00069
F24 -0.00010 -0.00131 0.00065
F25 0.00060 0.00555 0.00119
F26 -0.00027 0.00086 0.00127
Dy1 -0.00020 -0.00016 -0.00282
Dy2 -0.00196 0.00648 0.00302
Dy3 0.00013 -0.00002 0.00141
Dy4 0.00052 0.00014 -0.00109
Dy5 0.00141 -0.00111 0.00080
Dy6 0.00143 0.00002 -0.00184
Au1 -0.00117 -0.02102 -0.00179
Au2 0.00178 0.00061 0.00029
Au3 0.03144 0.04300 -0.00182
Au4 -0.00664 0.00003 -0.00230
Au5 0.00114 -0.02092 -0.02351
Au6 0.00257 -0.01680 0.02011
Au7 0.00156 -0.00420 0.00259
Au8 -0.02919 0.00492 0.00005

Au3 moved by 0.00171 0.00000 0.01490
F1 -0.00072 0.00365 -0.00442
F2 0.00047 -0.00129 -0.00364
F3 -0.00033 -0.00028 -0.00296
F4 -0.00007 -0.00565 0.00051
F5 -0.00087 0.00037 -0.00334
F6 -0.00087 -0.00037 -0.00334
F7 0.00030 0.00107 -0.00292
F8 0.00030 -0.00107 -0.00292
F9 -0.00061 0.00000 -0.00359
F10 0.00034 0.00000 -0.00290
F11 -0.00033 0.00028 -0.00296
F12 -0.00007 0.00565 0.00051
F13 0.00391 0.00000 0.00440
F14 0.00159 0.00000 0.00648
F15 0.00056 0.00032 -0.00177
F16 0.00056 -0.00032 -0.00177
F17 0.00320 0.00000 0.08183
F18 0.00047 0.00129 -0.00364
F19 -0.00119 -0.00136 0.01380
F20 0.00176 0.00000 -0.00245
F21 -0.00040 0.00000 -0.00521
F22 -0.00119 0.00000 -0.00303
F23 -0.00111 0.00000 -0.00284
F24 -0.00072 -0.00365 -0.00442
F25 -0.00119 0.00136 0.01380
F26 -0.00045 0.00000 -0.00215
Dy1 -0.00061 0.00000 0.00581
Dy2 -0.00103 0.00000 0.01902
Dy3 0.00073 0.00000 0.01088
Dy4 -0.00004 0.00000 0.01015
Dy5 0.00073 0.00000 0.00451
Dy6 0.00204 0.00000 0.00821
Au1 -0.00614 0.00000 -0.01169
Au2 -0.00110 0.00000 0.00549
Au3 -0.00292 0.00000 -0.24543
Au4 0.00089 0.00000 0.00138
Au5 0.00014 0.04218 0.04364
Au6 0.00014 -0.04218 0.04364
Au7 -0.00103 0.00000 0.00128
Au8 0.00490 0.00000 0.04205

Au3 moved by -0.00171 0.00000 -0.01490
F1 0.00059 -0.00141 0.00539
F2 -0.00056 -0.00122 0.00250
F3 0.00076 0.00036 0.00243
F4 0.00075 0.00520 0.00047
F5 0.00044 0.00144 0.00243
F6 0.00044 -0.00144 0.00243
F7 -0.00089 0.00082 0.00348
F8 -0.00089 -0.00082 0.00348
F9 0.00024 0.00000 0.00350
F10 -0.00075 0.00000 0.00291
F11 0.00076 -0.00036 0.00243
F12 0.00075 -0.00520 0.00047
F13 -0.00027 0.00000 -0.00439
F14 -0.00718 0.00000 -0.00617
F15 0.00085 0.00068 0.00033
F16 0.00085 -0.00068 0.00033
F17 -0.00373 0.00000 -0.07863
F18 -0.00056 0.00122 0.00250
F19 0.00365 0.00032 -0.01156
F20 0.00109 0.00000 0.00163
F21 -0.00122 0.00000 0.00349
F22 -0.00026 0.00000 0.00383
F23 -0.00415 0.00000 0.00354
F24 0.00059 0.00141 0.00539
F25 0.00365 -0.00032 -0.01156
F26 0.00035 0.00000 0.00558
Dy1 0.00013 0.00000 -0.01171
Dy2 0.00056 0.00000 -0.01432
Dy3 -0.00044 0.00000 -0.00777
Dy4 0.00107 0.00000 -0.01196
Dy5 0.00212 0.00000 -0.00252
Dy6 0.00085 0.00000 -0.01134
Au1 0.00657 0.00000 0.00891
Au2 0.00272 0.00000 -0.00326
Au3 0.00107 0.00000 0.24307
Au4 -0.00013 0.00000 -0.00447
Au5 0.00023 -0.04451 -0.04587
Au6 0.00023 0.04451 -0.04587
Au7 -0.00264 0.00000 0.00229
Au8 -0.00762 0.00000 -0.04141

Au4 moved by 0.00814 0.01260 0.00000
F1 -0.00008 0.00105 0.00044
F2 -0.00003 -0.00134 -0.00058
F3 0.00017 0.00011 -0.00049
F4 0.00039 -0.00011 0.00025
F5 -0.00023 0.00092 -0.00056
F6 -0.00023 -0.00092 -0.00056
F7 -0.00028 0.00093 0.00018
F8 -0.00028 -0.00093 0.00017
F9 -0.00019 -0.00001 -0.00017
F10 -0.00020 0.00000 -0.00012
F11 0.00020 -0.00017 -0.00044
F12 0.00037 0.00011 0.00034
F13 0.00270 -0.00078 -0.00522
F14 -0.00299 0.00002 -0.00019
F15 -0.00158 0.00207 -0.00291
F16 -0.00101 -0.00032 0.00056
F17 -0.00115 0.00001 -0.00156
F18 -0.00004 0.00134 -0.00062
F19 0.00204 -0.00053 0.00127
F20 0.00136 0.00055 -0.00216
F21 -0.00080 0.00000 -0.00094
F22 -0.00074 0.00000 0.00032
F23 -0.00247 0.00000 -0.00001
F24 -0.00008 -0.00103 0.00044
F25 0.00231 -0.00018 0.00048
F26 0.00239 -0.00076 0.00289
Dy1 -0.00030 -0.00022 -0.00295
Dy2 -0.00014 -0.00014 0.00231
Dy3 0.00016 -0.00001 0.00183
Dy4 0.00050 0.00000 -0.00062
Dy5 0.00138 0.00004 0.00143
Dy6 0.00150 0.00004 -0.00114
Au1 0.00109 -0.00002 -0.00119
Au2 -0.00028 0.00098 0.00174
Au3 0.00575 0.00002 -0.00124
Au4 -0.08365 -0.04927 -0.00055
Au5 0.03519 0.02931 0.01112
Au6 0.02532 0.01926 -0.00515
Au7 0.02649 -0.00490 0.00155
Au8 -0.01255 0.00490 0.00204

Au4 moved by -0.00814 -0.01260 0.00000
F1 -0.00005 0.00116 0.00055
F2 -0.00007 -0.00117 -0.00055
F3 0.00026 -0.00003 -0.00002
F4 0.00031 -0.00026 0.00070
F5 -0.00020 0.00089 -0.00035
F6 -0.00020 -0.00089 -0.00035
F7 -0.00031 0.00096 0.00039
F8 -0.00031 -0.00096 0.00039
F9 -0.00018 0.00000 0.00009
F10 -0.00022 0.00000 0.00013
F11 0.00024 0.00010 -0.00007
F12 0.00032 0.00026 0.00061
F13 0.00100 0.00083 0.00534
F14 -0.00267 -0.00002 0.00037
F15 0.00300 -0.00109 0.00149
F16 0.00239 -0.00069 -0.00200
F17 0.00050 -0.00002 -0.00271
F18 -0.00006 0.00117 -0.00050
F19 0.00041 -0.00040 0.00093
F20 0.00150 -0.00056 0.00128
F21 -0.00082 0.00000 -0.00075
F22 -0.00071 0.00000 0.00049
F23 -0.00280 0.00000 0.00072
F24 -0.00005 -0.00117 0.00056
F25 0.00019 0.00110 0.00171
F26 -0.00251 0.00077 0.00052
Dy1 -0.00018 0.00022 -0.00301
Dy2 -0.00033 0.00014 0.00224
Dy3 0.00012 0.00001 0.00125
Dy4 0.00054 0.00000 -0.00123
Dy5 0.00148 -0.00004 0.00061
Dy6 0.00138 -0.00004 -0.00203
Au1 -0.00061 0.00004 -0.00154
Au2 0.00189 -0.00096 0.00049
Au3 -0.00826 0.00004 -0.00019
Au4 0.08402 0.04886 -0.00274
Au5 -0.03172 -0.02712 -0.01018
Au6 -0.02769 -0.02108 0.00593
Au7 -0.03016 0.00487 0.00116
Au8 0.01057 -0.00490 0.00026

Au4 moved by 0.00171 0.00000 0.01490
F1 -0.00021 0.00089 -0.00041
F2 0.00019 -0.00126 -0.00156
F3 -0.00015 -0.00031 -0.00135
F4 0.00052 0.00016 -0.00054
F5 -0.00039 0.00096 -0.00150
F6 -0.00039 -0.00096 -0.00150
F7 -0.00012 0.00094 -0.00073
F8 -0.00012 -0.00094 -0.00073
F9 -0.00031 0.00000 -0.00116
F10 -0.00009 0.00000 -0.00118
F11 -0.00015 0.00031 -0.00135
F12 0.00052 -0.00016 -0.00054
F13 -0.00054 0.00000 0.00311
F14 -0.00364 0.00000 -0.00192
F15 0.00027 0.00090 0.00198
F16 0.00027 -0.00090 0.00198
F17 -0.00087 0.00000 -0.00133
F18 0.00019 0.00126 -0.00156
F19 0.00158 -0.00122 0.00071
F20 -0.00046 0.00000 0.00129
F21 -0.00067 0.00000 -0.00191
F22 -0.00091 0.00000 -0.00083
F23 -0.00294 0.00000 0.00015
F24 -0.00021 -0.00089 -0.00041
F25 0.00158 0.00122 0.00071
F26 -0.00004 0.00000 0.00406
Dy1 -0.00031 0.00000 0.00157
Dy2 0.00000 0.00000 0.00430
Dy3 0.00034 0.00000 0.00476
Dy4 0.00032 0.00000 0.00216
Dy5 0.00129 0.00000 0.00477
Dy6 0.00179 0.00000 0.00133
Au1 0.00379 0.00000 0.00405
Au2 0.00166 0.00000 0.00120
Au3 0.00161 0.00000 0.00183
Au4 -0.01487 0.00000 -0.05060
Au5 0.00671 0.00609 -0.00531
Au6 0.00671 -0.00609 -0.00531
Au7 0.00330 0.00000 0.04281
Au8 -0.00522 0.00000 -0.00102

Au4 moved by -0.00171 0.00000 -0.01490
F1 0.00008 0.00131 0.00141
F2 -0.00029 -0.00125 0.00044
F3 0.00059 0.00040 0.00084
F4 0.00017 -0.00052 0.00150
F5 -0.00004 0.00086 0.00060
F6 -0.00004 -0.00086 0.00060
F7 -0.00047 0.00094 0.00130
F8 -0.00047 -0.00094 0.00130
F9 -0.00005 0.00000 0.00109
F10 -0.00033 0.00000 0.00119
F11 0.00059 -0.00040 0.00084
F12 0.00017 0.00052 0.00150
F13 0.00413 0.00000 -0.00293
F14 -0.00203 0.00000 0.00208
F15 0.00113 0.00011 -0.00352
F16 0.00113 -0.00011 -0.00352
F17 0.00025 0.00000 -0.00293
F18 -0.00029 0.00125 0.00044
F19 0.00087 0.00029 0.00155
F20 0.00337 0.00000 -0.00208
F21 -0.00095 0.00000 0.00022
F22 -0.00054 0.00000 0.00164
F23 -0.00231 0.00000 0.00055
F24 0.00008 -0.00131 0.00141
F25 0.00087 -0.00029 0.00155
F26 -0.00004 0.00000 -0.00071
Dy1 -0.00017 0.00000 -0.00757
Dy2 -0.00048 0.00000 0.00022
Dy3 -0.00006 0.00000 -0.00169
Dy4 0.00071 0.00000 -0.00403
Dy5 0.00157 0.00000 -0.00273
Dy6 0.00109 0.00000 -0.00450
Au1 -0.00322 0.00000 -0.00668
Au2 -0.00005 0.00000 0.00103
Au3 -0.00421 0.00000 -0.00346
Au4 0.01638 0.00000 0.04934
Au5 -0.00619 -0.00598 0.00534
Au6 -0.00619 0.00598 0.00534
Au7 -0.00805 0.00000 -0.04046
Au8 0.00330 0.00000 0.00349

Au5 moved by 0.01500 0.00000 0.00000
F1 -0.00007 0.00108 0.00053
F2 -0.00005 -0.00123 -0.00060
F3 0.00024 0.00002 -0.00020
F4 0.00036 -0.00017 0.00042
F5 -0.00021 0.00091 -0.00046
F6 -0.00021 -0.00091 -0.00046
F7 -0.00029 0.00095 0.00028
F8 -0.00030 -0.00095 0.00028
F9 -0.00019 0.00000 -0.00004
F10 -0.00021 0.00000 0.00000
F11 0.00021 -0.00002 -0.00025
F12 0.00034 0.00017 0.00047
F13 0.00160 -0.00150 0.00363
F14 -0.00276 0.00002 0.00004
F15 0.00059 0.00067 -0.00054
F16 0.00223 -0.00001 -0.00042
F17 -0.00110 -0.00018 -0.00175
F18 -0.00005 0.00123 -0.00057
F19 0.00112 -0.00062 0.00093
F20 0.00121 0.00153 -0.00400
F21 -0.00081 0.00000 -0.00085
F22 -0.00072 0.00000 0.00040
F23 -0.00256 -0.00002 0.00040
F24 -0.00007 -0.00108 0.00050
F25 0.00275 -0.00002 0.00083
F26 -0.00083 0.00019 0.00130
Dy1 -0.00022 0.00008 -0.00295
Dy2 -0.00021 -0.00008 0.00226
Dy3 0.00014 0.00001 0.00156
Dy4 0.00051 -0.00001 -0.00094
Dy5 0.00143 0.00002 0.00107
Dy6 0.00144 -0.00002 -0.00163
Au1 0.00080 -0.00009 -0.00051
Au2 0.00137 0.00007 0.00025
Au3 -0.00440 0.00088 -0.00050
Au4 0.05549 0.00248 -0.00181
Au5 -0.10541 0.00014 0.00025
Au6 -0.00024 -0.00010 0.00015
Au7 -0.00496 -0.00095 0.00146
Au8 0.05406 -0.00249 0.00143

Au5 moved by -0.01500 0.00000 0.00000
F1 -0.00006 0.00112 0.00046
F2 -0.00004 -0.00128 -0.00053
F3 0.00020 0.00006 -0.00032
F4 0.00033 -0.00021 0.00053
F5 -0.00021 0.00091 -0.00045
F6 -0.00021 -0.00090 -0.00045
F7 -0.00030 0.00094 0.00028
F8 -0.00030 -0.00094 0.00028
F9 -0.00018 0.00000 -0.00005
F10 -0.00021 0.00000 0.00001
F11 0.00023 -0.00006 -0.00027
F12 0.00035 0.00020 0.00048
F13 0.00204 0.00149 -0.00344
F14 -0.00291 -0.00002 0.00014
F15 0.00082 0.00035 -0.00089
F16 -0.00082 -0.00100 -0.00099
F17 0.00045 0.00015 -0.00250
F18 -0.00005 0.00128 -0.00056
F19 0.00134 -0.00030 0.00127
F20 0.00160 -0.00151 0.00315
F21 -0.00081 0.00000 -0.00085
F22 -0.00073 0.00000 0.00041
F23 -0.00272 0.00002 0.00032
F24 -0.00006 -0.00112 0.00049
F25 -0.00029 0.00093 0.00136
F26 0.00072 -0.00015 0.00209
Dy1 -0.00026 -0.00008 -0.00298
Dy2 -0.00026 0.00007 0.00229
Dy3 0.00014 -0.00001 0.00153
Dy4 0.00052 0.00001 -0.00091
Dy5 0.00143 -0.00002 0.00098
Dy6 0.00145 0.00002 -0.00154
Au1 -0.00032 0.00008 -0.00223
Au2 0.00027 -0.00006 0.00195
Au3 0.00184 -0.00094 -0.00113
Au4 -0.05491 -0.00579 -0.00212
Au5 0.10623 0.00000 0.00003
Au6 0.00057 -0.00004 0.00013
Au7 0.00131 0.00101 0.00230
Au8 -0.05616 0.00580 0.00171

Au5 moved by 0.00000 0.01500 0.00000
F1 -0.00006 0.00119 0.00034
F2 -0.00005 -0.00117 -0.00072
F3 0.00021 -0.00012 -0.00024
F4 0.00036 -0.00033 0.00049
F5 -0.00023 0.00089 -0.00052
F6 -0.00023 -0.00089 -0.00053
F7 -0.00028 0.00097 0.00021
F8 -0.00028 -0.00097 0.00021
F9 -0.00020 0.00000 -0.00011
F10 -0.00019 0.00001 -0.00007
F11 0.00020 0.00015 -0.00030
F12 0.00036 0.00037 0.00042
F13 0.00206 0.00219 -0.00616
F14 -0.00301 0.00003 0.00017
F15 0.00027 0.00069 -0.00090
F16 0.00033 -0.00042 -0.00014
F17 -0.00056 0.00160 -0.00512
F18 -0.00003 0.00118 -0.00066
F19 0.00168 -0.00027 0.00088
F20 0.00118 0.00217 -0.00679
F21 -0.00080 0.00000 -0.00096
F22 -0.00074 0.00000 0.00029
F23 -0.00245 0.00003 0.00044
F24 -0.00008 -0.00118 0.00040
F25 0.00162 0.00054 0.00166
F26 0.00017 0.00161 -0.00128
Dy1 -0.00023 0.00010 -0.00270
Dy2 -0.00024 0.00010 0.00254
Dy3 0.00016 0.00001 0.00182
Dy4 0.00050 0.00001 -0.00065
Dy5 0.00139 -0.00004 0.00103
Dy6 0.00148 -0.00004 -0.00158
Au1 -0.00091 -0.00020 -0.00318
Au2 0.00198 -0.00018 -0.00073
Au3 0.00207 0.02285 0.04353
Au4 0.00771 0.02816 0.00350
Au5 0.00042 -0.11827 -0.07246
Au6 0.00018 0.00787 -0.00272
Au7 -0.00515 0.02195 0.04402
Au8 -0.00860 0.02938 0.00657

Au5 moved by 0.00000 -0.01500 0.00000
F1 -0.00007 0.00102 0.00065
F2 -0.00004 -0.00134 -0.00041
F3 0.00023 0.00018 -0.00028
F4 0.00034 -0.00003 0.00046
F5 -0.00020 0.00093 -0.00039
F6 -0.00019 -0.00093 -0.00038
F7 -0.00031 0.00092 0.00035
F8 -0.00031 -0.00092 0.00035
F9 -0.00017 0.00000 0.00003
F10 -0.00022 0.00000 0.00007
F11 0.00024 -0.00022 -0.00021
F12 0.00033 -0.00001 0.00052
F13 0.00158 -0.00216 0.00642
F14 -0.00265 -0.00004 0.00000
F15 0.00115 0.00031 -0.00050
F16 0.00107 -0.00059 -0.00127
F17 -0.00008 -0.00161 0.00086
F18 -0.00006 0.00133 -0.00047
F19 0.00079 -0.00064 0.00129
F20 0.00164 -0.00219 0.00587
F21 -0.00082 0.00001 -0.00074
F22 -0.00071 0.00000 0.00051
F23 -0.00281 -0.00003 0.00028
F24 -0.00005 -0.00103 0.00059
F25 0.00083 0.00038 0.00053
F26 -0.00028 -0.00161 0.00469
Dy1 -0.00025 -0.00011 -0.00322
Dy2 -0.00023 -0.00010 0.00201
Dy3 0.00013 -0.00001 0.00128
Dy4 0.00053 -0.00001 -0.00119
Dy5 0.00147 0.00004 0.00102
Dy6 0.00140 0.00004 -0.00159
Au1 0.00142 0.00018 0.00049
Au2 -0.00031 0.00020 0.00289
Au3 -0.00463 -0.02196 -0.04294
Au4 -0.00712 -0.02940 -0.00695
Au5 0.00028 0.11842 0.07274
Au6 0.00013 -0.00802 0.00301
Au7 0.00150 -0.02285 -0.04248
Au8 0.00650 -0.02814 -0.00390

Au5 moved by 0.00171 0.00000 0.01490
F1 -0.00022 0.00097 -0.00039
F2 0.00011 -0.00138 -0.00146
F3 0.00006 0.00014 -0.00120
F4 0.00051 -0.00007 -0.00048
F5 -0.00037 0.00094 -0.00141
F6 -0.00037 -0.00094 -0.00141
F7 -0.00013 0.00091 -0.00068
F8 -0.00013 -0.00091 -0.00068
F9 -0.00030 0.00000 -0.00111
F10 -0.00009 0.00000 -0.00107
F11 0.00007 -0.00011 -0.00113
F12 0.00049 0.00010 -0.00040
F13 0.00030 -0.00250 0.00338
F14 -0.00280 -0.00015 -0.00095
F15 0.00093 -0.00034 -0.00026
F16 0.00025 -0.00034 -0.00087
F17 -0.00062 0.00186 -0.00125
F18 0.00011 0.00140 -0.00143
F19 0.00098 -0.00136 0.00149
F20 0.00285 -0.00206 0.00201
F21 -0.00068 0.00000 -0.00187
F22 -0.00086 0.00000 -0.00062
F23 -0.00265 -0.00015 -0.00066
F24 -0.00023 -0.00094 -0.00037
F25 0.00203 0.00053 0.00087
F26 0.00006 0.00189 0.00238
Dy1 -0.00040 -0.00012 -0.00057
Dy2 -0.00007 -0.00013 0.00466
Dy3 0.00033 0.00000 0.00446
Dy4 0.00033 0.00000 0.00199
Dy5 0.00126 0.00003 0.00428
Dy6 0.00161 0.00002 0.00165
Au1 0.00322 0.00060 0.00294
Au2 -0.00194 0.00066 0.00511
Au3 0.00084 0.02699 0.04499
Au4 0.01128 0.01005 -0.00720
Au5 -0.01199 -0.07203 -0.08924
Au6 0.00012 0.00277 -0.00353
Au7 -0.00467 0.02457 0.04504
Au8 0.00079 0.00908 -0.00498

Au5 moved by -0.00171 0.00000 -0.01490
F1 0.00009 0.00124 0.00139
F2 -0.00020 -0.00112 0.00033
F3 0.00038 -0.00008 0.00069
F4 0.00018 -0.00030 0.00143
F5 -0.00005 0.00087 0.00050
F6 -0.00005 -0.00087 0.00050
F7 -0.00046 0.00098 0.00124
F8 -0.00046 -0.00098 0.00124
F9 -0.00007 0.00000 0.00103
F10 -0.00032 0.00000 0.00108
F11 0.00037 0.00005 0.00062
F12 0.00020 0.00027 0.00135
F13 0.00331 0.00242 -0.00317
F14 -0.00285 0.00015 0.00113
F15 0.00047 0.00135 -0.00115
F16 0.00116 -0.00068 -0.00054
F17 -0.00003 -0.00185 -0.00290
F18 -0.00021 0.00110 0.00030
F19 0.00148 0.00045 0.00069
F20 -0.00006 0.00211 -0.00281
F21 -0.00095 0.00000 0.00017
F22 -0.00059 0.00000 0.00142
F23 -0.00261 0.00015 0.00138
F24 0.00010 -0.00125 0.00136
F25 0.00043 0.00039 0.00132
F26 -0.00018 -0.00190 0.00091
Dy1 -0.00008 0.00011 -0.00535
Dy2 -0.00040 0.00013 -0.00011
Dy3 -0.00004 0.00000 -0.00137
Dy4 0.00070 0.00000 -0.00383
Dy5 0.00160 -0.00003 -0.00222
Dy6 0.00127 -0.00002 -0.00482
Au1 -0.00266 -0.00065 -0.00558
Au2 0.00366 -0.00063 -0.00298
Au3 -0.00338 -0.02476 -0.04402
Au4 -0.01069 -0.01002 0.00449
Au5 0.01193 0.07223 0.08943
Au6 0.00020 -0.00292 0.00381
Au7 0.00124 -0.02678 -0.04386
Au8 -0.00241 -0.00913 0.00690

Au7 moved by 0.00814 0.01260 0.00000
F1 -0.00007 0.00114 0.00052
F2 -0.00001 -0.00103 -0.00044
F3 -0.00012 -0.00034 -0.00157
F4 0.00031 -0.00027 0.00061
F5 -0.00021 0.00090 -0.00042
F6 -0.00021 -0.00089 -0.00041
F7 -0.00030 0.00094 0.00034
F8 -0.00031 -0.00098 0.00031
F9 -0.00018 -0.00009 0.00001
F10 -0.00021 0.00000 0.00006
F11 0.00035 -0.00019 0.00090
F12 0.00036 0.00027 0.00050
F13 0.00147 0.00016 0.00276
F14 -0.00267 0.00001 0.00040
F15 0.00149 -0.00449 -0.00062
F16 0.00360 -0.00519 0.00222
F17 -0.00011 -0.00086 -0.00256
F18 -0.00005 0.00145 -0.00057
F19 0.00071 -0.00021 0.00075
F20 0.00127 -0.00082 0.00092
F21 -0.00081 0.00000 -0.00083
F22 -0.00074 0.00009 0.00039
F23 -0.00299 -0.00123 0.00086
F24 -0.00006 -0.00117 0.00048
F25 0.00052 0.00098 0.00158
F26 0.00013 0.00267 0.00075
Dy1 0.00149 -0.00647 -0.00216
Dy2 -0.00027 0.00015 0.00245
Dy3 0.00014 -0.00015 0.00143
Dy4 0.00052 0.00001 -0.00102
Dy5 0.00144 -0.00002 0.00081
Dy6 0.00147 0.00112 -0.00182
Au1 -0.00070 -0.00060 -0.00216
Au2 0.00228 0.02097 0.00058
Au3 -0.00461 0.00421 0.00015
Au4 0.02871 -0.00487 -0.00122
Au5 -0.00242 0.01736 0.02098
Au6 -0.00067 0.02019 -0.02253
Au7 -0.03452 -0.04280 -0.00281
Au8 0.00600 0.00005 0.00039

Au7 moved by -0.00814 -0.01260 0.00000
F1 -0.00006 0.00106 0.00047
F2 -0.00009 -0.00146 -0.00072
F3 0.00057 0.00037 0.00109
F4 0.00038 -0.00011 0.00033
F5 -0.00022 0.00092 -0.00050
F6 -0.00022 -0.00092 -0.00051
F7 -0.00029 0.00096 0.00022
F8 -0.00028 -0.00092 0.00025
F9 -0.00019 0.00009 -0.00009
F10 -0.00020 0.00000 -0.00006
F11 0.00010 0.00015 -0.00140
F12 0.00033 0.00011 0.00044
F13 0.00220 -0.00017 -0.00267
F14 -0.00300 -0.00001 -0.00023
F15 0.00003 0.00561 -0.00080
F16 -0.00246 0.00400 -0.00384
F17 -0.00054 0.00086 -0.00170
F18 -0.00005 0.00103 -0.00058
F19 0.00176 -0.00071 0.00145
F20 0.00156 0.00083 -0.00178
F21 -0.00081 0.00000 -0.00088
F22 -0.00071 -0.00009 0.00040
F23 -0.00229 0.00124 -0.00010
F24 -0.00007 -0.00103 0.00050
F25 0.00197 -0.00006 0.00061
F26 -0.00029 -0.00270 0.00316
Dy1 -0.00196 0.00650 -0.00375
Dy2 -0.00020 -0.00016 0.00213
Dy3 0.00015 0.00015 0.00170
Dy4 0.00051 -0.00002 -0.00080
Dy5 0.00142 0.00002 0.00127
Dy6 0.00142 -0.00112 -0.00137
Au1 0.00119 0.00060 -0.00056
Au2 -0.00061 -0.02108 0.00150
Au3 0.00212 -0.00420 -0.00150
Au4 -0.02794 0.00490 -0.00090
Au5 0.00264 -0.01666 -0.01977
Au6 0.00108 -0.02104 0.02388
Au7 0.03105 0.04307 0.00325
Au8 -0.00798 -0.00001 0.00185

Au7 moved by 0.00171 0.00000 0.01490
F1 -0.00057 0.00109 -0.00256
F2 0.00061 0.00127 -0.00542
F3 0.00058 -0.00540 -0.00028
F4 0.00089 -0.00054 -0.00217
F5 -0.00080 0.00077 -0.00362
F6 -0.00080 -0.00077 -0.00362
F7 0.00035 0.00148 -0.00257
F8 0.00035 -0.00148 -0.00257
F9 -0.00072 0.00000 -0.00291
F10 0.00021 0.00000 -0.00350
F11 0.00058 0.00540 -0.00028
F12 0.00089 0.00054 -0.00217
F13 0.00134 0.00000 -0.00075
F14 -0.00428 0.00000 -0.00294
F15 0.00397 -0.00037 0.01261
F16 0.00397 0.00037 0.01261
F17 0.00016 0.00000 -0.00619
F18 0.00061 -0.00127 -0.00542
F19 0.00109 -0.00070 0.00010
F20 -0.00074 0.00000 0.00470
F21 -0.00035 0.00000 -0.00426
F22 -0.00114 0.00000 -0.00393
F23 -0.00714 0.00000 0.00685
F24 -0.00057 -0.00109 -0.00256
F25 0.00109 0.00070 0.00010
F26 -0.00341 0.00000 0.07775
Dy1 0.00130 0.00000 0.01396
Dy2 0.00012 0.00000 0.01108
Dy3 0.00069 0.00000 0.01249
Dy4 -0.00006 0.00000 0.00832
Dy5 0.00084 0.00000 0.01065
Dy6 0.00214 0.00000 0.00182
Au1 0.00173 0.00000 0.00263
Au2 0.00778 0.00000 -0.00943
Au3 -0.00357 0.00000 -0.00087
Au4 0.00720 0.00000 0.04086
Au5 -0.00069 0.04389 0.04558
Au6 -0.00069 -0.04389 0.04558
Au7 -0.01457 0.00000 -0.24340
Au8 0.00166 0.00000 0.00372

Au7 moved by -0.00171 0.00000 -0.01490
F1 0.00045 0.00112 0.00356
F2 -0.00071 -0.00381 0.00432
F3 -0.00015 0.00554 -0.00026
F4 -0.00019 0.00017 0.00313
F5 0.00038 0.00104 0.00273
F6 0.00038 -0.00104 0.00273
F7 -0.00095 0.00040 0.00314
F8 -0.00095 -0.00040 0.00314
F9 0.00036 0.00000 0.00284
F10 -0.00063 0.00000 0.00352
F11 -0.00015 -0.00554 -0.00026
F12 -0.00019 -0.00017 0.00313
F13 0.00233 0.00000 0.00094
F14 -0.00138 0.00000 0.00315
F15 -0.00271 0.00153 -0.01411
F16 -0.00271 -0.00153 -0.01411
F17 -0.00080 0.00000 0.00189
F18 -0.00071 0.00381 0.00432
F19 0.00136 -0.00022 0.00212
F20 0.00353 0.00000 -0.00533
F21 -0.00128 0.00000 0.00257
F22 -0.00031 0.00000 0.00476
F23 0.00195 0.00000 -0.00626
F24 0.00045 -0.00112 0.00356
F25 0.00136 0.00022 0.00212
F26 0.00371 0.00000 -0.08170
Dy1 -0.00183 0.00000 -0.02006
Dy2 -0.00059 0.00000 -0.00655
Dy3 -0.00041 0.00000 -0.00945
Dy4 0.00109 0.00000 -0.01019
Dy5 0.00202 0.00000 -0.00864
Dy6 0.00074 0.00000 -0.00494
Au1 -0.00127 0.00000 -0.00541
Au2 -0.00625 0.00000 0.01165
Au3 0.00097 0.00000 -0.00056
Au4 -0.00544 0.00000 -0.04226
Au5 0.00086 -0.04131 -0.04282
Au6 0.00086 0.04131 -0.04282
Au7 0.01032 0.00000 0.24789
Au8 -0.00351 0.00000 -0.00144

Au8 moved by 0.00814 0.01260 0.00000
F1 -0.00006 0.00119 0.00055
F2 -0.00006 -0.00118 -0.00051
F3 0.00024 -0.00004 -0.00013
F4 0.00033 -0.00033 0.00065
F5 -0.00020 0.00089 -0.00035
F6 -0.00020 -0.00089 -0.00035
F7 -0.00031 0.00096 0.00038
F8 -0.00031 -0.00096 0.00038
F9 -0.00018 0.00000 0.00008
F10 -0.00021 0.00000 0.00013
F11 0.00026 0.00004 -0.00004
F12 0.00031 0.00026 0.00070
F13 0.00180 0.00056 0.00182
F14 -0.00266 0.00000 0.00046
F15 0.00179 -0.00014 -0.00010
F16 0.00148 -0.00059 -0.00089
F17 0.00213 -0.00075 -0.00329
F18 -0.00006 0.00120 -0.00051
F19 -0.00050 -0.00023 -0.00019
F20 0.00231 -0.00076 0.00499
F21 -0.00082 0.00000 -0.00077
F22 -0.00071 0.00000 0.00049
F23 -0.00279 0.00002 0.00064
F24 -0.00004 -0.00119 0.00051
F25 -0.00104 0.00197 0.00328
F26 -0.00087 0.00000 0.00113
Dy1 -0.00015 -0.00015 -0.00299
Dy2 -0.00029 -0.00022 0.00228
Dy3 0.00012 0.00000 0.00126
Dy4 0.00053 -0.00001 -0.00120
Dy5 0.00148 0.00004 0.00059
Dy6 0.00140 0.00004 -0.00198
Au1 -0.00087 0.00098 -0.00203
Au2 0.00167 -0.00002 0.00093
Au3 0.02697 -0.00492 -0.00012
Au4 -0.01115 0.00490 -0.00254
Au5 0.02527 0.01933 0.00546
Au6 0.03515 0.02922 -0.01085
Au7 0.00515 0.00006 0.00238
Au8 -0.08487 -0.04926 -0.00024

Au8 moved by -0.00814 -0.01260 0.00000
F1 -0.00007 0.00102 0.00044
F2 -0.00003 -0.00133 -0.00062
F3 0.00019 0.00012 -0.00039
F4 0.00037 -0.00005 0.00029
F5 -0.00023 0.00093 -0.00056
F6 -0.00023 -0.00093 -0.00056
F7 -0.00028 0.00093 0.00018
F8 -0.00028 -0.00093 0.00018
F9 -0.00019 0.00000 -0.00017
F10 -0.00020 0.00001 -0.00013
F11 0.00018 -0.00012 -0.00049
F12 0.00039 0.00011 0.00024
F13 0.00189 -0.00056 -0.00162
F14 -0.00300 0.00000 -0.00028
F15 -0.00037 0.00116 -0.00132
F16 -0.00010 -0.00044 -0.00053
F17 -0.00279 0.00076 -0.00097
F18 -0.00003 0.00131 -0.00062
F19 0.00295 -0.00068 0.00240
F20 0.00056 0.00081 -0.00580
F21 -0.00080 0.00000 -0.00094
F22 -0.00074 0.00000 0.00031
F23 -0.00247 -0.00002 0.00007
F24 -0.00009 -0.00102 0.00048
F25 0.00353 -0.00109 -0.00108
F26 0.00076 -0.00001 0.00229
Dy1 -0.00034 0.00014 -0.00293
Dy2 -0.00018 0.00021 0.00230
Dy3 0.00016 0.00000 0.00185
Dy4 0.00049 0.00001 -0.00063
Dy5 0.00137 -0.00004 0.00147
Dy6 0.00149 -0.00004 -0.00116
Au1 0.00134 -0.00096 -0.00073
Au2 -0.00004 0.00003 0.00128
Au3 -0.02946 0.00489 -0.00047
Au4 0.01196 -0.00490 -0.00054
Au5 -0.02763 -0.02083 -0.00564
Au6 -0.03168 -0.02733 0.01049
Au7 -0.00882 0.00000 0.00116
Au8 0.08243 0.04883 0.00275

Au8 moved by 0.00171 0.00000 0.01490
F1 -0.00030 0.00114 -0.00049
F2 0.00009 -0.00144 -0.00145
F3 0.00006 0.00034 -0.00120
F4 0.00071 -0.00059 -0.00053
F5 -0.00038 0.00090 -0.00142
F6 -0.00038 -0.00090 -0.00142
F7 -0.00013 0.00090 -0.00073
F8 -0.00013 -0.00090 -0.00073
F9 -0.00030 0.00000 -0.00117
F10 -0.00008 0.00000 -0.00107
F11 0.00006 -0.00034 -0.00120
F12 0.00071 0.00059 -0.00053
F13 0.00374 0.00000 0.00254
F14 -0.00244 0.00000 0.00006
F15 0.00077 -0.00038 -0.00106
F16 0.00077 0.00038 -0.00106
F17 0.00071 0.00000 -0.00021
F18 0.00009 0.00144 -0.00145
F19 0.00079 -0.00037 0.00410
F20 0.00407 0.00000 0.00479
F21 -0.00063 0.00000 -0.00205
F22 -0.00086 0.00000 -0.00062
F23 -0.00189 0.00000 -0.00154
F24 -0.00030 -0.00114 -0.00049
F25 0.00079 0.00037 0.00410
F26 0.00020 0.00000 0.00228
Dy1 -0.00045 0.00000 -0.00093
Dy2 -0.00019 0.00000 0.00687
Dy3 0.00033 0.00000 0.00451
Dy4 0.00033 0.00000 0.00219
Dy5 0.00110 0.00000 0.00375
Dy6 0.00156 0.00000 0.00199
Au1 -0.00112 0.00000 -0.00158
Au2 -0.00233 0.00000 0.00643
Au3 0.00613 0.00000 0.04152
Au4 -0.00045 0.00000 -0.00428
Au5 0.00620 0.00443 -0.00621
Au6 0.00620 -0.00443 -0.00621
Au7 -0.00170 0.00000 0.00473
Au8 -0.02136 0.00000 -0.05022

Au8 moved by -0.00171 0.00000 -0.01490
F1 0.00017 0.00107 0.00147
F2 -0.00019 -0.00107 0.00032
F3 0.00037 -0.00028 0.00068
F4 -0.00001 0.00020 0.00148
F5 -0.00004 0.00092 0.00051
F6 -0.00004 -0.00092 0.00051
F7 -0.00046 0.00099 0.00129
F8 -0.00046 -0.00099 0.00129
F9 -0.00007 0.00000 0.00109
F10 -0.00033 0.00000 0.00107
F11 0.00037 0.00028 0.00068
F12 -0.00001 -0.00020 0.00148
F13 -0.00001 0.00000 -0.00238
F14 -0.00320 0.00000 0.00015
F15 0.00063 0.00140 -0.00041
F16 0.00063 -0.00140 -0.00041
F17 -0.00131 0.00000 -0.00399
F18 -0.00019 0.00107 0.00032
F19 0.00164 -0.00056 -0.00177
F20 -0.00136 0.00000 -0.00574
F21 -0.00099 0.00000 0.00035
F22 -0.00059 0.00000 0.00143
F23 -0.00339 0.00000 0.00228
F24 0.00017 -0.00107 0.00147
F25 0.00164 0.00056 -0.00177
F26 -0.00028 0.00000 0.00112
Dy1 -0.00004 0.00000 -0.00497
Dy2 -0.00029 0.00000 -0.00225
Dy3 -0.00005 0.00000 -0.00141
Dy4 0.00071 0.00000 -0.00402
Dy5 0.00175 0.00000 -0.00171
Dy6 0.00133 0.00000 -0.00516
Au1 0.00155 0.00000 -0.00120
Au2 0.00407 0.00000 -0.00435
Au3 -0.00800 0.00000 -0.04177
Au4 0.00115 0.00000 0.00103
Au5 -0.00611 -0.00424 0.00672
Au6 -0.00611 0.00424 0.00672
Au7 -0.00197 0.00000 -0.00098
Au8 0.01932 0.00000 0.05085
```

### The modes' shifts

Each relaxed mode's eigenvector was applied to the two cells' dynamical matrices, which gives its frequency in each to first order and keeps the modes paired. The bulk modulus from the two cells is 2.4082/0.02400 = 100.3 GPa. For the highest mode the slope is (618.81 − 612.39)/2.4082 = 2.67 cm⁻¹ per GPa, and its Grüneisen parameter, the modulus times the slope over the frequency, is 100.3 × 2.67/615.7 = 0.43. An error bar is half the difference between the slopes from squeezing and from stretching, so it holds both the noise and the curvature.

| cm⁻¹ | Symmetry | Squeezed | Stretched | Slope (cm⁻¹ per GPa) | Grüneisen parameter | Kinetic energy and motion |
| --- | --- | --- | --- | --- | --- | --- |
| 22.17 | A″ | 22.44 | 21.95 | 0.20 ± 0.02 | 0.91 | Au 59%, Dy 29% |
| 22.43 | A′ | 23.89 | 20.98 | 1.21 ± 0.04 | 5.40 | Au 68%, Dy 22% |
| 28.53 | A″ | 26.82 | 30.24 | -1.42 ± 0.05 | -5.00 | Au 99% |
| 34.64 | A′ | 36.16 | 33.48 | 1.11 ± 0.12 | 3.22 | Au 52%, F 25%, Dy 23%; shifts AuF₄ groups |
| 41.88 | A″ | 42.60 | 41.21 | 0.58 ± 0.01 | 1.39 | Au 42%, Dy 31%, F 26%; shifts AuF₄ groups |
| 43.57 | A′ | 45.03 | 42.18 | 1.19 ± 0.02 | 2.73 | Au 98% |
| 57.13 | A′ | 58.88 | 55.31 | 1.48 ± 0.09 | 2.60 | Au 94% |
| 58.94 | A′ | 61.14 | 56.84 | 1.78 ± 0.02 | 3.04 | Au 73%, Dy 19% |
| 63.34 | A′ | 65.15 | 61.59 | 1.48 ± 0.03 | 2.34 | Au 74%, Dy 16% |
| 63.38 | A′ | 65.09 | 61.72 | 1.40 ± 0.03 | 2.21 | Au 62%, Dy 23%, F 16% |
| 64.11 | A″ | 65.71 | 62.54 | 1.32 ± 0.03 | 2.06 | Au 56%, F 27%, Dy 18%; shifts AuF₄ groups |
| 69.71 | A″ | 71.34 | 68.19 | 1.31 ± 0.01 | 1.88 | Au 91%; shifts AuF groups |
| 75.17 | A′ | 77.05 | 73.38 | 1.53 ± 0.02 | 2.04 | Au 68%, F 19%; shifts AuF₄ groups |
| 77.71 | A′ | 79.65 | 75.95 | 1.54 ± 0.03 | 1.99 | Dy 50%, Au 38% |
| 77.72 | A″ | 80.34 | 75.29 | 2.10 ± 0.01 | 2.71 | Au 70%, Dy 16% |
| 78.28 | A″ | 81.12 | 75.52 | 2.32 ± 0.05 | 2.98 | Au 86% |
| 83.45 | A′ | 84.78 | 82.03 | 1.14 ± 0.08 | 1.37 | Au 98%; shifts AuF groups |
| 85.31 | A″ | 88.01 | 82.70 | 2.21 ± 0.04 | 2.59 | Au 60%, Dy 24%, F 16% |
| 86.51 | A′ | 88.98 | 84.13 | 2.02 ± 0.03 | 2.34 | Au 64%, Dy 23% |
| 88.84 | A″ | 89.19 | 88.62 | 0.24 ± 0.05 | 0.27 | F 83%; turns AuF₄ groups |
| 89.34 | A′ | 90.60 | 88.12 | 1.03 ± 0.02 | 1.15 | Dy 83% |
| 91.96 | A″ | 92.58 | 91.43 | 0.47 ± 0.03 | 0.52 | F 84%; turns AuF₄ groups |
| 99.56 | A′ | 102.37 | 96.81 | 2.31 ± 0.06 | 2.33 | Au 84% |
| 104.02 | A′ | 104.89 | 103.18 | 0.71 ± 0.02 | 0.69 | Dy 91% |
| 104.57 | A″ | 108.46 | 100.75 | 3.20 ± 0.08 | 3.07 | Au 91% |
| 105.70 | A′ | 106.56 | 104.87 | 0.70 ± 0.02 | 0.66 | Dy 87% |
| 111.60 | A″ | 112.79 | 110.45 | 0.97 ± 0.02 | 0.87 | Dy 58%, F 36% |
| 117.52 | A′ | 119.63 | 115.45 | 1.73 ± 0.04 | 1.48 | Dy 71%, Au 22% |
| 120.91 | A″ | 120.78 | 121.13 | -0.15 ± 0.04 | -0.12 | F 87% |
| 121.02 | A′ | 126.48 | 115.88 | 4.40 ± 0.02 | 3.65 | Au 74%, Dy 20% |
| 123.31 | A″ | 123.65 | 123.05 | 0.25 ± 0.03 | 0.20 | F 71%, Dy 29% |
| 126.08 | A′ | 127.92 | 124.33 | 1.49 ± 0.02 | 1.19 | Dy 68%, Au 24% |
| 132.30 | A′ | 134.24 | 130.48 | 1.56 ± 0.01 | 1.19 | Dy 61%, F 23%, Au 16% |
| 142.65 | A′ | 146.72 | 138.72 | 3.32 ± 0.06 | 2.34 | Au 66%, Dy 23%; shifts AuF groups |
| 144.00 | A″ | 143.80 | 144.17 | -0.16 ± 0.01 | -0.11 | F 60%, Dy 40% |
| 146.01 | A″ | 151.03 | 140.98 | 4.18 ± 0.14 | 2.87 | Au 99% |
| 147.03 | A′ | 149.47 | 144.71 | 1.98 ± 0.02 | 1.35 | Dy 70%, F 24% |
| 147.69 | A′ | 150.68 | 144.91 | 2.40 ± 0.01 | 1.63 | F 63%, Dy 34% |
| 160.59 | A′ | 166.37 | 154.94 | 4.75 ± 0.11 | 2.97 | Au 82%, F 16% |
| 165.31 | A′ | 168.80 | 162.09 | 2.79 ± 0.02 | 1.69 | F 59%, Dy 27% |
| 166.88 | A″ | 168.10 | 165.70 | 0.99 ± 0.02 | 0.60 | F 92% |
| 171.10 | A′ | 174.69 | 167.80 | 2.86 ± 0.03 | 1.68 | F 84% |
| 171.99 | A″ | 174.24 | 169.84 | 1.83 ± 0.03 | 1.07 | F 79%, Dy 19% |
| 173.46 | A′ | 178.09 | 169.02 | 3.77 ± 0.05 | 2.18 | Au 76% |
| 178.90 | A′ | 185.33 | 173.07 | 5.09 ± 0.09 | 2.85 | F 66%, Dy 30% |
| 182.19 | A″ | 182.33 | 181.98 | 0.14 ± 0.04 | 0.08 | F 91% |
| 183.83 | A′ | 190.81 | 177.47 | 5.54 ± 0.07 | 3.02 | F 84% |
| 186.48 | A″ | 186.55 | 186.30 | 0.10 ± 0.06 | 0.05 | F 87% |
| 188.98 | A″ | 191.22 | 186.79 | 1.84 ± 0.04 | 0.98 | F 72%, Dy 28% |
| 191.99 | A″ | 194.78 | 189.27 | 2.29 ± 0.06 | 1.20 | F 78%, Dy 21% |
| 192.35 | A′ | 195.77 | 189.16 | 2.74 ± 0.01 | 1.43 | Dy 53%, F 37% |
| 199.50 | A″ | 200.35 | 198.68 | 0.69 ± 0.02 | 0.35 | F 89% |
| 200.57 | A′ | 202.81 | 198.36 | 1.85 ± 0.05 | 0.92 | Dy 77%, F 22% |
| 204.74 | A″ | 206.10 | 203.43 | 1.11 ± 0.02 | 0.54 | F 78%, Dy 22%; bends AuF₄ groups |
| 209.88 | A′ | 216.00 | 204.14 | 4.92 ± 0.01 | 2.35 | F 86%; bends AuF₄ groups |
| 211.45 | A″ | 213.77 | 209.19 | 1.90 ± 0.04 | 0.90 | F 59%, Dy 41% |
| 212.08 | A′ | 218.46 | 206.05 | 5.15 ± 0.03 | 2.44 | F 83%; bends AuF₄ groups |
| 218.64 | A″ | 219.74 | 217.54 | 0.92 ± 0.04 | 0.42 | F 86% |
| 225.29 | A″ | 226.48 | 224.13 | 0.98 ± 0.03 | 0.44 | F 92% |
| 228.54 | A′ | 234.24 | 223.08 | 4.64 ± 0.06 | 2.04 | F 95%; stretches Dy–F |
| 229.95 | A″ | 231.60 | 228.31 | 1.37 ± 0.04 | 0.60 | F 73%, Dy 27% |
| 232.28 | A′ | 236.44 | 228.35 | 3.36 ± 0.02 | 1.45 | F 92%; bends AuF₄ groups |
| 234.94 | A′ | 239.14 | 231.00 | 3.38 ± 0.01 | 1.44 | F 90%; bends AuF₄ groups |
| 238.85 | A″ | 239.25 | 238.46 | 0.33 ± 0.01 | 0.14 | F 92%; bends AuF₄ groups |
| 239.15 | A″ | 239.45 | 238.85 | 0.25 ± 0.01 | 0.10 | F 92%; bends AuF₄ groups |
| 247.37 | A′ | 251.18 | 243.76 | 3.08 ± 0.03 | 1.25 | F 79%, Dy 17%; stretches Dy–F |
| 253.21 | A′ | 259.05 | 247.61 | 4.75 ± 0.06 | 1.88 | F 96%; stretches Dy–F |
| 261.23 | A′ | 266.62 | 255.99 | 4.42 ± 0.08 | 1.70 | F 90%; stretches Dy–F |
| 271.59 | A″ | 274.45 | 268.79 | 2.35 ± 0.06 | 0.87 | F 81%, Dy 18% |
| 272.92 | A′ | 278.71 | 267.29 | 4.74 ± 0.10 | 1.74 | F 98%; stretches Dy–F |
| 274.52 | A″ | 278.68 | 270.45 | 3.41 ± 0.08 | 1.25 | F 98% |
| 286.16 | A′ | 294.82 | 277.70 | 7.11 ± 0.16 | 2.49 | F 93%; stretches Dy–F |
| 286.98 | A′ | 293.06 | 281.07 | 4.98 ± 0.10 | 1.74 | F 98%; stretches Dy–F |
| 290.26 | A″ | 293.48 | 287.10 | 2.65 ± 0.06 | 0.92 | F 86% |
| 295.32 | A″ | 298.81 | 291.91 | 2.87 ± 0.06 | 0.97 | F 90% |
| 297.64 | A′ | 304.63 | 290.95 | 5.68 ± 0.07 | 1.92 | F 98%; stretches Dy–F |
| 301.56 | A′ | 308.01 | 295.35 | 5.26 ± 0.08 | 1.75 | F 97%; stretches Dy–F |
| 305.50 | A″ | 309.36 | 301.66 | 3.20 ± 0.10 | 1.05 | F 97%; stretches Dy–F |
| 306.35 | A″ | 309.21 | 303.56 | 2.35 ± 0.05 | 0.77 | F 99% |
| 315.91 | A′ | 320.68 | 311.28 | 3.90 ± 0.08 | 1.24 | F 97%; stretches Dy–F |
| 316.83 | A″ | 319.38 | 314.31 | 2.10 ± 0.06 | 0.67 | F 91% |
| 316.88 | A′ | 322.37 | 311.44 | 4.54 ± 0.14 | 1.44 | F 97%; stretches Dy–F |
| 319.34 | A′ | 324.62 | 314.18 | 4.34 ± 0.10 | 1.36 | F 97%; stretches Dy–F |
| 319.75 | A″ | 323.56 | 315.98 | 3.15 ± 0.09 | 0.99 | F 98%; stretches Dy–F |
| 331.26 | A′ | 336.44 | 326.20 | 4.25 ± 0.10 | 1.29 | F 97%; stretches Dy–F |
| 344.47 | A′ | 350.27 | 338.74 | 4.79 ± 0.13 | 1.39 | F 97%; stretches Dy–F |
| 350.44 | A′ | 356.89 | 344.06 | 5.33 ± 0.15 | 1.53 | F 97%; stretches Dy–F |
| 351.08 | A″ | 355.83 | 346.36 | 3.94 ± 0.12 | 1.12 | F 99%; stretches Dy–F |
| 354.00 | A″ | 357.94 | 350.08 | 3.26 ± 0.10 | 0.93 | F 100%; stretches Dy–F |
| 363.46 | A′ | 369.70 | 357.36 | 5.12 ± 0.12 | 1.41 | F 91%; stretches Dy–F |
| 364.59 | A′ | 369.51 | 359.80 | 4.03 ± 0.08 | 1.11 | F 97%; stretches Dy–F |
| 372.24 | A″ | 379.30 | 365.24 | 5.84 ± 0.17 | 1.57 | F 98%; stretches Dy–F |
| 377.91 | A′ | 382.91 | 372.93 | 4.14 ± 0.13 | 1.10 | F 98%; stretches Dy–F |
| 380.38 | A″ | 387.48 | 373.32 | 5.88 ± 0.19 | 1.55 | F 98%; stretches Dy–F |
| 384.74 | A′ | 389.95 | 379.57 | 4.31 ± 0.14 | 1.12 | F 99%; stretches Dy–F |
| 391.38 | A′ | 399.37 | 383.46 | 6.61 ± 0.19 | 1.69 | F 96%; stretches Au–F |
| 393.53 | A′ | 401.01 | 386.17 | 6.16 ± 0.16 | 1.57 | F 96%; stretches Dy–F |
| 412.75 | A″ | 419.38 | 406.11 | 5.51 ± 0.19 | 1.34 | F 99%; stretches Dy–F |
| 425.21 | A′ | 430.00 | 420.46 | 3.96 ± 0.12 | 0.93 | F 93%; stretches Dy–F |
| 425.49 | A″ | 432.52 | 418.45 | 5.85 ± 0.20 | 1.38 | F 96%; stretches Dy–F |
| 433.58 | A′ | 439.44 | 427.76 | 4.85 ± 0.15 | 1.12 | F 95%; stretches Dy–F |
| 438.35 | A″ | 445.08 | 431.61 | 5.59 ± 0.19 | 1.28 | F 97%; stretches Dy–F |
| 442.68 | A″ | 449.97 | 435.44 | 6.03 ± 0.19 | 1.37 | F 97%; stretches Dy–F |
| 457.47 | A′ | 465.70 | 449.33 | 6.80 ± 0.19 | 1.49 | F 98%; stretches Dy–F |
| 460.85 | A′ | 467.89 | 453.90 | 5.81 ± 0.16 | 1.26 | F 96%; stretches Dy–F |
| 475.60 | A′ | 483.33 | 467.96 | 6.38 ± 0.17 | 1.35 | F 98%; stretches Dy–F |
| 508.00 | A′ | 509.89 | 506.15 | 1.55 ± 0.04 | 0.31 | F 100%; stretches Au–F |
| 508.52 | A′ | 510.32 | 506.74 | 1.49 ± 0.04 | 0.29 | F 100%; stretches Au–F |
| 514.02 | A″ | 515.28 | 512.80 | 1.03 ± 0.02 | 0.20 | F 82%, Au 18%; stretches Au–F out of phase |
| 514.33 | A″ | 515.61 | 513.09 | 1.05 ± 0.02 | 0.20 | F 82%, Au 18%; stretches Au–F out of phase |
| 536.55 | A′ | 543.31 | 529.87 | 5.58 ± 0.16 | 1.04 | F 99%; stretches Dy–F |
| 544.33 | A′ | 550.02 | 538.66 | 4.72 ± 0.15 | 0.87 | F 98%; stretches Dy–F |
| 547.59 | A′ | 554.39 | 540.86 | 5.62 ± 0.16 | 1.03 | F 99%; stretches Dy–F |
| 557.27 | A′ | 558.56 | 555.61 | 1.23 ± 0.20 | 0.22 | F 95%; stretches Au–F |
| 557.97 | A′ | 559.36 | 556.21 | 1.31 ± 0.20 | 0.24 | F 95%; stretches Au–F |
| 604.81 | A′ | 607.95 | 601.55 | 2.66 ± 0.14 | 0.44 | F 89%; stretches Au–F out of phase |
| 615.66 | A′ | 618.81 | 612.39 | 2.67 ± 0.14 | 0.43 | F 88%; stretches Au–F out of phase |

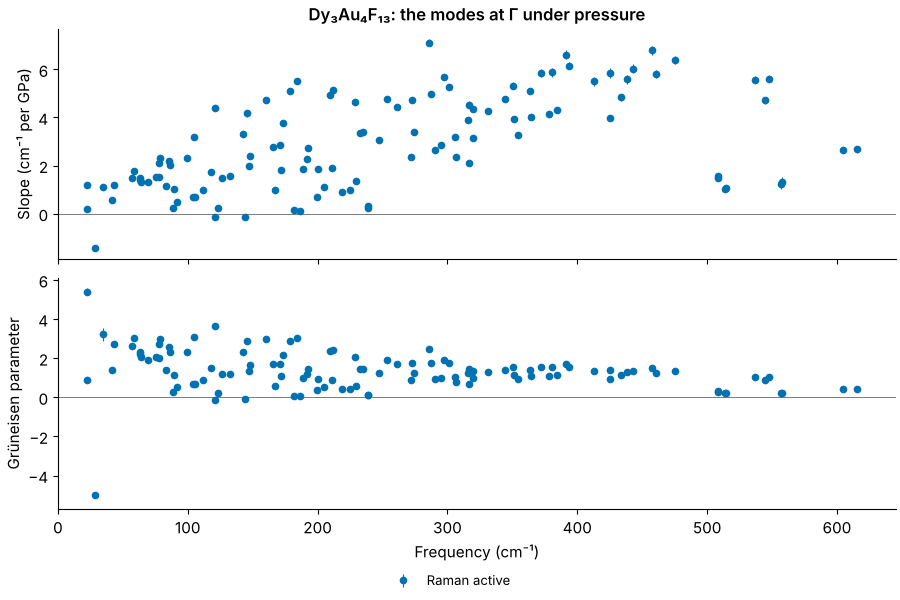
The slope with pressure (top) and the Grüneisen parameter (bottom) of each mode at Γ of polymorph S1 of Dy3Au4F13. An error bar is half the difference between the slopes from squeezing and from stretching.

The error bars are numerical, and rounded up. They leave out the functional's own error, which is usually the larger, and all effects of temperature.

```
Our DFT code, r²SCAN+rVV10, the stress and forces of a strained cell: 40 atoms (Pm at rest), 9×6×2 k-points, 500 eV, 10 s (median of 12 runs) on one NVIDIA H100 GPU
Our DFT code, r²SCAN+rVV10, the forces in the squeezed cell: 40 atoms (Pm at rest), 8×5×2 k-points, 500 eV, 5 s (median of 143 runs) on one NVIDIA H100 GPU
Our DFT code, r²SCAN+rVV10, the forces in the stretched cell: 40 atoms (Pm at rest), 8×5×2 k-points, 500 eV, 6 s (median of 143 runs) on one NVIDIA H100 GPU
```

## Core-level photoemission of Dy3Au4F13, polymorph S1

A core electron's binding energy is the cost of taking it out, and has two parts. The first is the depth of its level in the ground state, which follows the electrostatic potential at the atom. The second is the energy that the other electrons gain as they screen the hole. The second's change between crystals can outweigh the first's, so both are calculated. What the hole adds to the depth is E(hole) − E(ground) + the level in that supercell + the images' correction, or in a metal less the Fermi level in place of that correction. Softer PAW files move the zero of all levels, so a supercell's level differs from that in the crystal's own cell.

The depths come from the crystal's own cell, in r²SCAN at a cutoff of 500 eV, on the structure that r²SCAN+rVV10 relaxed. They are repeated in LAK, a meta-GGA of another design, for an error bar. A level includes exchange and correlation, and feels the potential over its own shell, so its shifts differ from shell to shell, and from those of the electrostatic potential at the core. The holes are made one at a time in supercells, in the same functional at 450 eV with the atoms held, and with softer PAW files for the atoms that only screen. They are made on sites that are picked to differ in depth and in neighbours, and each other site takes the screening of the one that is most like it in both.

Every energy with a hole holds a constant of that atom's PAW file, so the sums below aren't binding energies, and only their differences between crystals or sites have meaning. Each crystal's energies are counted from its own valence top, or from its Fermi level if it has no gap. A spectrometer counts from the Fermi level, whose place in a gap depends on the sample, so a measurement would shift all of one insulator's lines together, and their spacings are the safer test. Spin–orbit partners, multiplets and satellites aren't calculated.

Polymorph S1 has the space group Pm and 40 atoms in its cell. Taken as metals: Au. Within 0.1 Å S1 has the symmetry Ama2, so small splittings between sites which that makes alike may be left over from the relaxation. The 4f shell of Dy is frozen in the core, without spin.

They made up the lowest mixture of competing phases at 0 K in the learned potential of the structure search. DFT may favour another mixture, so a sample that split could hold other phases, with other spectra.

### Dy3Au4F13, polymorph S1

Within 0.02 Å its space group is Pm, and its cell of 40 atoms has these vectors in Å, which fix x, y and z: a₁ = (4.3040, 0.0000, -0.0024); a₂ = (0.0000, 6.6738, 0.0000); a₃ = (-2.1504, 0.0000, 18.6549). Each atom's number in VASP's tables for this cell (a supercell has its own), its site and its fractional coordinates are:

```
  1 F1    0.81703 0.31409 0.85280
  2 F2    0.46146 0.18593 0.14093
  3 F3    0.98508 0.69616 0.19690
  4 F4    0.28444 0.80382 0.79684
  5 F5    0.10966 0.81236 0.96706
  6 F5    0.10966 0.18764 0.96706
  7 F6    0.63956 0.31237 0.02668
  8 F6    0.63956 0.68763 0.02668
  9 F7    0.13663 0.50000 0.07554
 10 F8    0.55771 0.00000 0.91817
 11 F3    0.98508 0.30384 0.19690
 12 F4    0.28444 0.19618 0.79684
 13 F9    0.02228 0.00000 0.60959
 14 F10   0.78302 0.00000 0.74135
 15 F11   0.23288 0.20572 0.32207
 16 F11   0.23288 0.79428 0.32207
 17 F12   0.91771 0.50000 0.72866
 18 F2    0.46146 0.81407 0.14093
 19 F13   0.40647 0.29428 0.67167
 20 F14   0.91228 0.50000 0.38443
 21 F15   0.37685 0.50000 0.90393
 22 F16   0.97002 0.00000 0.08977
 23 F17   0.53937 0.50000 0.25235
 24 F1    0.81703 0.68591 0.85280
 25 F13   0.40647 0.70572 0.67167
 26 F18   0.68667 0.00000 0.26502
 27 Dy1   0.16386 0.00000 0.20815
 28 Dy2   0.45204 0.50000 0.78561
 29 Dy3   0.45925 0.00000 0.03787
 30 Dy4   0.91812 0.50000 0.95587
 31 Dy5   0.02249 0.00000 0.86443
 32 Dy6   0.65525 0.50000 0.12930
 33 Au1   0.40003 0.00000 0.67650
 34 Au2   0.22173 0.50000 0.31723
 35 Au3   0.84790 0.50000 0.61132
 36 Au4   0.27686 0.00000 0.47173
 37 Au5   0.78489 0.25012 0.49694
 38 Au5   0.78489 0.74988 0.49694
 39 Au6   0.73375 0.00000 0.38268
 40 Au7   0.30213 0.50000 0.52236
```

| Site | Atoms in the cell | Neighbours (within 1.2 times either atom's nearest, as they are or scaled by covalent radii, with no atom but hydrogen between; a cation among anions lists only those) |
| --- | --- | --- |
| F1 | 2 | 3 Dy at 2.27–2.30 Å; 7 F at 2.48–2.73 Å |
| F2 | 2 | 3 Dy at 2.27–2.30 Å; 7 F at 2.48–2.73 Å |
| F3 | 2 | 2 Dy at 2.17–2.22 Å; 4 F at 2.50–2.77 Å |
| F4 | 2 | 2 Dy at 2.17–2.22 Å; 4 F at 2.50–2.77 Å |
| F5 | 2 | 3 Dy at 2.24–2.29 Å; 7 F at 2.50–2.75 Å |
| F6 | 2 | 3 Dy at 2.24–2.29 Å; 7 F at 2.50–2.75 Å |
| F7 | 1 | 3 Dy at 2.33–2.41 Å; 8 F at 2.56–2.77 Å |
| F8 | 1 | 3 Dy at 2.33–2.41 Å; 8 F at 2.56–2.77 Å |
| F9 | 1 | 1 Au at 1.94 Å; 3 Au at 2.79–2.92 Å |
| F10 | 1 | 1 Au at 1.93 Å; 1 Dy at 2.42 Å |
| F11 | 2 | 1 Au at 1.97 Å; 1 Dy at 2.53 Å; 1 F at 2.55 Å; 1 Au at 3.11 Å |
| F12 | 1 | 1 Au at 2.19 Å; 2 Dy at 2.38–2.42 Å; 2 F at 2.72 Å |
| F13 | 2 | 1 Au at 1.97 Å; 1 Dy at 2.53 Å; 1 F at 2.55 Å; 1 Au at 3.11 Å |
| F14 | 1 | 1 Au at 1.94 Å; 3 Au at 2.80–2.92 Å |
| F15 | 1 | 3 Dy at 2.28–2.42 Å; 4 F at 2.54–2.72 Å |
| F16 | 1 | 3 Dy at 2.28–2.42 Å; 4 F at 2.54–2.72 Å |
| F17 | 1 | 1 Au at 1.93 Å; 1 Dy at 2.42 Å |
| F18 | 1 | 1 Au at 2.20 Å; 2 Dy at 2.38–2.42 Å; 2 F at 2.72 Å |
| Dy1 | 1 | 9 F at 2.17–2.53 Å |
| Dy2 | 1 | 9 F at 2.17–2.53 Å |
| Dy3 | 1 | 9 F at 2.24–2.42 Å |
| Dy4 | 1 | 9 F at 2.24–2.42 Å |
| Dy5 | 1 | 9 F at 2.22–2.42 Å |
| Dy6 | 1 | 9 F at 2.22–2.42 Å |
| Au1 | 1 | 4 F at 1.93–1.97 Å |
| Au2 | 1 | 4 F at 1.93–1.97 Å |
| Au3 | 1 | 1 F at 2.19 Å |
| Au4 | 1 | 3 F at 2.92–3.11 Å |
| Au5 | 2 | 2 F at 2.79 Å |
| Au6 | 1 | 1 F at 2.20 Å |
| Au7 | 1 | 3 F at 2.92–3.11 Å |

The ground state in r²SCAN, on a 6×4×2 mesh, where the highest filled level is at 1.8392 and the lowest empty one at 1.9272 eV. Its core levels, by atom, are:

```
       N       E                     dE             d eps       ncg     rms          rms(c)
DAV:  10    -0.790943867448E+03    0.37738E-05   -0.28021E-05 10304   0.308E-02
   1 F= -.79094387E+03 E0= -.79094375E+03  d E =-.232781E-03

the core state eigenenergies are
   1-  1s   -665.6852
   2-  1s   -665.6807
   3-  1s   -665.2062
   4-  1s   -665.2108
   5-  1s   -665.7486
   6-  1s   -665.7486
   7-  1s   -665.7470
   8-  1s   -665.7470
   9-  1s   -665.3499
  10-  1s   -665.3506
  11-  1s   -665.2062
  12-  1s   -665.2108
  13-  1s   -667.3714
  14-  1s   -667.0025
  15-  1s   -667.6005
  16-  1s   -667.6005
  17-  1s   -666.3777
  18-  1s   -665.6807
  19-  1s   -667.6049
  20-  1s   -667.3723
  21-  1s   -665.6306
  22-  1s   -665.6272
  23-  1s   -667.0028
  24-  1s   -665.6852
  25-  1s   -667.6049
  26-  1s   -666.3587
  27-  1s -53807.2631  2s  -8993.2920  2p  -7986.8643  3s  -2015.8221  3p  -1705.6474
       3d  -1307.7205  4s   -405.4614  4p   -302.4505  4d   -161.6469  4f     -7.0406
       5s    -46.8793
  28-  1s -53807.2687  2s  -8993.2976  2p  -7986.8700  3s  -2015.8278  3p  -1705.6532
       3d  -1307.7262  4s   -405.4672  4p   -302.4564  4d   -161.6529  4f     -7.0466
       5s    -46.8856
  29-  1s -53806.8655  2s  -8992.9022  2p  -7986.4738  3s  -2015.4404  3p  -1705.2658
       3d  -1307.3380  4s   -405.0924  4p   -302.0828  4d   -161.2815  4f     -6.6855
       5s    -46.5424
  30-  1s -53806.8678  2s  -8992.9044  2p  -7986.4760  3s  -2015.4426  3p  -1705.2679
       3d  -1307.3402  4s   -405.0945  4p   -302.0849  4d   -161.2836  4f     -6.6876
       5s    -46.5445
  31-  1s -53806.8834  2s  -8992.9167  2p  -7986.4887  3s  -2015.4498  3p  -1705.2752
       3d  -1307.3480  4s   -405.0936  4p   -302.0832  4d   -161.2806  4f     -6.6776
       5s    -46.5222
  32-  1s -53806.8798  2s  -8992.9132  2p  -7986.4852  3s  -2015.4463  3p  -1705.2717
       3d  -1307.3445  4s   -405.0901  4p   -302.0797  4d   -161.2771  4f     -6.6742
       5s    -46.5188
  33-  1s -80958.9050  2s -14324.9827  2p -12391.7983  3s  -3398.8766  3p  -2836.5786
       3d  -2237.8304  4s   -747.3214  4p   -561.8920  4d   -339.0014  4f    -91.2385
  34-  1s -80958.9026  2s -14324.9803  2p -12391.7959  3s  -3398.8742  3p  -2836.5762
       3d  -2237.8280  4s   -747.3190  4p   -561.8895  4d   -338.9989  4f    -91.2360
  35-  1s -80956.8146  2s -14322.8380  2p -12389.6543  3s  -3396.7425  3p  -2834.4446
       3d  -2235.6914  4s   -745.1999  4p   -559.7704  4d   -336.8788  4f    -89.1232
  36-  1s -80956.9670  2s -14323.0007  2p -12389.8171  3s  -3396.9003  3p  -2834.6023
       3d  -2235.8504  4s   -745.3504  4p   -559.9205  4d   -337.0290  4f    -89.2723
  37-  1s -80957.0941  2s -14323.1321  2p -12389.9485  3s  -3397.0294  3p  -2834.7313
       3d  -2235.9801  4s   -745.4753  4p   -560.0452  4d   -337.1534  4f    -89.3960
  38-  1s -80957.0941  2s -14323.1321  2p -12389.9485  3s  -3397.0294  3p  -2834.7313
       3d  -2235.9801  4s   -745.4753  4p   -560.0452  4d   -337.1534  4f    -89.3960
  39-  1s -80956.8154  2s -14322.8385  2p -12389.6548  3s  -3396.7428  3p  -2834.4449
       3d  -2235.6917  4s   -745.1998  4p   -559.7703  4d   -336.8787  4f    -89.1230
  40-  1s -80956.9659  2s -14322.9996  2p -12389.8160  3s  -3396.8994  3p  -2834.6014
       3d  -2235.8494  4s   -745.3496  4p   -559.9198  4d   -337.0282  4f    -89.2716
```

The ground state in LAK, on a 6×4×2 mesh, where the highest filled level is at 2.0937 and the lowest empty one at 2.2066 eV. Its core levels, by atom, are:

```
       N       E                     dE             d eps       ncg     rms          rms(c)
DAV:  10     0.603587009486E+03    0.24917E-05   -0.17878E-05  8784   0.466E-02
   1 F= 0.60358701E+03 E0= 0.60358705E+03  d E =-.816394E-04

the core state eigenenergies are
   1-  1s   -666.4748
   2-  1s   -666.4691
   3-  1s   -666.0208
   4-  1s   -666.0262
   5-  1s   -666.5455
   6-  1s   -666.5455
   7-  1s   -666.5428
   8-  1s   -666.5428
   9-  1s   -666.1638
  10-  1s   -666.1645
  11-  1s   -666.0208
  12-  1s   -666.0262
  13-  1s   -668.2122
  14-  1s   -667.8558
  15-  1s   -668.4110
  16-  1s   -668.4110
  17-  1s   -667.1324
  18-  1s   -666.4691
  19-  1s   -668.4162
  20-  1s   -668.2134
  21-  1s   -666.4428
  22-  1s   -666.4433
  23-  1s   -667.8552
  24-  1s   -666.4748
  25-  1s   -668.4162
  26-  1s   -667.1144
  27-  1s -53837.3666  2s  -9010.9091  2p  -8006.0198  3s  -2022.9557  3p  -1713.1702
       3d  -1316.5052  4s   -409.0237  4p   -305.9782  4d   -164.9593  4f     -9.0321
       5s    -47.3757
  28-  1s -53837.3726  2s  -9010.9152  2p  -8006.0258  3s  -2022.9618  3p  -1713.1763
       3d  -1316.5113  4s   -409.0299  4p   -305.9844  4d   -164.9655  4f     -9.0384
       5s    -47.3822
  29-  1s -53836.9734  2s  -9010.5251  2p  -8005.6348  3s  -2022.5815  3p  -1712.7959
       3d  -1316.1300  4s   -408.6650  4p   -305.6211  4d   -164.6048  4f     -8.6896
       5s    -47.0573
  30-  1s -53836.9747  2s  -9010.5263  2p  -8005.6361  3s  -2022.5827  3p  -1712.7971
       3d  -1316.1312  4s   -408.6661  4p   -305.6222  4d   -164.6059  4f     -8.6906
       5s    -47.0582
  31-  1s -53836.9938  2s  -9010.5416  2p  -8005.6518  3s  -2022.5922  3p  -1712.8066
       3d  -1316.1413  4s   -408.6664  4p   -305.6216  4d   -164.6039  4f     -8.6807
       5s    -47.0331
  32-  1s -53836.9897  2s  -9010.5374  2p  -8005.6477  3s  -2022.5881  3p  -1712.8025
       3d  -1316.1372  4s   -408.6623  4p   -305.6175  4d   -164.5998  4f     -8.6767
       5s    -47.0292
  33-  1s -80993.0138  2s -14346.5511  2p -12415.4493  3s  -3408.5527  3p  -2846.8018
       3d  -2249.3767  4s   -751.9470  4p   -566.4602  4d   -343.6159  4f    -95.2208
  34-  1s -80993.0115  2s -14346.5488  2p -12415.4471  3s  -3408.5504  3p  -2846.7995
       3d  -2249.3744  4s   -751.9447  4p   -566.4579  4d   -343.6135  4f    -95.2184
  35-  1s -80990.6955  2s -14344.1818  2p -12413.0808  3s  -3406.1943  3p  -2844.4437
       3d  -2247.0142  4s   -749.5985  4p   -564.1095  4d   -341.2604  4f    -92.8632
  36-  1s -80990.8282  2s -14344.3226  2p -12413.2216  3s  -3406.3342  3p  -2844.5836
       3d  -2247.1545  4s   -749.7376  4p   -564.2491  4d   -341.4005  4f    -93.0028
  37-  1s -80990.9530  2s -14344.4520  2p -12413.3509  3s  -3406.4610  3p  -2844.7103
       3d  -2247.2820  4s   -749.8605  4p   -564.3718  4d   -341.5232  4f    -93.1248
  38-  1s -80990.9530  2s -14344.4520  2p -12413.3509  3s  -3406.4610  3p  -2844.7103
       3d  -2247.2820  4s   -749.8605  4p   -564.3718  4d   -341.5232  4f    -93.1248
  39-  1s -80990.6964  2s -14344.1824  2p -12413.0814  3s  -3406.1946  3p  -2844.4440
       3d  -2247.0145  4s   -749.5984  4p   -564.1093  4d   -341.2601  4f    -92.8628
  40-  1s -80990.8265  2s -14344.3209  2p -12413.2198  3s  -3406.3326  3p  -2844.5820
       3d  -2247.1529  4s   -749.7362  4p   -564.2477  4d   -341.3992  4f    -93.0015
```

A level's depth is the highest filled level less its own energy:

| Site | Shell | Depth in r²SCAN (eV) | Depth in LAK (eV) |
| --- | --- | --- | --- |
| F1 | 1s | 667.524 | 668.568 |
| F2 | 1s | 667.520 | 668.563 |
| F3 | 1s | 667.045 | 668.115 |
| F4 | 1s | 667.050 | 668.120 |
| F5 | 1s | 667.588 | 668.639 |
| F6 | 1s | 667.586 | 668.637 |
| F7 | 1s | 667.189 | 668.258 |
| F8 | 1s | 667.190 | 668.258 |
| F9 | 1s | 669.211 | 670.306 |
| F10 | 1s | 668.842 | 669.950 |
| F11 | 1s | 669.440 | 670.505 |
| F12 | 1s | 668.217 | 669.226 |
| F13 | 1s | 669.444 | 670.510 |
| F14 | 1s | 669.212 | 670.307 |
| F15 | 1s | 667.470 | 668.537 |
| F16 | 1s | 667.466 | 668.537 |
| F17 | 1s | 668.842 | 669.949 |
| F18 | 1s | 668.198 | 669.208 |
| Dy1 | 3d | 1309.560 | 1318.599 |
| Dy2 | 3d | 1309.565 | 1318.605 |
| Dy3 | 3d | 1309.177 | 1318.224 |
| Dy4 | 3d | 1309.179 | 1318.225 |
| Dy5 | 3d | 1309.187 | 1318.235 |
| Dy6 | 3d | 1309.184 | 1318.231 |
| Au1 | 4f | 93.078 | 97.314 |
| Au2 | 4f | 93.075 | 97.312 |
| Au3 | 4f | 90.962 | 94.957 |
| Au4 | 4f | 91.112 | 95.096 |
| Au5 | 4f | 91.235 | 95.218 |
| Au6 | 4f | 90.962 | 94.956 |
| Au7 | 4f | 91.111 | 95.095 |

Its holes are made in a supercell of 80 atoms, in which a hole's images lie at least 7.9 Å away. The electron leaves the cell, whose charge a uniform background cancels.

With a gap under 0.15 eV its permittivity wasn't calculated, so the images aren't corrected for, and only its lines' spacings can be set against another crystal's.

A hole in F3's 1s shell, on a 3×3×1 mesh. The settings with the hole are below, and then the last cycles without it and with it.

```
ENCUT = 450
LREAL = Auto
NBANDS = 336
ISMEAR = 0
SIGMA = 0.03
METAGGA = R2SCAN
ICORELEVEL = 2
CLNT = 1
CLN = 1
CLL = 0
CLZ = 1
NELECT = 648.0

       N       E                     dE             d eps       ncg     rms          rms(c)
DAV:   7    -0.159274092837E+04    0.39515E-03   -0.66244E-03  4035   0.235E-01    0.117E-01
DAV:   8    -0.159274085286E+04    0.75513E-04   -0.78926E-04  3765   0.107E-01
   1 F= -.15927409E+04 E0= -.15927397E+04  d E =-.220950E-02
the core state eigenenergies are
   1-  1s   -665.7594

       N       E                     dE             d eps       ncg     rms          rms(c)
DAV:  16    -0.177253869311E+04   -0.20684E-03   -0.48414E-03  3675   0.162E-01    0.171E-01
DAV:  17    -0.177253864201E+04    0.51102E-04   -0.42186E-04  3270   0.554E-02
   1 F= -.17725386E+04 E0= -.17725371E+04  d E =-.305643E-02
```

VASP's list of core levels for the supercell without the hole has it at -665.7594 eV. So the hole adds (-1772.537) − (-1592.740) + (-665.759) + 0.000 = -845.557 eV to the level's depth.

A hole in F5's 1s shell, on a 3×3×1 mesh. The hole pulls an empty level down to the valence top or below it, and the gap, which is negative if an empty level of one spin lies under a filled one of the other, goes from 0.06 to 0.04 eV. Electrons flow into that level, and the charge may spread. The settings with the hole are below, and then the last cycles without it and with it.

```
ENCUT = 450
LREAL = Auto
NBANDS = 336
ISMEAR = 0
SIGMA = 0.03
METAGGA = R2SCAN
ICORELEVEL = 2
CLNT = 1
CLN = 1
CLL = 0
CLZ = 1
NELECT = 648.0

       N       E                     dE             d eps       ncg     rms          rms(c)
DAV:   7    -0.159273957445E+04    0.35875E-03   -0.68588E-03  3990   0.228E-01    0.116E-01
DAV:   8    -0.159273950792E+04    0.66526E-04   -0.77444E-04  3810   0.107E-01
   1 F= -.15927395E+04 E0= -.15927384E+04  d E =-.220913E-02
the core state eigenenergies are
   1-  1s   -666.2956

       N       E                     dE             d eps       ncg     rms          rms(c)
DAV:  25    -0.177172622845E+04    0.94747E-04   -0.30631E-04  2775   0.654E-02    0.637E-02
DAV:  26    -0.177172621651E+04    0.11939E-04   -0.18710E-04  1980   0.386E-02
   1 F= -.17717262E+04 E0= -.17717245E+04  d E =-.342930E-02
```

VASP's list of core levels for the supercell without the hole has it at -666.2956 eV. So the hole adds (-1771.725) − (-1592.738) + (-666.296) + 0.000 = -845.282 eV to the level's depth.

A hole in F7's 1s shell, on a 3×3×1 mesh. The hole pulls an empty level down to the valence top or below it, and the gap, which is negative if an empty level of one spin lies under a filled one of the other, goes from 0.06 to 0.04 eV. Electrons flow into that level, and the charge may spread. The settings with the hole are below, and then the last cycles without it and with it.

```
ENCUT = 450
LREAL = Auto
NBANDS = 336
ISMEAR = 0
SIGMA = 0.03
METAGGA = R2SCAN
ICORELEVEL = 2
CLNT = 1
CLN = 1
CLL = 0
CLZ = 1
NELECT = 648.0

       N       E                     dE             d eps       ncg     rms          rms(c)
DAV:   7    -0.159273945892E+04    0.29658E-03   -0.63336E-03  3150   0.218E-01    0.119E-01
DAV:   8    -0.159273939590E+04    0.63014E-04   -0.73724E-04  3075   0.105E-01
   1 F= -.15927394E+04 E0= -.15927383E+04  d E =-.221989E-02
the core state eigenenergies are
   1-  1s   -665.8976

       N       E                     dE             d eps       ncg     rms          rms(c)
DAV:  22    -0.177222934509E+04    0.53744E-04   -0.12173E-03  2925   0.101E-01    0.757E-02
DAV:  23    -0.177222934127E+04    0.38148E-05   -0.18359E-04  1800   0.374E-02
   1 F= -.17722293E+04 E0= -.17722276E+04  d E =-.341552E-02
```

VASP's list of core levels for the supercell without the hole has it at -665.8976 eV. So the hole adds (-1772.228) − (-1592.738) + (-665.898) + 0.000 = -845.387 eV to the level's depth.

A hole in F9's 1s shell, on a 3×3×1 mesh. The settings with the hole are below, and then the last cycles without it and with it.

```
ENCUT = 450
LREAL = Auto
NBANDS = 336
ISMEAR = 0
SIGMA = 0.03
METAGGA = R2SCAN
ICORELEVEL = 2
CLNT = 1
CLN = 1
CLL = 0
CLZ = 1
NELECT = 648.0

       N       E                     dE             d eps       ncg     rms          rms(c)
DAV:   7    -0.159275259287E+04    0.29970E-03   -0.57612E-03  3045   0.209E-01    0.116E-01
DAV:   8    -0.159275253014E+04    0.62731E-04   -0.66485E-04  3045   0.100E-01
   1 F= -.15927525E+04 E0= -.15927514E+04  d E =-.221971E-02
the core state eigenenergies are
   1-  1s   -667.9349

       N       E                     dE             d eps       ncg     rms          rms(c)
DAV:  16    -0.177157995606E+04    0.31967E-03   -0.20794E-03  3000   0.155E-01    0.908E-02
DAV:  17    -0.177157993380E+04    0.22264E-04   -0.46058E-04  2730   0.514E-02
   1 F= -.17715799E+04 E0= -.17715795E+04  d E =-.844713E-03
```

VASP's list of core levels for the supercell without the hole has it at -667.9349 eV. So the hole adds (-1771.580) − (-1592.751) + (-667.935) + 0.000 = -846.763 eV to the level's depth.

A hole in F10's 1s shell, on a 3×3×1 mesh. The settings with the hole are below, and then the last cycles without it and with it.

```
ENCUT = 450
LREAL = Auto
NBANDS = 336
ISMEAR = 0
SIGMA = 0.03
METAGGA = R2SCAN
ICORELEVEL = 2
CLNT = 1
CLN = 1
CLL = 0
CLZ = 1
NELECT = 648.0

       N       E                     dE             d eps       ncg     rms          rms(c)
DAV:   8    -0.159274946831E+04    0.91633E-04   -0.66559E-04  3315   0.114E-01    0.550E-02
DAV:   9    -0.159274943542E+04    0.32883E-04   -0.25272E-04  2295   0.690E-02
   1 F= -.15927494E+04 E0= -.15927483E+04  d E =-.223122E-02
the core state eigenenergies are
   1-  1s   -667.5561

       N       E                     dE             d eps       ncg     rms          rms(c)
DAV:  17    -0.177158328196E+04   -0.61442E-04   -0.91006E-04  2895   0.673E-02    0.362E-01
DAV:  18    -0.177158322900E+04    0.52961E-04   -0.38084E-05  1560   0.239E-02
   1 F= -.17715832E+04 E0= -.17715818E+04  d E =-.285355E-02
```

VASP's list of core levels for the supercell without the hole has it at -667.5561 eV. So the hole adds (-1771.582) − (-1592.748) + (-667.556) + 0.000 = -846.390 eV to the level's depth.

A hole in F13's 1s shell, on a 3×3×1 mesh. The settings with the hole are below, and then the last cycles without it and with it.

```
ENCUT = 450
LREAL = Auto
NBANDS = 336
ISMEAR = 0
SIGMA = 0.03
METAGGA = R2SCAN
ICORELEVEL = 2
CLNT = 1
CLN = 1
CLL = 0
CLZ = 1
NELECT = 648.0

       N       E                     dE             d eps       ncg     rms          rms(c)
DAV:   7    -0.159274288972E+04    0.32584E-03   -0.65426E-03  4080   0.225E-01    0.117E-01
DAV:   8    -0.159274282143E+04    0.68287E-04   -0.74006E-04  3840   0.106E-01
   1 F= -.15927428E+04 E0= -.15927417E+04  d E =-.221048E-02
the core state eigenenergies are
   1-  1s   -668.1758

       N       E                     dE             d eps       ncg     rms          rms(c)
DAV:  19    -0.177119400163E+04    0.17720E-03   -0.83400E-04  3885   0.107E-01    0.879E-02
DAV:  20    -0.177119395583E+04    0.45796E-04   -0.46698E-04  3420   0.732E-02
   1 F= -.17711940E+04 E0= -.17711925E+04  d E =-.292184E-02
```

VASP's list of core levels for the supercell without the hole has it at -668.1758 eV. So the hole adds (-1771.192) − (-1592.742) + (-668.176) + 0.000 = -846.627 eV to the level's depth.

A hole in F18's 1s shell, on a 3×3×1 mesh. The settings with the hole are below, and then the last cycles without it and with it.

```
ENCUT = 450
LREAL = Auto
NBANDS = 336
ISMEAR = 0
SIGMA = 0.03
METAGGA = R2SCAN
ICORELEVEL = 2
CLNT = 1
CLN = 1
CLL = 0
CLZ = 1
NELECT = 648.0

       N       E                     dE             d eps       ncg     rms          rms(c)
DAV:   7    -0.159273832961E+04    0.33863E-03   -0.58922E-03  3075   0.218E-01    0.116E-01
DAV:   8    -0.159273825949E+04    0.70124E-04   -0.73245E-04  3015   0.102E-01
   1 F= -.15927383E+04 E0= -.15927372E+04  d E =-.221450E-02
the core state eigenenergies are
   1-  1s   -666.9118

       N       E                     dE             d eps       ncg     rms          rms(c)
DAV:  16    -0.177200636623E+04   -0.24426E-03   -0.59097E-03  2955   0.211E-01    0.129E-01
DAV:  17    -0.177200640422E+04   -0.37995E-04   -0.71934E-04  2805   0.651E-02
   1 F= -.17720064E+04 E0= -.17720053E+04  d E =-.229127E-02
```

VASP's list of core levels for the supercell without the hole has it at -666.9118 eV. So the hole adds (-1772.005) − (-1592.737) + (-666.912) + 0.000 = -846.180 eV to the level's depth.

A hole in Dy2's 3d shell, on a 3×3×1 mesh. The settings with the hole are below, and then the last cycles without it and with it.

```
ENCUT = 450
LREAL = Auto
NBANDS = 336
ISMEAR = 0
SIGMA = 0.03
METAGGA = R2SCAN
ICORELEVEL = 2
CLNT = 2
CLN = 3
CLL = 2
CLZ = 1
NELECT = 648.0

       N       E                     dE             d eps       ncg     rms          rms(c)
DAV:   8    -0.159276896102E+04    0.12436E-03   -0.75784E-04  2960   0.113E-01    0.629E-02
DAV:   9    -0.159276893292E+04    0.28108E-04   -0.46701E-04  2440   0.770E-02
   1 F= -.15927689E+04 E0= -.15927678E+04  d E =-.220712E-02
the core state eigenenergies are
  53-  1s -53807.5402  2s  -8993.5695  2p  -7987.1418  3s  -2016.1003  3p  -1705.9256
       3d  -1307.9986  4s   -405.7407  4p   -302.7299  4d   -161.9265  4f     -7.3210
       5s    -47.1615

       N       E                     dE             d eps       ncg     rms          rms(c)
DAV:  18    -0.158459796831E+04    0.27434E-03   -0.10148E-03  2808   0.163E-01    0.685E-02
DAV:  19    -0.158459799432E+04   -0.26006E-04   -0.70471E-04  2792   0.765E-02
   1 F= -.15845980E+04 E0= -.15845966E+04  d E =-.287772E-02
```

VASP's list of core levels for the supercell without the hole has it at -1307.9986 eV. So the hole adds (-1584.597) − (-1592.768) + (-1307.999) + 0.000 = -1299.827 eV to the level's depth.

A hole in Dy3's 3d shell, on a 3×3×1 mesh. The hole pulls an empty level down to the valence top or below it, and the gap, which is negative if an empty level of one spin lies under a filled one of the other, goes from 0.06 to 0.04 eV. Electrons flow into that level, and the charge may spread. The settings with the hole are below, and then the last cycles without it and with it.

```
ENCUT = 450
LREAL = Auto
NBANDS = 336
ISMEAR = 0
SIGMA = 0.03
METAGGA = R2SCAN
ICORELEVEL = 2
CLNT = 2
CLN = 3
CLL = 2
CLZ = 1
NELECT = 648.0

       N       E                     dE             d eps       ncg     rms          rms(c)
DAV:   8    -0.159276896101E+04    0.12495E-03   -0.74322E-04  2952   0.112E-01    0.626E-02
DAV:   9    -0.159276893286E+04    0.28141E-04   -0.46070E-04  2424   0.767E-02
   1 F= -.15927689E+04 E0= -.15927678E+04  d E =-.220696E-02
the core state eigenenergies are
  53-  1s -53807.1365  2s  -8993.1733  2p  -7986.7448  3s  -2015.7118  3p  -1705.5372
       3d  -1307.6094  4s   -405.3643  4p   -302.3548  4d   -161.5535  4f     -6.9580
       5s    -46.8157

       N       E                     dE             d eps       ncg     rms          rms(c)
DAV:  19    -0.158481204499E+04    0.97492E-04   -0.42478E-04  2376   0.897E-02    0.100E-01
DAV:  20    -0.158481198712E+04    0.57876E-04   -0.65722E-04  2560   0.675E-02
   1 F= -.15848120E+04 E0= -.15848102E+04  d E =-.351709E-02
```

VASP's list of core levels for the supercell without the hole has it at -1307.6094 eV. So the hole adds (-1584.810) − (-1592.768) + (-1307.609) + 0.000 = -1299.652 eV to the level's depth.

A hole in Au1's 4f shell, on a 3×3×1 mesh. The hole pulls an empty level down to the valence top or below it, and the gap, which is negative if an empty level of one spin lies under a filled one of the other, goes from 0.05 to 0.07 eV. Electrons flow into that level, and the charge may spread. The settings with the hole are below, and then the last cycles without it and with it.

```
ENCUT = 450
LREAL = Auto
NBANDS = 340
ISMEAR = 0
SIGMA = 0.03
NELECT = 656.0
METAGGA = R2SCAN
ICORELEVEL = 2
CLNT = 3
CLN = 4
CLL = 3
CLZ = 1

       N       E                     dE             d eps       ncg     rms          rms(c)
DAV:  25    -0.159210484358E+04    0.13200E-03   -0.90769E-04  3344   0.107E-01    0.725E-01
DAV:  26    -0.159210486310E+04   -0.19527E-04   -0.13287E-04  1640   0.351E-02
   1 F= -.15921049E+04 E0= -.15921036E+04  d E =-.252745E-02
the core state eigenenergies are
  65-  1s -80959.3120  2s -14325.3908  2p -12392.2067  3s  -3399.2803  3p  -2836.9822
       3d  -2238.2348  4s   -747.7178  4p   -562.2877  4d   -339.3964  4f    -91.6320

       N       E                     dE             d eps       ncg     rms          rms(c)
DAV:  32    -0.195816974239E+04   -0.12569E-03   -0.99409E-04  3032   0.848E-02    0.169E+00
DAV:  33    -0.195816968996E+04    0.52425E-04   -0.69863E-05  1408   0.438E-02
   1 F= -.19581697E+04 E0= -.19581662E+04  d E =-.700074E-02
```

VASP's list of core levels for the supercell without the hole has it at -91.6320 eV. So the hole adds (-1958.166) − (-1592.104) + (-91.632) + 0.000 = -457.695 eV to the level's depth.

A hole in Au2's 4f shell, on a 3×3×1 mesh. The hole pulls an empty level down to the valence top or below it, and the gap, which is negative if an empty level of one spin lies under a filled one of the other, goes from 0.06 to 0.07 eV. Electrons flow into that level, and the charge may spread. The settings with the hole are below, and then the last cycles without it and with it.

```
ENCUT = 450
LREAL = Auto
NBANDS = 340
ISMEAR = 0
SIGMA = 0.03
NELECT = 656.0
METAGGA = R2SCAN
ICORELEVEL = 2
CLNT = 3
CLN = 4
CLL = 3
CLZ = 1

       N       E                     dE             d eps       ncg     rms          rms(c)
DAV:  24    -0.159210429020E+04    0.15312E-03   -0.92454E-05  1512   0.729E-02    0.276E-01
DAV:  25    -0.159210426906E+04    0.21147E-04   -0.22373E-04  1896   0.531E-02
   1 F= -.15921043E+04 E0= -.15921033E+04  d E =-.203629E-02
the core state eigenenergies are
  65-  1s -80959.1980  2s -14325.2767  2p -12392.0924  3s  -3399.1695  3p  -2836.8715
       3d  -2238.1235  4s   -747.6122  4p   -562.1826  4d   -339.2918  4f    -91.5283

       N       E                     dE             d eps       ncg     rms          rms(c)
DAV:  26    -0.195817051979E+04    0.19531E-03   -0.36203E-04  2484   0.115E-01    0.184E-01
DAV:  27    -0.195817047046E+04    0.49329E-04   -0.35766E-04  2480   0.809E-02
   1 F= -.19581705E+04 E0= -.19581671E+04  d E =-.676385E-02
```

VASP's list of core levels for the supercell without the hole has it at -91.5283 eV. So the hole adds (-1958.167) − (-1592.103) + (-91.528) + 0.000 = -457.592 eV to the level's depth.

A hole in Au4's 4f shell, on a 3×3×1 mesh. The hole pulls an empty level down to the valence top or below it, and the gap, which is negative if an empty level of one spin lies under a filled one of the other, goes from 0.06 to 0.05 eV. Electrons flow into that level, and the charge may spread. The settings with the hole are below, and then the last cycles without it and with it.

```
ENCUT = 450
LREAL = Auto
NBANDS = 340
ISMEAR = 0
SIGMA = 0.03
NELECT = 656.0
METAGGA = R2SCAN
ICORELEVEL = 2
CLNT = 3
CLN = 4
CLL = 3
CLZ = 1

       N       E                     dE             d eps       ncg     rms          rms(c)
DAV:   8    -0.159206118434E+04    0.84094E-04   -0.23438E-04  1940   0.123E-01    0.558E-02
DAV:   9    -0.159206119374E+04   -0.94016E-05   -0.49053E-04  2824   0.777E-02
   1 F= -.15920612E+04 E0= -.15920602E+04  d E =-.196183E-02
the core state eigenenergies are
  65-  1s -80957.3027  2s -14323.3389  2p -12390.1555  3s  -3397.2350  3p  -2834.9370
       3d  -2236.1858  4s   -745.6794  4p   -560.2491  4d   -337.3571  4f    -89.5992

       N       E                     dE             d eps       ncg     rms          rms(c)
DAV:  14    -0.195962536979E+04    0.19379E-03   -0.19522E-03  3376   0.165E-01    0.966E-02
DAV:  15    -0.195962529946E+04    0.70328E-04   -0.44029E-04  2304   0.721E-02
   1 F= -.19596253E+04 E0= -.19596234E+04  d E =-.385063E-02
```

VASP's list of core levels for the supercell without the hole has it at -89.5992 eV. So the hole adds (-1959.623) − (-1592.060) + (-89.599) + 0.000 = -457.162 eV to the level's depth.

A hole in Au5's 4f shell, on a 3×3×1 mesh. The hole pulls an empty level down to the valence top or below it, and the gap, which is negative if an empty level of one spin lies under a filled one of the other, goes from 0.06 to 0.04 eV. Electrons flow into that level, and the charge may spread. The settings with the hole are below, and then the last cycles without it and with it.

```
ENCUT = 450
LREAL = Auto
NBANDS = 340
ISMEAR = 0
SIGMA = 0.03
NELECT = 656.0
METAGGA = R2SCAN
ICORELEVEL = 2
CLNT = 3
CLN = 4
CLL = 3
CLZ = 1

       N       E                     dE             d eps       ncg     rms          rms(c)
DAV:   7    -0.159205940092E+04   -0.39417E-04   -0.56326E-03  4680   0.226E-01    0.101E-01
DAV:   8    -0.159205934185E+04    0.59062E-04   -0.34710E-04  2704   0.917E-02
   1 F= -.15920593E+04 E0= -.15920584E+04  d E =-.190420E-02
the core state eigenenergies are
  65-  1s -80957.4345  2s -14323.4727  2p -12390.2893  3s  -3397.3667  3p  -2835.0686
       3d  -2236.3179  4s   -745.8072  4p   -560.3765  4d   -337.4842  4f    -89.7255

       N       E                     dE             d eps       ncg     rms          rms(c)
DAV:  14    -0.195955888254E+04   -0.38273E-04   -0.90094E-04  3944   0.897E-02    0.109E-01
DAV:  15    -0.195955891187E+04   -0.29333E-04   -0.11323E-04  1792   0.474E-02
   1 F= -.19595589E+04 E0= -.19595556E+04  d E =-.654314E-02
```

VASP's list of core levels for the supercell without the hole has it at -89.7255 eV. So the hole adds (-1959.556) − (-1592.058) + (-89.725) + 0.000 = -457.223 eV to the level's depth.

A hole in Au6's 4f shell, on a 3×3×1 mesh. The hole pulls an empty level down to the valence top or below it, and the gap, which is negative if an empty level of one spin lies under a filled one of the other, goes from 0.06 to 0.05 eV. Electrons flow into that level, and the charge may spread. The settings with the hole are below, and then the last cycles without it and with it.

```
ENCUT = 450
LREAL = Auto
NBANDS = 340
ISMEAR = 0
SIGMA = 0.03
NELECT = 656.0
METAGGA = R2SCAN
ICORELEVEL = 2
CLNT = 3
CLN = 4
CLL = 3
CLZ = 1

       N       E                     dE             d eps       ncg     rms          rms(c)
DAV:   8    -0.159206516624E+04   -0.13113E-03   -0.98979E-04  2992   0.840E-02    0.569E-02
DAV:   9    -0.159206513892E+04    0.27321E-04   -0.54904E-05  1408   0.509E-02
   1 F= -.15920651E+04 E0= -.15920641E+04  d E =-.211412E-02
the core state eigenenergies are
  65-  1s -80957.1105  2s -14323.1330  2p -12389.9494  3s  -3397.0356  3p  -2834.7376
       3d  -2235.9847  4s   -745.4896  4p   -560.0597  4d   -337.1677  4f    -89.4112

       N       E                     dE             d eps       ncg     rms          rms(c)
DAV:  19    -0.196000105292E+04    0.18722E-03   -0.36600E-04  2288   0.133E-01    0.452E-02
DAV:  20    -0.196000102624E+04    0.26676E-04   -0.53709E-04  2696   0.873E-02
   1 F= -.19600010E+04 E0= -.19599986E+04  d E =-.487852E-02
```

VASP's list of core levels for the supercell without the hole has it at -89.4112 eV. So the hole adds (-1959.999) − (-1592.064) + (-89.411) + 0.000 = -457.346 eV to the level's depth.

| Site | Depth (eV) | Hole taken from | What it adds (eV) | Sum (eV) |
| --- | --- | --- | --- | --- |
| F1 | 667.524 | F5 | -845.282 | -177.757 |
| F2 | 667.520 | F5 | -845.282 | -177.762 |
| F3 | 667.045 | F3 | -845.557 | -178.511 |
| F4 | 667.050 | F3 | -845.557 | -178.507 |
| F5 | 667.588 | F5 | -845.282 | -177.694 |
| F6 | 667.586 | F5 | -845.282 | -177.695 |
| F7 | 667.189 | F7 | -845.387 | -178.198 |
| F8 | 667.190 | F7 | -845.387 | -178.197 |
| F9 | 669.211 | F9 | -846.763 | -177.552 |
| F10 | 668.842 | F10 | -846.390 | -177.548 |
| F11 | 669.440 | F13 | -846.627 | -177.187 |
| F12 | 668.217 | F18 | -846.180 | -177.963 |
| F13 | 669.444 | F13 | -846.627 | -177.182 |
| F14 | 669.212 | F9 | -846.763 | -177.551 |
| F15 | 667.470 | F5 | -845.282 | -177.812 |
| F16 | 667.466 | F5 | -845.282 | -177.815 |
| F17 | 668.842 | F10 | -846.390 | -177.548 |
| F18 | 668.198 | F18 | -846.180 | -177.982 |
| Dy1 | 1309.560 | Dy2 | -1299.827 | 9.732 |
| Dy2 | 1309.565 | Dy2 | -1299.827 | 9.738 |
| Dy3 | 1309.177 | Dy3 | -1299.652 | 9.525 |
| Dy4 | 1309.179 | Dy3 | -1299.652 | 9.528 |
| Dy5 | 1309.187 | Dy3 | -1299.652 | 9.535 |
| Dy6 | 1309.184 | Dy3 | -1299.652 | 9.532 |
| Au1 | 93.078 | Au1 | -457.695 | -364.617 |
| Au2 | 93.075 | Au2 | -457.592 | -364.517 |
| Au3 | 90.962 | Au6 | -457.346 | -366.383 |
| Au4 | 91.112 | Au4 | -457.162 | -366.051 |
| Au5 | 91.235 | Au5 | -457.223 | -365.988 |
| Au6 | 90.962 | Au6 | -457.346 | -366.384 |
| Au7 | 91.111 | Au4 | -457.162 | -366.052 |

### Dy2Au5F21, a competing phase

Within 0.02 Å its space group is P-1, and its cell of 56 atoms has these vectors in Å, which fix x, y and z: a₁ = (7.7426, 0.0750, 0.0618); a₂ = (0.4791, 8.8886, 0.0005); a₃ = (0.6200, 0.1686, 11.7189). Each atom's number in VASP's tables for this cell (a supercell has its own), its site and its fractional coordinates are:

```
  1 F1    0.00102 0.14752 0.42412
  2 F1    0.99898 0.85248 0.57588
  3 F2    0.09864 0.72450 0.07189
  4 F2    0.90136 0.27550 0.92811
  5 F3    0.35016 0.20554 0.34959
  6 F3    0.64984 0.79446 0.65040
  7 F4    0.08919 0.12081 0.18924
  8 F4    0.91081 0.87919 0.81076
  9 F5    0.68662 0.26595 0.35616
 10 F5    0.31338 0.73405 0.64384
 11 F6    0.06630 0.72040 0.36784
 12 F6    0.93370 0.27960 0.63216
 13 F7    0.10179 0.38607 0.30921
 14 F7    0.89821 0.61393 0.69079
 15 F8    0.21283 0.39962 0.88827
 16 F8    0.78717 0.60039 0.11173
 17 F9    0.34180 0.50625 0.44042
 18 F9    0.65820 0.49375 0.55958
 19 F10   0.72339 0.28688 0.12984
 20 F10   0.27661 0.71312 0.87016
 21 F11   0.07989 0.40143 0.08748
 22 F11   0.92011 0.59857 0.91252
 23 F12   0.21159 0.41865 0.66629
 24 F12   0.78841 0.58135 0.33371
 25 F13   0.45257 0.25929 0.56234
 26 F13   0.54743 0.74071 0.43766
 27 F14   0.14338 0.11107 0.80894
 28 F14   0.85662 0.88893 0.19106
 29 F15   0.35642 0.58945 0.18225
 30 F15   0.64358 0.41055 0.81775
 31 F16   0.32744 0.96242 0.00925
 32 F16   0.67256 0.03758 0.99075
 33 F17   0.71075 0.07225 0.64208
 34 F17   0.28925 0.92775 0.35792
 35 F18   0.21374 0.07642 0.58829
 36 F18   0.78626 0.92358 0.41171
 37 F19   0.56892 0.81967 0.12445
 38 F19   0.43108 0.18033 0.87555
 39 F20   0.38661 0.23837 0.10653
 40 F20   0.61339 0.76163 0.89347
 41 F21   0.00000 0.00000 0.00000
 42 F22   0.00000 0.50000 0.50000
 43 Dy1   0.18314 0.31059 0.49434
 44 Dy1   0.81686 0.68941 0.50566
 45 Dy2   0.16763 0.18285 0.99572
 46 Dy2   0.83237 0.81715 0.00428
 47 Au1   0.93808 0.02186 0.30145
 48 Au1   0.06192 0.97814 0.69855
 49 Au2   0.05904 0.50790 0.78700
 50 Au2   0.94096 0.49210 0.21300
 51 Au3   0.53353 0.25108 0.23607
 52 Au3   0.46647 0.74892 0.76393
 53 Au4   0.30901 0.72180 0.40312
 54 Au4   0.69099 0.27820 0.59688
 55 Au5   0.33556 0.77327 0.09618
 56 Au5   0.66444 0.22673 0.90382
```

| Site | Atoms in the cell | Neighbours (within 1.2 times either atom's nearest, as they are or scaled by covalent radii, with no atom but hydrogen between; a cation among anions lists only those) |
| --- | --- | --- |
| F1 | 2 | 1 Au at 1.94 Å; 1 Dy at 2.28 Å |
| F2 | 2 | 1 Au at 1.95 Å; 1 Dy at 2.35 Å |
| F3 | 2 | 1 Au at 1.94 Å; 1 Dy at 2.25 Å |
| F4 | 2 | 1 Au at 1.94 Å; 1 Dy at 2.38 Å |
| F5 | 2 | 1 Au at 1.91 Å |
| F6 | 2 | 1 Au at 1.95 Å; 1 Dy at 2.47 Å; 1 F at 2.54 Å |
| F7 | 2 | 1 Au at 1.92 Å; 1 Dy at 2.37 Å; 1 F at 2.53 Å |
| F8 | 2 | 1 Au at 1.94 Å; 1 Dy at 2.32 Å |
| F9 | 2 | 1 Au at 1.96 Å; 1 Dy at 2.25 Å |
| F10 | 2 | 1 Au at 1.91 Å |
| F11 | 2 | 1 Au at 1.93 Å; 1 Dy at 2.29 Å |
| F12 | 2 | 1 Au at 1.94 Å; 1 Dy at 2.28 Å |
| F13 | 2 | 1 Au at 1.93 Å; 1 Dy at 2.30 Å |
| F14 | 2 | 1 Au at 1.93 Å; 1 Dy at 2.32 Å |
| F15 | 2 | 1 Au at 1.91 Å |
| F16 | 2 | 1 Au at 1.95 Å; 1 Dy at 2.26 Å; 1 F at 2.54 Å |
| F17 | 2 | 1 Au at 1.90 Å |
| F18 | 2 | 1 Au at 1.93 Å; 1 Dy at 2.35 Å |
| F19 | 2 | 1 Au at 1.93 Å; 1 Dy at 2.41 Å |
| F20 | 2 | 1 Au at 1.96 Å; 1 Dy at 2.28 Å |
| F21 | 1 | 2 Dy at 2.14 Å; 2 F at 2.54 Å |
| F22 | 1 | 2 Dy at 2.13 Å; 4 F at 2.53 Å |
| Dy1 | 2 | 9 F at 2.13–2.47 Å |
| Dy2 | 2 | 9 F at 2.14–2.41 Å |
| Au1 | 2 | 4 F at 1.93–1.94 Å |
| Au2 | 2 | 4 F at 1.92–1.94 Å |
| Au3 | 2 | 4 F at 1.91–1.96 Å |
| Au4 | 2 | 4 F at 1.90–1.96 Å |
| Au5 | 2 | 4 F at 1.91–1.95 Å |

The ground state in r²SCAN, on a 3×3×2 mesh, where the highest filled level is at -0.6765 and the lowest empty one at 1.6397 eV. Its core levels, by atom, are:

```
       N       E                     dE             d eps       ncg     rms          rms(c)
DAV:  10    -0.875849880248E+03   -0.85201E-05   -0.50205E-06  4320   0.180E-02
   1 F= -.87584988E+03 E0= -.87584988E+03  d E =-.502576E-16

the core state eigenenergies are
   1-  1s   -668.9724
   2-  1s   -668.9724
   3-  1s   -668.7053
   4-  1s   -668.7053
   5-  1s   -668.6577
   6-  1s   -668.6577
   7-  1s   -668.8034
   8-  1s   -668.8034
   9-  1s   -668.4752
  10-  1s   -668.4752
  11-  1s   -668.8217
  12-  1s   -668.8217
  13-  1s   -668.5210
  14-  1s   -668.5210
  15-  1s   -668.6787
  16-  1s   -668.6787
  17-  1s   -668.5460
  18-  1s   -668.5460
  19-  1s   -668.4756
  20-  1s   -668.4756
  21-  1s   -668.7131
  22-  1s   -668.7131
  23-  1s   -668.7950
  24-  1s   -668.7950
  25-  1s   -668.5440
  26-  1s   -668.5440
  27-  1s   -668.9720
  28-  1s   -668.9720
  29-  1s   -668.2185
  30-  1s   -668.2185
  31-  1s   -668.6117
  32-  1s   -668.6117
  33-  1s   -668.2001
  34-  1s   -668.2001
  35-  1s   -668.9185
  36-  1s   -668.9185
  37-  1s   -668.6671
  38-  1s   -668.6671
  39-  1s   -668.7087
  40-  1s   -668.7087
  41-  1s   -667.4294
  42-  1s   -667.4752
  43-  1s -53809.4918  2s  -8995.5223  2p  -7989.0947  3s  -2018.0501  3p  -1707.8755
       3d  -1309.9490  4s   -407.6854  4p   -304.6742  4d   -163.8703  4f     -9.2606
       5s    -49.0916
  44-  1s -53809.4918  2s  -8995.5223  2p  -7989.0947  3s  -2018.0501  3p  -1707.8755
       3d  -1309.9490  4s   -407.6854  4p   -304.6742  4d   -163.8703  4f     -9.2606
       5s    -49.0916
  45-  1s -53809.6971  2s  -8995.7233  2p  -7989.2962  3s  -2018.2438  3p  -1708.0692
       3d  -1310.1436  4s   -407.8672  4p   -304.8549  4d   -164.0493  4f     -9.4294
       5s    -49.2429
  46-  1s -53809.6971  2s  -8995.7233  2p  -7989.2962  3s  -2018.2438  3p  -1708.0692
       3d  -1310.1436  4s   -407.8672  4p   -304.8549  4d   -164.0493  4f     -9.4294
       5s    -49.2429
  47-  1s -80960.7136  2s -14326.7953  2p -12393.6110  3s  -3400.6863  3p  -2838.3883
       3d  -2239.6407  4s   -749.1272  4p   -563.6974  4d   -340.8067  4f    -93.0427
  48-  1s -80960.7136  2s -14326.7953  2p -12393.6110  3s  -3400.6863  3p  -2838.3883
       3d  -2239.6407  4s   -749.1272  4p   -563.6974  4d   -340.8067  4f    -93.0427
  49-  1s -80960.4224  2s -14326.5063  2p -12393.3219  3s  -3400.3995  3p  -2838.1015
       3d  -2239.3537  4s   -748.8443  4p   -563.4150  4d   -340.5248  4f    -92.7615
  50-  1s -80960.4224  2s -14326.5063  2p -12393.3219  3s  -3400.3995  3p  -2838.1015
       3d  -2239.3537  4s   -748.8443  4p   -563.4150  4d   -340.5248  4f    -92.7615
  51-  1s -80960.4748  2s -14326.5624  2p -12393.3781  3s  -3400.4525  3p  -2838.1545
       3d  -2239.4073  4s   -748.8930  4p   -563.4635  4d   -340.5731  4f    -92.8092
  52-  1s -80960.4748  2s -14326.5624  2p -12393.3781  3s  -3400.4525  3p  -2838.1545
       3d  -2239.4073  4s   -748.8930  4p   -563.4635  4d   -340.5731  4f    -92.8092
  53-  1s -80960.3059  2s -14326.3896  2p -12393.2053  3s  -3400.2820  3p  -2837.9839
       3d  -2239.2363  4s   -748.7252  4p   -563.2958  4d   -340.4054  4f    -92.6420
  54-  1s -80960.3059  2s -14326.3896  2p -12393.2053  3s  -3400.2820  3p  -2837.9839
       3d  -2239.2363  4s   -748.7252  4p   -563.2958  4d   -340.4054  4f    -92.6420
  55-  1s -80960.4201  2s -14326.5053  2p -12393.3211  3s  -3400.3957  3p  -2838.0976
       3d  -2239.3503  4s   -748.8360  4p   -563.4064  4d   -340.5159  4f    -92.7520
  56-  1s -80960.4201  2s -14326.5053  2p -12393.3211  3s  -3400.3957  3p  -2838.0976
       3d  -2239.3503  4s   -748.8360  4p   -563.4064  4d   -340.5159  4f    -92.7520
```

The ground state in LAK, on a 3×3×2 mesh, where the highest filled level is at -0.6914 and the lowest empty one at 1.7880 eV. Its core levels, by atom, are:

```
       N       E                     dE             d eps       ncg     rms          rms(c)
DAV:   9     0.589167049774E+03    0.13273E-05   -0.11378E-05  4552   0.273E-02
   1 F= 0.58916705E+03 E0= 0.58916705E+03  d E =-.762271E-77

the core state eigenenergies are
   1-  1s   -669.8559
   2-  1s   -669.8559
   3-  1s   -669.5953
   4-  1s   -669.5953
   5-  1s   -669.5498
   6-  1s   -669.5498
   7-  1s   -669.7017
   8-  1s   -669.7017
   9-  1s   -669.4129
  10-  1s   -669.4129
  11-  1s   -669.6981
  12-  1s   -669.6981
  13-  1s   -669.4028
  14-  1s   -669.4028
  15-  1s   -669.5341
  16-  1s   -669.5341
  17-  1s   -669.4277
  18-  1s   -669.4277
  19-  1s   -669.4073
  20-  1s   -669.4073
  21-  1s   -669.5837
  22-  1s   -669.5837
  23-  1s   -669.6577
  24-  1s   -669.6577
  25-  1s   -669.4189
  26-  1s   -669.4189
  27-  1s   -669.8604
  28-  1s   -669.8604
  29-  1s   -669.1504
  30-  1s   -669.1504
  31-  1s   -669.5058
  32-  1s   -669.5058
  33-  1s   -669.1276
  34-  1s   -669.1276
  35-  1s   -669.7991
  36-  1s   -669.7991
  37-  1s   -669.5494
  38-  1s   -669.5494
  39-  1s   -669.6101
  40-  1s   -669.6101
  41-  1s   -668.3296
  42-  1s   -668.3653
  43-  1s -53839.6363  2s  -9013.1818  2p  -8008.2924  3s  -2025.2278  3p  -1715.4422
       3d  -1318.7775  4s   -411.2946  4p   -308.2491  4d   -167.2304  4f    -11.3012
       5s    -49.6409
  44-  1s -53839.6364  2s  -9013.1818  2p  -8008.2924  3s  -2025.2278  3p  -1715.4423
       3d  -1318.7776  4s   -411.2946  4p   -308.2492  4d   -167.2304  4f    -11.3012
       5s    -49.6409
  45-  1s -53839.8362  2s  -9013.3776  2p  -8008.4887  3s  -2025.4167  3p  -1715.6312
       3d  -1318.9673  4s   -411.4725  4p   -308.4260  4d   -167.4055  4f    -11.4660
       5s    -49.7876
  46-  1s -53839.8362  2s  -9013.3776  2p  -8008.4887  3s  -2025.4167  3p  -1715.6312
       3d  -1318.9674  4s   -411.4725  4p   -308.4260  4d   -167.4055  4f    -11.4660
       5s    -49.7877
  47-  1s -80994.8692  2s -14348.4107  2p -12417.3090  3s  -3410.4086  3p  -2848.6576
       3d  -2251.2333  4s   -753.7979  4p   -568.3110  4d   -345.4667  4f    -97.0710
  48-  1s -80994.8692  2s -14348.4107  2p -12417.3090  3s  -3410.4086  3p  -2848.6576
       3d  -2251.2333  4s   -753.7979  4p   -568.3110  4d   -345.4667  4f    -97.0710
  49-  1s -80994.5587  2s -14348.1025  2p -12417.0007  3s  -3410.1027  3p  -2848.3517
       3d  -2250.9272  4s   -753.4961  4p   -568.0097  4d   -345.1659  4f    -96.7708
  50-  1s -80994.5587  2s -14348.1025  2p -12417.0007  3s  -3410.1027  3p  -2848.3517
       3d  -2250.9272  4s   -753.4961  4p   -568.0097  4d   -345.1659  4f    -96.7708
  51-  1s -80994.6670  2s -14348.2149  2p -12417.1132  3s  -3410.2107  3p  -2848.4596
       3d  -2251.0359  4s   -753.5979  4p   -568.1111  4d   -345.2672  4f    -96.8706
  52-  1s -80994.6670  2s -14348.2149  2p -12417.1132  3s  -3410.2107  3p  -2848.4596
       3d  -2251.0359  4s   -753.5979  4p   -568.1111  4d   -345.2672  4f    -96.8706
  53-  1s -80994.4580  2s -14348.0014  2p -12416.8996  3s  -3410.0004  3p  -2848.2495
       3d  -2250.8251  4s   -753.3920  4p   -567.9053  4d   -345.0614  4f    -96.6657
  54-  1s -80994.4580  2s -14348.0014  2p -12416.8996  3s  -3410.0004  3p  -2848.2495
       3d  -2250.8251  4s   -753.3920  4p   -567.9053  4d   -345.0614  4f    -96.6657
  55-  1s -80994.5879  2s -14348.1331  2p -12417.0314  3s  -3410.1299  3p  -2848.3789
       3d  -2250.9549  4s   -753.5182  4p   -568.0314  4d   -345.1873  4f    -96.7911
  56-  1s -80994.5879  2s -14348.1331  2p -12417.0314  3s  -3410.1299  3p  -2848.3789
       3d  -2250.9549  4s   -753.5182  4p   -568.0314  4d   -345.1873  4f    -96.7911
```

A level's depth is the highest filled level less its own energy:

| Site | Shell | Depth in r²SCAN (eV) | Depth in LAK (eV) |
| --- | --- | --- | --- |
| F1 | 1s | 668.296 | 669.164 |
| F2 | 1s | 668.029 | 668.904 |
| F3 | 1s | 667.981 | 668.858 |
| F4 | 1s | 668.127 | 669.010 |
| F5 | 1s | 667.799 | 668.721 |
| F6 | 1s | 668.145 | 669.007 |
| F7 | 1s | 667.844 | 668.711 |
| F8 | 1s | 668.002 | 668.843 |
| F9 | 1s | 667.870 | 668.736 |
| F10 | 1s | 667.799 | 668.716 |
| F11 | 1s | 668.037 | 668.892 |
| F12 | 1s | 668.118 | 668.966 |
| F13 | 1s | 667.867 | 668.727 |
| F14 | 1s | 668.295 | 669.169 |
| F15 | 1s | 667.542 | 668.459 |
| F16 | 1s | 667.935 | 668.814 |
| F17 | 1s | 667.524 | 668.436 |
| F18 | 1s | 668.242 | 669.108 |
| F19 | 1s | 667.991 | 668.858 |
| F20 | 1s | 668.032 | 668.919 |
| F21 | 1s | 666.753 | 667.638 |
| F22 | 1s | 666.799 | 667.674 |
| Dy1 | 3d | 1309.273 | 1318.086 |
| Dy2 | 3d | 1309.467 | 1318.276 |
| Au1 | 4f | 92.366 | 96.380 |
| Au2 | 4f | 92.085 | 96.079 |
| Au3 | 4f | 92.133 | 96.179 |
| Au4 | 4f | 91.965 | 95.974 |
| Au5 | 4f | 92.075 | 96.100 |

Its holes are made in a supercell of 112 atoms, in which a hole's images lie at least 11.4 Å away. The electron leaves the cell, whose charge a uniform background cancels.

The charge's images are screened by the electrons' permittivity, which r²SCAN gives, for independent particles and at zero frequency, as:

```
  frequency dependent      REAL DIELECTRIC FUNCTION (independent particle, no local field effects) density-density
     E(ev)        X           Y           Z          XY          YZ          ZX
  --------------------------------------------------------------------------------------------------------------
    0.000000    3.272179    3.060999    3.164077    0.064104   -0.141324    0.059503
```

With it, Ewald's sum for a point charge in this supercell gives 0.557 eV, which the images have taken off the hole's energy and is added back.

A hole in F1's 1s shell, on a 2×2×2 mesh. The settings with the hole are below, and then the last cycles without it and with it.

```
ENCUT = 450
LREAL = Auto
NBANDS = 457
ISMEAR = 0
SIGMA = 0.03
METAGGA = R2SCAN
ICORELEVEL = 2
CLNT = 1
CLN = 1
CLL = 0
CLZ = 1
NELECT = 880.0

       N       E                     dE             d eps       ncg     rms          rms(c)
DAV:   7    -0.176393141611E+04   -0.21958E-04   -0.39091E-03  8250   0.163E-01    0.110E-01
DAV:   8    -0.176393145271E+04   -0.36600E-04   -0.39952E-04  5910   0.634E-02
   1 F= -.17639315E+04 E0= -.17639315E+04  d E =-.121339E-10
the core state eigenenergies are
   1-  1s   -669.6041

       N       E                     dE             d eps       ncg     rms          rms(c)
DAV:  14    -0.194048875748E+04    0.11496E-02   -0.32682E-03  8520   0.199E-01    0.175E-01
DAV:  15    -0.194048867363E+04    0.83852E-04   -0.93753E-04  7860   0.869E-02
   1 F= -.19404887E+04 E0= -.19404887E+04  d E =-.721231E-09
```

VASP's list of core levels for the supercell without the hole has it at -669.6041 eV. So the hole adds (-1940.489) − (-1763.931) + (-669.604) + 0.557 = -845.604 eV to the level's depth.

A hole in F17's 1s shell, on a 2×2×2 mesh. The settings with the hole are below, and then the last cycles without it and with it.

```
ENCUT = 450
LREAL = Auto
NBANDS = 457
ISMEAR = 0
SIGMA = 0.03
METAGGA = R2SCAN
ICORELEVEL = 2
CLNT = 1
CLN = 1
CLL = 0
CLZ = 1
NELECT = 880.0

       N       E                     dE             d eps       ncg     rms          rms(c)
DAV:   7    -0.176394762597E+04   -0.82626E-04   -0.39840E-03  7830   0.161E-01    0.110E-01
DAV:   8    -0.176394766401E+04   -0.38048E-04   -0.41215E-04  5940   0.628E-02
   1 F= -.17639477E+04 E0= -.17639477E+04  d E =-.144866E-15
the core state eigenenergies are
   1-  1s   -668.8329

       N       E                     dE             d eps       ncg     rms          rms(c)
DAV:  24    -0.194151412265E+04   -0.15685E-03   -0.22189E-03  7785   0.859E-02    0.168E-01
DAV:  25    -0.194151412106E+04    0.15905E-05   -0.86559E-05  4080   0.235E-02
   1 F= -.19415141E+04 E0= -.19415141E+04  d E =-.187995E-04
```

VASP's list of core levels for the supercell without the hole has it at -668.8329 eV. So the hole adds (-1941.514) − (-1763.948) + (-668.833) + 0.557 = -845.842 eV to the level's depth.

A hole in F19's 1s shell, on a 2×2×2 mesh. The settings with the hole are below, and then the last cycles without it and with it.

```
ENCUT = 450
LREAL = Auto
NBANDS = 457
ISMEAR = 0
SIGMA = 0.03
METAGGA = R2SCAN
ICORELEVEL = 2
CLNT = 1
CLN = 1
CLL = 0
CLZ = 1
NELECT = 880.0

       N       E                     dE             d eps       ncg     rms          rms(c)
DAV:   7    -0.176393628317E+04   -0.11233E-03   -0.42044E-03  8160   0.169E-01    0.112E-01
DAV:   8    -0.176393634777E+04   -0.64601E-04   -0.43183E-04  5985   0.671E-02
   1 F= -.17639363E+04 E0= -.17639363E+04  d E =-.846241E-27
the core state eigenenergies are
   1-  1s   -669.2993

       N       E                     dE             d eps       ncg     rms          rms(c)
DAV:  14    -0.194084225464E+04    0.66103E-05   -0.15627E-03  8085   0.947E-02    0.106E-01
DAV:  15    -0.194084228227E+04   -0.27626E-04   -0.11344E-04  4455   0.323E-02
   1 F= -.19408423E+04 E0= -.19408423E+04  d E =-.302612E-13
```

VASP's list of core levels for the supercell without the hole has it at -669.2993 eV. So the hole adds (-1940.842) − (-1763.936) + (-669.299) + 0.557 = -845.648 eV to the level's depth.

A hole in F21's 1s shell, on a 2×2×2 mesh. The settings with the hole are below, and then the last cycles without it and with it.

```
ENCUT = 450
LREAL = Auto
NBANDS = 457
ISMEAR = 0
SIGMA = 0.03
METAGGA = R2SCAN
ICORELEVEL = 2
CLNT = 1
CLN = 1
CLL = 0
CLZ = 1
NELECT = 880.0

       N       E                     dE             d eps       ncg     rms          rms(c)
DAV:   7    -0.176392646009E+04   -0.79961E-04   -0.37230E-03  8115   0.156E-01    0.109E-01
DAV:   8    -0.176392652310E+04   -0.63011E-04   -0.37398E-04  6000   0.619E-02
   1 F= -.17639265E+04 E0= -.17639265E+04  d E =-.915289E-27
the core state eigenenergies are
   1-  1s   -668.0589

       N       E                     dE             d eps       ncg     rms          rms(c)
DAV:  14    -0.194139368919E+04    0.20674E-03   -0.23693E-04  4860   0.834E-02    0.637E-02
DAV:  15    -0.194139370234E+04   -0.13147E-04   -0.33315E-04  5715   0.466E-02
   1 F= -.19413937E+04 E0= -.19413937E+04  d E =-.486086E-33
```

VASP's list of core levels for the supercell without the hole has it at -668.0589 eV. So the hole adds (-1941.394) − (-1763.927) + (-668.059) + 0.557 = -844.969 eV to the level's depth.

A hole in Dy1's 3d shell, on a 2×2×2 mesh. The settings with the hole are below, and then the last cycles without it and with it.

```
ENCUT = 450
LREAL = Auto
NBANDS = 457
ISMEAR = 0
SIGMA = 0.03
METAGGA = R2SCAN
ICORELEVEL = 2
CLNT = 2
CLN = 3
CLL = 2
CLZ = 1
NELECT = 880.0

       N       E                     dE             d eps       ncg     rms          rms(c)
DAV:   7    -0.176395267489E+04   -0.11449E-03   -0.55573E-03  7576   0.191E-01    0.133E-01
DAV:   8    -0.176395262791E+04    0.46977E-04   -0.63739E-04  5776   0.766E-02
   1 F= -.17639526E+04 E0= -.17639526E+04  d E =-.731406E-22
the core state eigenenergies are
  85-  1s -53809.8302  2s  -8995.8608  2p  -7989.4332  3s  -2018.3888  3p  -1708.2141
       3d  -1310.2876  4s   -408.0243  4p   -305.0131  4d   -164.2093  4f     -9.5997
       5s    -49.4311

       N       E                     dE             d eps       ncg     rms          rms(c)
DAV:  15    -0.175361488931E+04    0.17330E-03   -0.31326E-04  4928   0.905E-02    0.805E-02
DAV:  16    -0.175361486391E+04    0.25399E-04   -0.21964E-04  4156   0.381E-02
   1 F= -.17536149E+04 E0= -.17536149E+04  d E =-.368237E-22
```

VASP's list of core levels for the supercell without the hole has it at -1310.2876 eV. So the hole adds (-1753.615) − (-1763.953) + (-1310.288) + 0.557 = -1299.393 eV to the level's depth.

A hole in Dy2's 3d shell, on a 2×2×2 mesh. The settings with the hole are below, and then the last cycles without it and with it.

```
ENCUT = 450
LREAL = Auto
NBANDS = 457
ISMEAR = 0
SIGMA = 0.03
METAGGA = R2SCAN
ICORELEVEL = 2
CLNT = 2
CLN = 3
CLL = 2
CLZ = 1
NELECT = 880.0

       N       E                     dE             d eps       ncg     rms          rms(c)
DAV:   7    -0.176395267489E+04   -0.11449E-03   -0.55573E-03  7576   0.191E-01    0.133E-01
DAV:   8    -0.176395262791E+04    0.46976E-04   -0.63739E-04  5776   0.766E-02
   1 F= -.17639526E+04 E0= -.17639526E+04  d E =-.731406E-22
the core state eigenenergies are
  85-  1s -53810.0333  2s  -8996.0595  2p  -7989.6324  3s  -2018.5802  3p  -1708.4055
       3d  -1310.4800  4s   -408.2039  4p   -305.1915  4d   -164.3860  4f     -9.7662
       5s    -49.5800

       N       E                     dE             d eps       ncg     rms          rms(c)
DAV:  14    -0.175342305499E+04    0.20042E-03   -0.15407E-03  7400   0.123E-01    0.143E-01
DAV:  15    -0.175342297046E+04    0.84528E-04   -0.25664E-04  4888   0.778E-02
   1 F= -.17534230E+04 E0= -.17534230E+04  d E =-.828329E-25
```

VASP's list of core levels for the supercell without the hole has it at -1310.4800 eV. So the hole adds (-1753.423) − (-1763.953) + (-1310.480) + 0.557 = -1299.393 eV to the level's depth.

A hole in Au1's 4f shell, on a 2×2×2 mesh. The hole pulls an empty level down to the valence top or below it, and the gap, which is negative if an empty level of one spin lies under a filled one of the other, goes from 2.25 to 0.03 eV. Electrons flow into that level, and the charge may spread. The settings with the hole are below, and then the last cycles without it and with it.

```
ENCUT = 450
LREAL = Auto
NBANDS = 461
ISMEAR = 0
SIGMA = 0.03
NELECT = 888.0
METAGGA = R2SCAN
ICORELEVEL = 2
CLNT = 3
CLN = 4
CLL = 3
CLZ = 1

       N       E                     dE             d eps       ncg     rms          rms(c)
DAV:   7    -0.176329279667E+04    0.37438E-04   -0.11856E-03  9384   0.931E-02    0.720E-02
DAV:   8    -0.176329272257E+04    0.74098E-04   -0.12259E-04  3808   0.599E-02
   1 F= -.17632927E+04 E0= -.17632927E+04  d E =-.291691E-18
the core state eigenenergies are
  93-  1s -80961.1014  2s -14327.1839  2p -12393.9997  3s  -3401.0728  3p  -2838.7747
       3d  -2240.0276  4s   -749.5102  4p   -564.0801  4d   -341.1890  4f    -93.4242

       N       E                     dE             d eps       ncg     rms          rms(c)
DAV: 181    -0.212710140566E+04    0.19494E-03   -0.14309E-03  8680   0.987E-02    0.130E+00
DAV: 182    -0.212710138112E+04    0.24538E-04   -0.21202E-04  3944   0.481E-02
   1 F= -.21271014E+04 E0= -.21270907E+04  d E =-.214444E-01
```

VASP's list of core levels for the supercell without the hole has it at -93.4242 eV. So the hole adds (-2127.091) − (-1763.293) + (-93.424) + 0.557 = -456.665 eV to the level's depth.

A hole in Au2's 4f shell, on a 2×2×2 mesh. The hole pulls an empty level down to the valence top or below it, and the gap, which is negative if an empty level of one spin lies under a filled one of the other, goes from 2.25 to 0.05 eV. Electrons flow into that level, and the charge may spread. The settings with the hole are below, and then the last cycles without it and with it.

```
ENCUT = 450
LREAL = Auto
NBANDS = 461
ISMEAR = 0
SIGMA = 0.03
NELECT = 888.0
METAGGA = R2SCAN
ICORELEVEL = 2
CLNT = 3
CLN = 4
CLL = 3
CLZ = 1

       N       E                     dE             d eps       ncg     rms          rms(c)
DAV:   7    -0.176329436985E+04    0.42637E-04   -0.14294E-03  9584   0.108E-01    0.742E-02
DAV:   8    -0.176329431647E+04    0.53380E-04   -0.15762E-04  4112   0.658E-02
   1 F= -.17632943E+04 E0= -.17632943E+04  d E =-.971544E-20
the core state eigenenergies are
  93-  1s -80960.8071  2s -14326.8918  2p -12393.7075  3s  -3400.7830  3p  -2838.4850
       3d  -2239.7376  4s   -749.2244  4p   -563.7948  4d   -340.9041  4f    -93.1401

       N       E                     dE             d eps       ncg     rms          rms(c)
DAV: 158    -0.212721126658E+04   -0.63696E-03   -0.96049E-04  4696   0.830E-02    0.154E+00
DAV: 159    -0.212721120480E+04    0.61777E-04   -0.16182E-04  4096   0.463E-02
   1 F= -.21272112E+04 E0= -.21272048E+04  d E =-.128233E-01
```

VASP's list of core levels for the supercell without the hole has it at -93.1401 eV. So the hole adds (-2127.205) − (-1763.294) + (-93.140) + 0.557 = -456.493 eV to the level's depth.

The hole in Au4 gave nothing, since the electrons didn't settle.

| Site | Depth (eV) | Hole taken from | What it adds (eV) | Sum (eV) |
| --- | --- | --- | --- | --- |
| F1 | 668.296 | F1 | -845.604 | -177.308 |
| F2 | 668.029 | F19 | -845.648 | -177.619 |
| F3 | 667.981 | F19 | -845.648 | -177.667 |
| F4 | 668.127 | F19 | -845.648 | -177.521 |
| F5 | 667.799 | F17 | -845.842 | -178.043 |
| F6 | 668.145 | F1 | -845.604 | -177.459 |
| F7 | 667.844 | F19 | -845.648 | -177.803 |
| F8 | 668.002 | F19 | -845.648 | -177.646 |
| F9 | 667.870 | F19 | -845.648 | -177.778 |
| F10 | 667.799 | F17 | -845.842 | -178.043 |
| F11 | 668.037 | F19 | -845.648 | -177.611 |
| F12 | 668.118 | F19 | -845.648 | -177.529 |
| F13 | 667.867 | F19 | -845.648 | -177.780 |
| F14 | 668.295 | F1 | -845.604 | -177.309 |
| F15 | 667.542 | F17 | -845.842 | -178.300 |
| F16 | 667.935 | F19 | -845.648 | -177.713 |
| F17 | 667.524 | F17 | -845.842 | -178.318 |
| F18 | 668.242 | F1 | -845.604 | -177.362 |
| F19 | 667.991 | F19 | -845.648 | -177.657 |
| F20 | 668.032 | F19 | -845.648 | -177.616 |
| F21 | 666.753 | F21 | -844.969 | -178.216 |
| F22 | 666.799 | F21 | -844.969 | -178.170 |
| Dy1 | 1309.273 | Dy1 | -1299.393 | 9.880 |
| Dy2 | 1309.467 | Dy2 | -1299.393 | 10.074 |
| Au1 | 92.366 | Au1 | -456.665 | -364.299 |
| Au2 | 92.085 | Au2 | -456.493 | -364.408 |
| Au3 | 92.133 | Au2 | -456.493 | -364.361 |
| Au4 | 91.965 | Au2 | -456.493 | -364.528 |
| Au5 | 92.075 | Au2 | -456.493 | -364.418 |

### Au, a competing phase

Within 0.02 Å its space group is Fm-3m, and its cell of 1 atom has these vectors in Å, which fix x, y and z: a₁ = (0.0000, 2.0514, 2.0514); a₂ = (2.0514, 0.0000, 2.0514); a₃ = (2.0514, 2.0514, 0.0000). Each atom's number in VASP's tables for this cell (a supercell has its own), its site and its fractional coordinates are:

```
  1 Au1   0.50000 0.50000 0.50000
```

| Site | Atoms in the cell | Neighbours (within 1.2 times either atom's nearest, as they are or scaled by covalent radii, with no atom but hydrogen between; a cation among anions lists only those) |
| --- | --- | --- |
| Au1 | 1 | 12 Au at 2.90 Å |

The ground state in r²SCAN, on a 14×14×14 mesh, where the Fermi level is at 8.3817 eV. Its core levels, by atom, are:

```
       N       E                     dE             d eps       ncg     rms          rms(c)
DAV:   7    -0.498839658713E+02   -0.59089E-07   -0.11054E-08  2432   0.263E-03
   1 F= -.49883966E+02 E0= -.49883359E+02  d E =-.121470E-02

the core state eigenenergies are
   1-  1s -80951.9610  2s -14318.0118  2p -12384.8276  3s  -3391.9137  3p  -2829.6157
       3d  -2230.8646  4s   -740.3646  4p   -554.9352  4d   -332.0445  4f    -84.2882
```

The ground state in LAK, on a 14×14×14 mesh, where the Fermi level is at 8.8516 eV. Its core levels, by atom, are:

```
       N       E                     dE             d eps       ncg     rms          rms(c)
DAV:   7     0.565352377776E+02    0.10686E-06   -0.29416E-07  4275   0.188E-02
   1 F= 0.56535238E+02 E0= 0.56536059E+02  d E =-.164323E-02

the core state eigenenergies are
   1-  1s -80985.6348  2s -14339.1474  2p -12408.0455  3s  -3401.1644  3p  -2839.4138
       3d  -2241.9850  4s   -744.5748  4p   -559.0876  4d   -336.2407  4f    -87.8443
```

A level's depth is the Fermi level less its own energy:

| Site | Shell | Depth in r²SCAN (eV) | Depth in LAK (eV) |
| --- | --- | --- | --- |
| Au1 | 4f | 92.670 | 96.696 |

Its holes are made in a supercell of 27 atoms, in which a hole's images lie at least 8.7 Å away. It has no gap, so the electron stays in the cell, at the Fermi level.

A hole in Au1's 4f shell, on a 5×5×5 mesh. The settings with the hole are below, and then the last cycles without it and with it.

```
ENCUT = 450
LREAL = Auto
NBANDS = 165
ISMEAR = 0
SIGMA = 0.1
NELECT = 306.0
METAGGA = R2SCAN
ICORELEVEL = 2
CLNT = 1
CLN = 4
CLL = 3
CLZ = 1

       N       E                     dE             d eps       ncg     rms          rms(c)
DAV:   8    -0.136531378374E+04    0.30035E-04   -0.31191E-04  7676   0.184E-01    0.269E-02
DAV:   9    -0.136531380800E+04   -0.24262E-04   -0.22831E-04  6147   0.397E-02
   1 F= -.13653138E+04 E0= -.13652997E+04  d E =-.281264E-01
the core state eigenenergies are
   1-  1s -80951.3494  2s -14317.4011  2p -12384.2170  3s  -3391.3001  3p  -2829.0020
       3d  -2230.2515  4s   -739.7462  4p   -554.3163  4d   -331.4251  4f    -83.6677

       N       E                     dE             d eps       ncg     rms          rms(c)
DAV:   9    -0.173013749478E+04   -0.39438E-04   -0.13851E-03 10802   0.214E-01    0.527E-01
DAV:  10    -0.173013749936E+04   -0.45795E-05   -0.13648E-04  5215   0.905E-02
   1 F= -.17301375E+04 E0= -.17301057E+04  d E =-.635654E-01
```

VASP's list of core levels for the supercell without the hole has it at -83.6677 eV, and that run has its Fermi level at 9.2103 eV. So the hole adds (-1730.106) − (-1365.300) + (-83.668) − (9.210) = -457.684 eV to the level's depth.

| Site | Depth (eV) | Hole taken from | What it adds (eV) | Sum (eV) |
| --- | --- | --- | --- | --- |
| Au1 | 92.670 | Au1 | -457.684 | -365.014 |

### Shifts

The mean of F's sums in S1, weighted by atoms, is -177.798 eV. So F1's line lies at -177.757 − (-177.798) = +0.04 eV from it. The column without the hole is the same difference of the depths alone, and the error bar is how much that changes in LAK.

| Element | Reference | Mean of its sums (eV) |
| --- | --- | --- |
| F | S1 itself, for want of another | -177.798 |
| Dy | S1 itself, for want of another | 9.598 |
| Au | S1 itself, for want of another | -365.747 |

| Line | Phase | Site | Atoms | Reference | Shift (eV) | That shell's level, without the hole (eV) | Own hole |
| --- | --- | --- | --- | --- | --- | --- | --- |
| F 1s | S1 | F1 | 2 | S1's own mean | +0.04 ± 0.02 | -0.48 | no |
| F 1s | S1 | F2 | 2 | S1's own mean | +0.04 ± 0.02 | -0.49 | no |
| F 1s | S1 | F3 | 2 | S1's own mean | -0.71 ± 0.01 | -0.96 | yes |
| F 1s | S1 | F4 | 2 | S1's own mean | -0.71 ± 0.01 | -0.96 | no |
| F 1s | S1 | F5 | 2 | S1's own mean | +0.10 ± 0.01 | -0.42 | yes |
| F 1s | S1 | F6 | 2 | S1's own mean | +0.10 ± 0.01 | -0.42 | no |
| F 1s | S1 | F7 | 1 | S1's own mean | -0.40 ± 0.01 | -0.82 | yes |
| F 1s | S1 | F8 | 1 | S1's own mean | -0.40 ± 0.01 | -0.82 | no |
| F 1s | S1 | F9 | 1 | S1's own mean | +0.25 ± 0.03 | +1.20 | yes |
| F 1s | S1 | F10 | 1 | S1's own mean | +0.25 ± 0.05 | +0.83 | yes |
| F 1s | S1 | F11 | 2 | S1's own mean | +0.61 ± <0.01 | +1.43 | no |
| F 1s | S1 | F12 | 1 | S1's own mean | -0.16 ± 0.05 | +0.21 | no |
| F 1s | S1 | F13 | 2 | S1's own mean | +0.62 ± <0.01 | +1.44 | yes |
| F 1s | S1 | F14 | 1 | S1's own mean | +0.25 ± 0.03 | +1.20 | no |
| F 1s | S1 | F15 | 1 | S1's own mean | -0.01 ± <0.01 | -0.54 | no |
| F 1s | S1 | F16 | 1 | S1's own mean | -0.02 ± 0.01 | -0.54 | no |
| F 1s | S1 | F17 | 1 | S1's own mean | +0.25 ± 0.04 | +0.83 | no |
| F 1s | S1 | F18 | 1 | S1's own mean | -0.18 ± 0.05 | +0.19 | yes |
| Dy 3d | S1 | Dy1 | 1 | S1's own mean | +0.13 ± 0.01 | +0.25 | no |
| Dy 3d | S1 | Dy2 | 1 | S1's own mean | +0.14 ± <0.01 | +0.26 | yes |
| Dy 3d | S1 | Dy3 | 1 | S1's own mean | -0.07 ± <0.01 | -0.13 | yes |
| Dy 3d | S1 | Dy4 | 1 | S1's own mean | -0.07 ± <0.01 | -0.13 | no |
| Dy 3d | S1 | Dy5 | 1 | S1's own mean | -0.06 ± <0.01 | -0.12 | no |
| Dy 3d | S1 | Dy6 | 1 | S1's own mean | -0.07 ± <0.01 | -0.13 | no |
| Au 4f | S1 | Au1 | 1 | S1's own mean | +1.13 ± 0.19 | +1.48 | yes |
| Au 4f | S1 | Au2 | 1 | S1's own mean | +1.23 ± 0.19 | +1.48 | yes |
| Au 4f | S1 | Au3 | 1 | S1's own mean | -0.64 ± 0.06 | -0.63 | no |
| Au 4f | S1 | Au4 | 1 | S1's own mean | -0.30 ± 0.06 | -0.48 | yes |
| Au 4f | S1 | Au5 | 2 | S1's own mean | -0.24 ± 0.07 | -0.36 | yes |
| Au 4f | S1 | Au6 | 1 | S1's own mean | -0.64 ± 0.06 | -0.63 | yes |
| Au 4f | S1 | Au7 | 1 | S1's own mean | -0.30 ± 0.07 | -0.49 | no |

Where a hole closes the gap in one of two crystals that are compared, that crystal's correction for images is added to the ± of that line's shifts and spacings, and where it does in both, the difference between their corrections is.

The spacing of two elements' lines needs no valence top, and no correction for images while both holes stay compact, so its change from a competing phase is the surer mark. Its error bar is how much the same change, taken from the depths alone, differs in LAK.

| Lines | Phase | Competing phase | Difference of the mean sums (eV) | The same in the competing phase (eV) | Change (eV) |
| --- | --- | --- | --- | --- | --- |
| Dy 3d − F 1s | S1 | Dy2Au5F21 | 187.397 | 187.704 | -0.31 ± 0.05 |
| Au 4f − F 1s | S1 | Dy2Au5F21 | -187.949 | -186.675 | -1.27 ± 0.71 |
| Au 4f − Dy 3d | S1 | Dy2Au5F21 | -375.346 | -374.380 | -0.97 ± 0.76 |

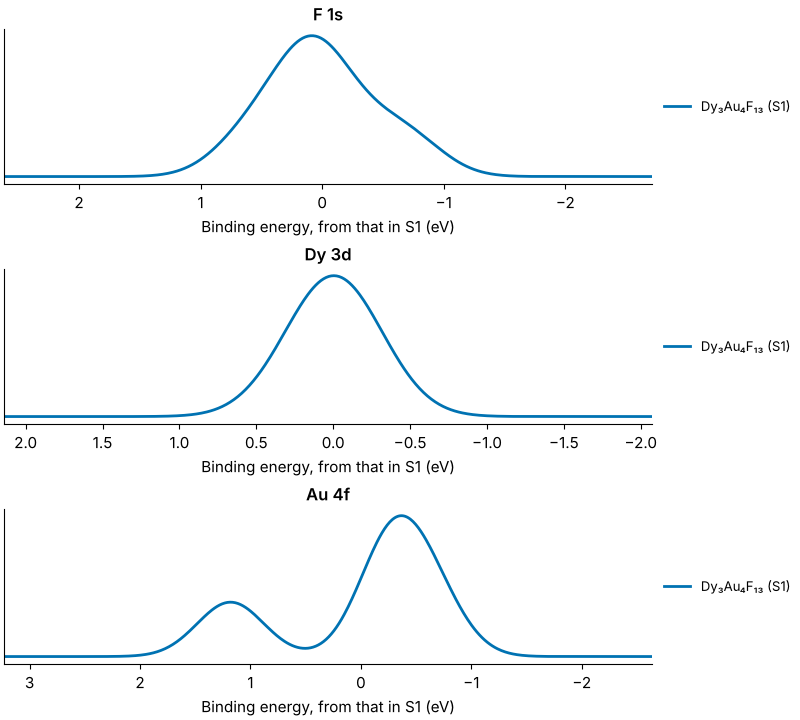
The core-level photoemission lines of Dy3Au4F13 (S1), with a core hole, in r²SCAN. Each panel's zero is the crystal's own mean line. Lines are drawn 0.7 eV wide, without spin–orbit partners or satellites.

In a crystal with no correction for images nothing is added, so there ± leaves out the doubt from a hole that closes the gap, which can far exceed it.

Each is the whole time from the start to the converged result. Like runs can differ several times over from one machine to another.

```
```

